# Simulated properties of DyZnBi2Cl11, polymorph F3 (part 3 of 4)

The nominal charges in DyZnBi2Cl11 are Dy +3, Zn +2, Bi +3 and Cl -1. A structure search gave the polymorphs and their orderings their names. “The learned potential” is the interatomic potential of that search. PET-MAD and PET-OMat are open learned potentials, and are named wherever they're used. Our DFT code, like VASP, is a plane-wave DFT code. These logs supplement a report on the compound, whose other calculations supply the inputs that aren't derived here.

## Molecular dynamics of DyZnBi2Cl11, polymorph F3

Classical molecular dynamics in a learned interatomic potential, by velocity Verlet with stochastic rescaling of the velocities and of the cell, which sample the constant-temperature, constant-pressure ensemble. It asks whether the structure survives heat, where it melts, and how its atoms move. The nuclei are classical, which overstates the heat capacity and the expansion of light or stiffly bound atoms near room temperature, and understates their motion. The potential has no explicit electrons. The runs last tens of picoseconds in small boxes, so surviving them shows that nothing happens quickly, and says nothing of slow decomposition.

Polymorph F3 has several orderings. Those run were F3-18 (66%) and F3-1 (31%), with the shares that they stand for at 300 K, by which the averages are weighted. No run is long enough for the orderings to come to equilibrium, so each keeps the one that it began with unless atoms are seen to move.

### Ordering F3-18

#### The box

Relaxed again in the learned potential, the cell has 45 atoms, with a = 6.273, b = 11.166 and c = 17.901 Å, α = 75.2°, β = 84.3° and γ = 77.4°. Its volume is 26.254 Å³ per atom, 0.1% less than in r²SCAN+rVV10. This is the smallest cell with its shortest edges, and all directions below refer to it.

| Atom | Element | x | y | z |
| --- | --- | --- | --- | --- |
| 1 | Cl | 0.1667 | 0.3417 | 0.2117 |
| 2 | Cl | 0.9431 | 0.8714 | 0.6915 |
| 3 | Cl | 0.4258 | 0.1132 | 0.3822 |
| 4 | Cl | 0.6061 | 0.7197 | 0.9547 |
| 5 | Cl | 0.3682 | 0.9268 | 0.7968 |
| 6 | Cl | 0.6563 | 0.4662 | 0.1103 |
| 7 | Cl | 0.8556 | 0.9850 | 0.8653 |
| 8 | Cl | 0.4015 | 0.9675 | 0.6088 |
| 9 | Cl | 0.9247 | 0.1383 | 0.5290 |
| 10 | Cl | 0.5925 | 0.4083 | 0.3020 |
| 11 | Cl | 0.1372 | 0.5941 | 0.0468 |
| 12 | Cl | 0.6876 | 0.7634 | 0.3966 |
| 13 | Cl | 0.2573 | 0.5504 | 0.6989 |
| 14 | Cl | 0.5433 | 0.9855 | 0.2100 |
| 15 | Cl | 0.9493 | 0.3867 | 0.9543 |
| 16 | Cl | 0.7056 | 0.5967 | 0.7967 |
| 17 | Cl | 0.9946 | 0.1319 | 0.1071 |
| 18 | Cl | 0.1675 | 0.6667 | 0.8616 |
| 19 | Cl | 0.6792 | 0.6793 | 0.6082 |
| 20 | Cl | 0.1544 | 0.7354 | 0.5011 |
| 21 | Cl | 0.9673 | 0.0337 | 0.2992 |
| 22 | Cl | 0.4792 | 0.2497 | 0.0437 |
| 23 | Cl | 0.8648 | 0.6740 | 0.2129 |
| 24 | Cl | 0.6094 | 0.1978 | 0.6930 |
| 25 | Cl | 0.0794 | 0.4603 | 0.3999 |
| 26 | Cl | 0.2841 | 0.0497 | 0.9513 |
| 27 | Cl | 0.0297 | 0.2594 | 0.7974 |
| 28 | Cl | 0.3230 | 0.8085 | 0.1082 |
| 29 | Cl | 0.4955 | 0.3231 | 0.8575 |
| 30 | Cl | 0.0684 | 0.3560 | 0.6092 |
| 31 | Cl | 0.5469 | 0.4506 | 0.5108 |
| 32 | Cl | 0.2583 | 0.7398 | 0.2984 |
| 33 | Cl | 0.8284 | 0.9090 | 0.0467 |
| 34 | Zn | 0.9019 | 0.3524 | 0.5028 |
| 35 | Zn | 0.0445 | 0.6672 | 0.4044 |
| 36 | Zn | 0.5190 | 0.6611 | 0.5051 |
| 37 | Dy | 0.1850 | 0.8291 | 0.9475 |
| 38 | Dy | 0.3694 | 0.7517 | 0.7202 |
| 39 | Dy | 0.9716 | 0.9012 | 0.1910 |
| 40 | Bi | 0.0494 | 0.0886 | 0.6734 |
| 41 | Bi | 0.5907 | 0.1922 | 0.2564 |
| 42 | Bi | 0.5358 | 0.4819 | 0.9711 |
| 43 | Bi | 0.8659 | 0.1483 | 0.9626 |
| 44 | Bi | 0.6871 | 0.4025 | 0.7278 |
| 45 | Bi | 0.2913 | 0.5531 | 0.1927 |

It was repeated 3×2×1 times, which gives 270 atoms and a box 17.3 Å wide at its narrowest. The time step was 3 fs, set by the lightest atom.

#### Heating until it flows

Three independent runs began at 100 K and were heated at 20 K/ps at zero pressure, with the cell free to change size and shape. The first run's table has every element. Each row is a mean over 2 ps. An element's order is the projection of its 20 strongest Bragg amplitudes on those of the crystal at rest, Re Σ F(hkl) F₀(hkl)* / Σ |F₀(hkl)|². Vibration lowers it gently, and melting takes it to 0. Its move is the mean squared shift, in Å², of its atoms' mean positions since two rows before. The order counts as lost from where its mean over the atoms stays under 0.25, which sliding layers or turning groups can bring about too. The box flows from where every element's move stays over 1.5 Å².

| T (K) | Enthalpy (meV/atom) | V (Å³/atom) | Cl order | Zn order | Dy order | Bi order | Mean order | Cl move | Zn move | Dy move | Bi move |
| --- | --- | --- | --- | --- | --- | --- | --- | --- | --- | --- | --- |
| 120 | 0.0 | 26.436 | 0.96 | 0.99 | 0.99 | 0.98 | 0.97 | 0.00 | 0.00 | 0.00 | 0.00 |
| 160 | 10.3 | 26.459 | 0.94 | 0.98 | 0.99 | 0.97 | 0.95 | 0.00 | 0.00 | 0.00 | 0.00 |
| 199 | 21.3 | 26.732 | 0.93 | 0.97 | 0.99 | 0.96 | 0.94 | 0.00 | 0.00 | 0.00 | 0.00 |
| 239 | 29.8 | 26.818 | 0.93 | 0.96 | 0.99 | 0.96 | 0.94 | 0.00 | 0.00 | 0.00 | 0.00 |
| 279 | 41.6 | 26.987 | 0.91 | 0.96 | 0.98 | 0.96 | 0.92 | 0.00 | 0.00 | 0.00 | 0.00 |
| 319 | 55.0 | 27.272 | 0.89 | 0.95 | 0.98 | 0.94 | 0.91 | 0.01 | 0.01 | 0.00 | 0.00 |
| 358 | 62.6 | 27.003 | 0.88 | 0.96 | 0.97 | 0.94 | 0.90 | 0.00 | 0.00 | 0.00 | 0.00 |
| 398 | 74.7 | 27.293 | 0.87 | 0.95 | 0.97 | 0.92 | 0.89 | 0.01 | 0.01 | 0.00 | 0.01 |
| 438 | 83.5 | 26.974 | 0.87 | 0.94 | 0.97 | 0.92 | 0.88 | 0.01 | 0.01 | 0.01 | 0.01 |
| 478 | 98.1 | 27.508 | 0.84 | 0.93 | 0.96 | 0.90 | 0.86 | 0.02 | 0.01 | 0.02 | 0.02 |
| 518 | 108.2 | 27.771 | 0.82 | 0.92 | 0.96 | 0.90 | 0.84 | 0.01 | 0.02 | 0.01 | 0.01 |
| 557 | 116.6 | 27.749 | 0.80 | 0.92 | 0.96 | 0.87 | 0.83 | 0.03 | 0.01 | 0.02 | 0.03 |
| 597 | 130.3 | 27.704 | 0.79 | 0.91 | 0.95 | 0.88 | 0.82 | 0.03 | 0.02 | 0.02 | 0.03 |
| 637 | 150.9 | 28.646 | 0.71 | 0.86 | 0.93 | 0.83 | 0.75 | 0.06 | 0.04 | 0.02 | 0.04 |
| 677 | 159.2 | 28.886 | 0.67 | 0.86 | 0.91 | 0.78 | 0.71 | 0.08 | 0.06 | 0.09 | 0.10 |
| 716 | 173.2 | 29.180 | 0.65 | 0.85 | 0.90 | 0.80 | 0.70 | 0.08 | 0.03 | 0.08 | 0.10 |
| 756 | 182.6 | 29.526 | 0.65 | 0.85 | 0.92 | 0.81 | 0.70 | 0.11 | 0.10 | 0.10 | 0.10 |
| 796 | 195.2 | 30.159 | 0.57 | 0.77 | 0.84 | 0.75 | 0.63 | 0.11 | 0.08 | 0.17 | 0.14 |
| 836 | 222.0 | 31.036 | 0.47 | 0.71 | 0.75 | 0.65 | 0.53 | 0.27 | 0.24 | 0.47 | 0.24 |
| 876 | 232.2 | 31.750 | 0.34 | 0.60 | 0.68 | 0.47 | 0.40 | 0.73 | 0.47 | 0.53 | 0.59 |
| 915 | 246.7 | 32.589 | 0.21 | 0.50 | 0.59 | 0.36 | 0.28 | 1.43 | 1.28 | 0.91 | 1.15 |
| 955 | 272.0 | 33.361 | 0.07 | 0.39 | 0.37 | 0.15 | 0.12 | 2.88 | 2.48 | 1.86 | 1.84 |
| 995 | 294.3 | 33.620 | 0.02 | 0.21 | 0.25 | 0.08 | 0.05 | 4.11 | 3.62 | 2.20 | 2.75 |
| 1035 | 304.2 | 34.603 | 0.01 | 0.12 | 0.18 | 0.04 | 0.03 | 7.14 | 4.53 | 3.76 | 5.42 |
| 1074 | 320.0 | 35.637 | 0.01 | 0.08 | 0.14 | 0.03 | 0.02 | 8.37 | 6.59 | 3.81 | 7.87 |
| 1114 | 345.1 | 36.617 | -0.02 | 0.05 | 0.11 | 0.01 | 0.00 | 9.50 | 6.67 | 3.60 | 10.13 |
| 1154 | 352.7 | 37.593 | 0.00 | 0.08 | 0.03 | 0.02 | 0.01 | 10.11 | 5.22 | 5.06 | 10.41 |
| 1194 | 373.0 | 38.346 | 0.00 | 0.04 | -0.06 | -0.03 | -0.01 | 12.23 | 9.20 | 5.69 | 9.43 |

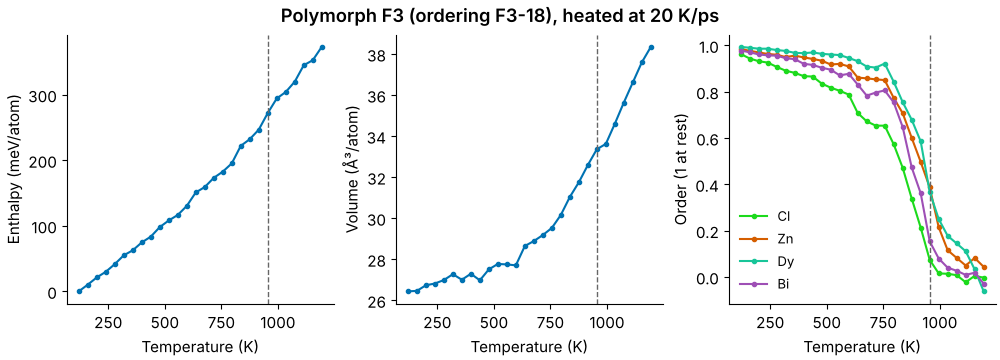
The enthalpy (from the first point), volume and each element's order as polymorph F3 (ordering F3-18) is heated at 20 K/ps in the learned potential. The dashed line, at 955 K, is where the order's mean over the atoms falls under 0.25 for good.

Heated at 20 K/ps, the crystal lost its order at about 955 K and flowed from there. A perfect crystal with no surface superheats at this rate, so it would melt below where it flowed.

Another run, with the order's mean over the atoms, and the least move among the elements:

| T (K) | Enthalpy (meV/atom) | V (Å³/atom) | Mean order | Move |
| --- | --- | --- | --- | --- |
| 120 | 0.0 | 26.482 | 0.97 | 0.00 |
| 160 | 9.7 | 26.601 | 0.96 | 0.00 |
| 199 | 19.5 | 26.647 | 0.95 | 0.00 |
| 239 | 31.0 | 26.893 | 0.94 | 0.00 |
| 279 | 40.6 | 26.907 | 0.92 | 0.00 |
| 319 | 50.8 | 26.823 | 0.92 | 0.00 |
| 358 | 62.1 | 26.964 | 0.90 | 0.00 |
| 398 | 71.2 | 27.224 | 0.88 | 0.00 |
| 438 | 82.0 | 27.175 | 0.89 | 0.00 |
| 478 | 95.3 | 27.293 | 0.86 | 0.01 |
| 518 | 106.5 | 27.423 | 0.85 | 0.00 |
| 557 | 116.7 | 27.921 | 0.83 | 0.01 |
| 597 | 128.1 | 27.845 | 0.81 | 0.01 |
| 637 | 142.3 | 28.176 | 0.78 | 0.03 |
| 677 | 153.3 | 28.374 | 0.76 | 0.02 |
| 716 | 164.5 | 28.421 | 0.73 | 0.09 |
| 756 | 177.3 | 28.241 | 0.76 | 0.05 |
| 796 | 192.1 | 28.961 | 0.73 | 0.08 |
| 836 | 207.0 | 29.329 | 0.62 | 0.10 |
| 876 | 228.5 | 30.293 | 0.52 | 0.46 |
| 915 | 254.5 | 31.350 | 0.30 | 1.34 |
| 955 | 277.1 | 32.169 | 0.10 | 2.09 |
| 995 | 300.6 | 33.913 | 0.07 | 2.30 |
| 1035 | 307.1 | 35.066 | 0.02 | 4.04 |
| 1074 | 327.4 | 35.737 | 0.01 | 3.59 |
| 1114 | 332.7 | 35.885 | 0.02 | 2.93 |
| 1154 | 357.4 | 37.908 | 0.01 | 4.16 |
| 1194 | 384.5 | 38.998 | 0.00 | 5.28 |

Another run, with the order's mean over the atoms, and the least move among the elements:

| T (K) | Enthalpy (meV/atom) | V (Å³/atom) | Mean order | Move |
| --- | --- | --- | --- | --- |
| 120 | 0.0 | 26.475 | 0.97 | 0.00 |
| 160 | 9.1 | 26.442 | 0.96 | 0.00 |
| 199 | 20.9 | 26.666 | 0.95 | 0.00 |
| 239 | 31.0 | 26.670 | 0.93 | 0.00 |
| 279 | 43.1 | 26.759 | 0.92 | 0.00 |
| 319 | 52.1 | 26.619 | 0.92 | 0.00 |
| 358 | 63.5 | 26.892 | 0.90 | 0.00 |
| 398 | 73.3 | 27.197 | 0.90 | 0.00 |
| 438 | 83.8 | 27.220 | 0.87 | 0.01 |
| 478 | 94.5 | 27.222 | 0.86 | 0.01 |
| 518 | 110.9 | 27.607 | 0.84 | 0.01 |
| 557 | 111.7 | 27.731 | 0.83 | 0.01 |
| 597 | 132.5 | 28.031 | 0.81 | 0.01 |
| 637 | 140.8 | 28.133 | 0.80 | 0.01 |
| 677 | 155.0 | 28.549 | 0.75 | 0.02 |
| 716 | 157.6 | 28.575 | 0.73 | 0.04 |
| 756 | 177.8 | 29.016 | 0.73 | 0.04 |
| 796 | 195.9 | 29.267 | 0.69 | 0.09 |
| 836 | 208.8 | 29.701 | 0.60 | 0.16 |
| 876 | 215.1 | 29.965 | 0.58 | 0.24 |
| 915 | 244.0 | 30.725 | 0.52 | 0.42 |
| 955 | 260.1 | 31.376 | 0.41 | 0.68 |
| 995 | 293.3 | 32.739 | 0.23 | 1.26 |
| 1035 | 310.8 | 34.247 | 0.07 | 2.42 |
| 1074 | 319.2 | 35.095 | 0.03 | 3.95 |
| 1114 | 341.7 | 36.313 | 0.01 | 4.07 |
| 1154 | 360.0 | 36.934 | 0.00 | 5.20 |
| 1194 | 368.2 | 36.818 | 0.01 | 5.10 |
| 1234 | 375.1 | 36.964 | -0.01 | 5.66 |

Read in the same way, the runs give:

| Run | Order lost (K) | Flows (K) |
| --- | --- | --- |
| 1 | 955 | 955 |
| 2 | 955 | 955 |
| 3 | 995 | 1035 |

Over 3 independent heating runs the order was lost at 968 ± 20 K. That error is the runs' scatter, and leaves out the potential's own. It is the standard error of the mean, or half the step between rows if that is larger.

#### The crystal beside its own melt

A second copy of the box was melted, and cooled to 720 K. That melt and the crystal were each followed there for 8 ps at zero pressure. The enthalpy is from the crystal at rest. Errors are from five blocks, and are doubled, since blocks so short are correlated.

|  | Enthalpy (meV/atom) | V (Å³/atom) |
| --- | --- | --- |
| Crystal | 206.0 ± 4.9 | 29.309 ± 0.085 |
| Melt | 247.4 ± 4.2 | 35.117 ± 1.011 |

So the heat of melting at that temperature is 247.4 − 206.0 = 41 ± 6 meV per atom, and the volume changes by 35.117/29.309 − 1 = 20%. A melt that is thick at that temperature may not have had time to settle, which those errors leave out.

A surface takes away the barrier to melting, so such a melt was stacked on a slab of the crystal 43.1 Å thick, cut across the b axis where that leaves the least dipole. That gave 810 atoms, 71.4 Å long, with two interfaces of 366 Å². Copies settled for 4 ps at each temperature and then ran for 40 ps at zero pressure. Melting takes up heat and freezing gives it out, so the enthalpy shows which side grows. The table has it in meV per atom, from the mean of each run's first three values.

| Time (ps) | 580 K | 650 K | 720 K | 800 K | 870 K | 940 K |
| --- | --- | --- | --- | --- | --- | --- |
| 1 | 1.9 | 4.3 | 2.7 | 0.0 | -1.2 | -5.5 |
| 3 | -0.7 | -0.6 | -4.7 | -1.2 | -2.5 | 2.8 |
| 5 | -1.2 | -3.6 | 2.0 | 1.2 | 3.7 | 2.7 |
| 7 | -3.7 | -0.3 | 5.1 | 2.3 | 0.8 | 3.3 |
| 9 | 0.7 | -2.8 | 4.2 | 5.0 | 2.3 | 0.5 |
| 11 | 1.3 | 0.5 | 3.1 | 1.7 | 7.5 | 5.9 |
| 13 | -1.7 | 1.7 | 2.8 | 5.5 | 8.5 | 10.4 |
| 15 | -0.6 | -1.3 | -3.0 | 12.0 | 14.5 | 12.7 |
| 17 | 0.1 | 0.3 | 2.0 | 3.4 | 3.2 | 16.6 |
| 19 | 1.3 | -3.1 | 4.8 | 13.0 | 0.5 | 13.3 |
| 21 | 1.0 | -1.7 | 7.6 | 15.6 | 4.0 | 12.2 |
| 23 | -1.0 | -3.3 | 9.5 | 9.0 | 7.1 | 16.6 |
| 25 | -0.2 | -0.8 | 8.1 | 12.5 | 9.5 | 15.6 |
| 27 | 0.1 | 1.4 | 10.8 | 9.8 | 2.2 | 12.0 |
| 29 | -1.5 | 1.6 | 10.4 | 8.1 | 2.1 | 11.3 |
| 31 | -4.2 | 3.4 | 8.0 | 12.8 | 11.2 | 14.1 |
| 33 | -7.2 | -0.4 | 12.7 | 11.6 | 6.7 | 10.6 |
| 35 | -6.4 | 1.3 | 14.4 | 8.1 | 12.3 | 17.1 |
| 37 | -3.3 | 2.6 | 15.6 | 11.0 | 8.6 | 23.2 |
| 39 | -6.5 | 6.8 | 16.6 | 3.4 | 9.5 | 14.8 |

The mean of the last three values, over the heat of melting of 41 meV per atom, is the run's rise, which is about the share of the box that melted between those times. It misses what melted sooner, so it can be small in a hot run whose slab has gone. Its error is from the scatter between successive values, taken 1.6 times since they are correlated. The table also gives the share of each element's atoms in the slab that ended within 1.5 Å of where they began, and the share of the melt's atoms within 0.7 Å of the crystal's lattice, carried on beyond its faces, at the start and at the end. A run melts if its rise is over 6% and over twice its error. If instead no element kept 30% of its places, its slab counts as gone, by melting while it settled, provided that a colder run melted. Otherwise it has only left its places, as sliding would do too. It grows if half the melt ends on the lattice, or if the enthalpy fell by 6% and the share on the lattice rose by 10 points, since a cold melt also gives out heat by relaxing.

| T (K) | Rise (%) | Cl kept (%) | Zn kept (%) | Dy kept (%) | Bi kept (%) | Melt on the lattice (%) | Verdict |
| --- | --- | --- | --- | --- | --- | --- | --- |
| 580 | -13 ± 5 | 74 | 67 | 72 | 68 | 2 to 3 | steady |
| 650 | 9 ± 6 | 53 | 44 | 61 | 60 | 1 to 2 | steady |
| 720 | 37 ± 8 | 6 | 8 | 11 | 6 | 3 to 3 | melts |
| 800 | 18 ± 11 | 4 | 8 | 11 | 4 | 3 to 2 | slab gone |
| 870 | 24 ± 11 | 1 | 0 | 8 | 0 | 3 to 3 | melts |
| 940 | 44 ± 9 | 1 | 0 | 6 | 0 | 3 to 2 | melts |

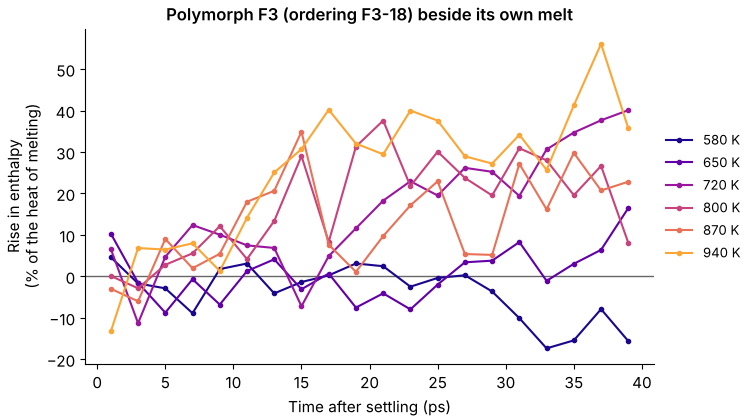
The enthalpy of a box of polymorph F3 (ordering F3-18) and its melt against time, at 6 temperatures, from each run's start and as a share of the heat of melting. A rising line is melting, and a falling one is growth or a relaxing melt. A level line is a slab that neither melts nor grows, or one that has already gone. At 800 K the slab had gone, but any rise from the run's start to its end is too small or too uncertain to show by itself that it melted.

Beside its own melt it melted from 720 K, and at 650 K did not clearly melt in 40 ps. It was never seen to grow, so the melting point may be well below 720 K, and below runs in which the slab stood. A complex crystal grows far more slowly than it melts, and a slab this thin can melt a little below the bulk. This is melting to a liquid of the same composition, and a real sample may first split into other compounds, which takes longer than any of these runs.

#### Runs at fixed temperatures

Independent runs began from the crystal at rest. Each settled for 10 ps and was measured for 20 ps at zero pressure, and then ran for 20 ps in its mean cell with a weak thermostat, so that the vibrations are undisturbed. The temperatures were chosen from the runs above. The enthalpy is measured from the crystal at rest, and errors are from five blocks.

| T set (K) | T found (K) | Enthalpy (meV/atom) | V (Å³/atom) | a (Å) | b (Å) | c (Å) | α (°) | β (°) | γ (°) |
| --- | --- | --- | --- | --- | --- | --- | --- | --- | --- |
| 300 | 299 | 78.9 ± 1.0 | 26.971 ± 0.086 | 6.327 ± 0.013 | 11.210 ± 0.011 | 18.139 ± 0.044 | 75.47 ± 0.20 | 84.17 ± 0.17 | 77.39 ± 0.23 |
| 375 | 371 | 98.4 ± 0.9 | 27.280 ± 0.055 | 6.351 ± 0.011 | 11.303 ± 0.014 | 18.196 ± 0.037 | 75.03 ± 0.13 | 84.03 ± 0.12 | 76.93 ± 0.12 |
| 450 | 452 | 121.6 ± 1.7 | 27.674 ± 0.082 | 6.390 ± 0.012 | 11.259 ± 0.018 | 18.408 ± 0.051 | 75.04 ± 0.11 | 83.95 ± 0.22 | 77.07 ± 0.21 |
| 525 | 529 | 143.5 ± 0.5 | 27.710 ± 0.113 | 6.383 ± 0.013 | 11.355 ± 0.038 | 18.291 ± 0.017 | 75.22 ± 0.13 | 84.45 ± 0.25 | 76.84 ± 0.22 |
| 600 | 600 | 165.2 ± 1.6 | 28.184 ± 0.137 | 6.455 ± 0.018 | 11.275 ± 0.039 | 18.397 ± 0.036 | 76.58 ± 0.43 | 85.54 ± 0.39 | 77.05 ± 0.17 |

A run that is still changing shows a drift. These are successive tenths of each measured stretch, as the enthalpy in meV per atom and V in Å³ per atom.

| Tenth | 300 K | 375 K | 450 K | 525 K | 600 K |
| --- | --- | --- | --- | --- | --- |
| 1 | 77.6, 26.966 | 98.2, 27.089 | 126.4, 27.275 | 144.1, 27.294 | 169.4, 28.145 |
| 2 | 79.1, 27.048 | 99.1, 27.334 | 125.8, 27.482 | 144.0, 27.466 | 171.8, 28.118 |
| 3 | 81.6, 27.259 | 101.7, 27.444 | 117.0, 27.523 | 146.4, 27.249 | 165.3, 27.674 |
| 4 | 82.8, 27.289 | 101.0, 27.549 | 120.0, 27.888 | 141.1, 27.750 | 159.8, 27.754 |
| 5 | 78.8, 26.786 | 98.2, 27.390 | 121.9, 27.823 | 140.0, 27.948 | 164.2, 27.971 |
| 6 | 78.2, 26.786 | 99.5, 27.051 | 128.2, 27.891 | 148.8, 27.920 | 164.5, 28.792 |
| 7 | 76.8, 26.926 | 94.5, 27.123 | 120.7, 27.877 | 146.2, 28.042 | 163.6, 28.555 |
| 8 | 75.6, 26.738 | 96.8, 27.403 | 120.2, 27.696 | 141.9, 27.674 | 159.6, 28.482 |
| 9 | 79.3, 26.878 | 98.0, 27.245 | 115.0, 27.479 | 145.5, 27.732 | 166.4, 28.152 |
| 10 | 79.6, 27.032 | 97.4, 27.175 | 121.3, 27.803 | 137.3, 28.024 | 167.9, 28.200 |

Straight lines were put through the runs at 300, 375, 450, 525 and 600 K. They take the two coldest runs, and further ones for as long as the framework stands, no element diffuses and the relaxed frame stays within 3 meV per atom of the coldest's (below). A line's slope is Σ (T − T̄) y / Σ (T − T̄)², where T is the temperature found and Σ (T − T̄)² = 57787 K². With y = ln V, the volume's expansion is 7.867/57787 = 136 ± 17 × 10⁻⁶/K. The same for a, b and c gives 59 ± 13, 21 ± 19 and 44 ± 18 × 10⁻⁶/K. With y the enthalpy in meV, the heat capacity is 16551/57787 = 0.2864 meV/K per atom, or 3.32 ± 0.06 k. The errors are from the blocks' errors, or from the points' scatter about the line where that is larger. These are means over that range with classical nuclei, and a classical harmonic crystal has exactly 3 k.

#### Whether it survives

The last frame of each run was relaxed at 0 K, cell and all. A crystal that only vibrated returns to its starting energy, one that gathered defects ends above it, and an end below it is a lower structure or distortion that this box can hold. The framework counts as standing if the order's mean over the atoms is over 0.2 and some element's is over 0.3.

| T (K) | Cl order | Zn order | Dy order | Bi order | Mean order | Relaxed energy (meV/atom) | Relaxed V (Å³/atom) | Atoms off their sites |
| --- | --- | --- | --- | --- | --- | --- | --- | --- |
| 300 | 0.90 | 0.96 | 0.98 | 0.95 | 0.92 | 0.0 | 26.257 | 0 |
| 375 | 0.86 | 0.94 | 0.97 | 0.92 | 0.88 | 0.0 | 26.269 | 0 |
| 450 | 0.84 | 0.94 | 0.97 | 0.91 | 0.87 | 0.0 | 26.249 | 0 |
| 525 | 0.82 | 0.92 | 0.96 | 0.90 | 0.85 | 1.1 | 26.204 | 1 Cl, 1 Zn |
| 600 | 0.74 | 0.84 | 0.93 | 0.83 | 0.77 | 0.5 | 26.174 | 1 Zn |

The framework stood for 50 ps at 300, 375, 450, 525 and 600 K. Relaxed at 0 K, the last frame from 300, 375 and 450 K returned to the starting structure. That from 525 K ended 1.1 meV per atom above the starting structure, with 2 atoms more than 0.7 Å from any starting site of their element, and 600 K gave a higher state too. No element's own diffusion was resolved while the framework stood.

#### Thermal motion

The atoms' paths were followed over the last 40 ps of each run.

The mean squared displacement of Cl, in Å²:

| Time (ps) | 300 K | 375 K | 450 K | 525 K | 600 K |
| --- | --- | --- | --- | --- | --- |
| 0.05 | 0.043 | 0.053 | 0.064 | 0.075 | 0.087 |
| 0.10 | 0.093 | 0.116 | 0.143 | 0.167 | 0.197 |
| 0.15 | 0.119 | 0.152 | 0.189 | 0.223 | 0.271 |
| 0.26 | 0.142 | 0.188 | 0.234 | 0.277 | 0.350 |
| 0.46 | 0.163 | 0.223 | 0.275 | 0.330 | 0.435 |
| 0.77 | 0.158 | 0.230 | 0.282 | 0.341 | 0.474 |
| 1.33 | 0.125 | 0.178 | 0.225 | 0.286 | 0.404 |
| 2.29 | 0.144 | 0.200 | 0.248 | 0.306 | 0.409 |
| 3.98 | 0.144 | 0.192 | 0.243 | 0.296 | 0.412 |
| 6.02 | 0.143 | 0.195 | 0.249 | 0.300 | 0.409 |
| 8.01 | 0.135 | 0.196 | 0.241 | 0.297 | 0.425 |
| 10.00 | 0.135 | 0.190 | 0.246 | 0.301 | 0.421 |
| 11.98 | 0.136 | 0.181 | 0.237 | 0.298 | 0.428 |
| 13.97 | 0.138 | 0.188 | 0.243 | 0.308 | 0.427 |
| 16.01 | 0.135 | 0.190 | 0.245 | 0.305 | 0.433 |

The mean squared displacement of Zn, in Å²:

| Time (ps) | 300 K | 375 K | 450 K | 525 K | 600 K |
| --- | --- | --- | --- | --- | --- |
| 0.05 | 0.023 | 0.029 | 0.035 | 0.043 | 0.048 |
| 0.10 | 0.062 | 0.078 | 0.095 | 0.115 | 0.132 |
| 0.15 | 0.107 | 0.136 | 0.163 | 0.198 | 0.226 |
| 0.26 | 0.153 | 0.196 | 0.239 | 0.293 | 0.339 |
| 0.46 | 0.167 | 0.219 | 0.268 | 0.335 | 0.408 |
| 0.77 | 0.147 | 0.206 | 0.243 | 0.326 | 0.409 |
| 1.33 | 0.119 | 0.168 | 0.201 | 0.301 | 0.373 |
| 2.29 | 0.141 | 0.187 | 0.222 | 0.302 | 0.380 |
| 3.98 | 0.138 | 0.179 | 0.216 | 0.307 | 0.406 |
| 6.02 | 0.144 | 0.180 | 0.221 | 0.337 | 0.382 |
| 8.01 | 0.129 | 0.181 | 0.215 | 0.332 | 0.429 |
| 10.00 | 0.130 | 0.174 | 0.225 | 0.344 | 0.406 |
| 11.98 | 0.140 | 0.198 | 0.213 | 0.351 | 0.419 |
| 13.97 | 0.134 | 0.177 | 0.209 | 0.388 | 0.411 |
| 16.01 | 0.136 | 0.167 | 0.225 | 0.393 | 0.475 |

The mean squared displacement of Dy, in Å²:

| Time (ps) | 300 K | 375 K | 450 K | 525 K | 600 K |
| --- | --- | --- | --- | --- | --- |
| 0.05 | 0.011 | 0.014 | 0.016 | 0.019 | 0.022 |
| 0.10 | 0.032 | 0.042 | 0.050 | 0.058 | 0.069 |
| 0.15 | 0.055 | 0.073 | 0.088 | 0.102 | 0.123 |
| 0.26 | 0.090 | 0.125 | 0.153 | 0.176 | 0.219 |
| 0.46 | 0.120 | 0.177 | 0.216 | 0.250 | 0.336 |
| 0.77 | 0.097 | 0.154 | 0.189 | 0.221 | 0.338 |
| 1.33 | 0.077 | 0.123 | 0.155 | 0.196 | 0.309 |
| 2.29 | 0.091 | 0.136 | 0.169 | 0.209 | 0.296 |
| 3.98 | 0.091 | 0.129 | 0.168 | 0.201 | 0.304 |
| 6.02 | 0.093 | 0.136 | 0.174 | 0.205 | 0.297 |
| 8.01 | 0.083 | 0.142 | 0.165 | 0.203 | 0.306 |
| 10.00 | 0.088 | 0.129 | 0.177 | 0.186 | 0.311 |
| 11.98 | 0.089 | 0.126 | 0.171 | 0.185 | 0.330 |
| 13.97 | 0.085 | 0.123 | 0.171 | 0.212 | 0.334 |
| 16.01 | 0.088 | 0.130 | 0.165 | 0.201 | 0.302 |

The mean squared displacement of Bi, in Å²:

| Time (ps) | 300 K | 375 K | 450 K | 525 K | 600 K |
| --- | --- | --- | --- | --- | --- |
| 0.05 | 0.009 | 0.011 | 0.013 | 0.016 | 0.019 |
| 0.10 | 0.029 | 0.038 | 0.045 | 0.053 | 0.063 |
| 0.15 | 0.056 | 0.073 | 0.087 | 0.101 | 0.123 |
| 0.26 | 0.110 | 0.147 | 0.174 | 0.204 | 0.252 |
| 0.46 | 0.179 | 0.248 | 0.290 | 0.346 | 0.448 |
| 0.77 | 0.156 | 0.236 | 0.284 | 0.348 | 0.491 |
| 1.33 | 0.105 | 0.155 | 0.190 | 0.248 | 0.365 |
| 2.29 | 0.133 | 0.190 | 0.225 | 0.281 | 0.382 |
| 3.98 | 0.132 | 0.178 | 0.219 | 0.275 | 0.381 |
| 6.02 | 0.126 | 0.186 | 0.225 | 0.275 | 0.386 |
| 8.01 | 0.121 | 0.184 | 0.216 | 0.272 | 0.395 |
| 10.00 | 0.117 | 0.175 | 0.221 | 0.289 | 0.398 |
| 11.98 | 0.118 | 0.165 | 0.217 | 0.287 | 0.410 |
| 13.97 | 0.119 | 0.173 | 0.207 | 0.300 | 0.384 |
| 16.01 | 0.122 | 0.168 | 0.222 | 0.282 | 0.400 |

U is the variance of an atom's position along one direction, for the atoms that kept to one site, with their mean position over each picosecond within 1 Å of it, and B = 8π²U is the thermal factor that diffraction would measure. Their errors are from the scatter among copies of one site, and from how far the run was off its temperature, and are doubled, since the copies don't move independently. The counts and the furthest move compare an atom's mean position in the last picosecond with that in the first, so they leave out vibration and fast turning. D is a sixth of the slope of the mean squared displacement, between a tenth and four tenths of the run. It is resolved if it's over three times its error, from resampling the atoms, and ten atoms went beyond 2 Å, or if it's over twice its error and five went beyond 6 Å. The element then diffuses if two went beyond 6 Å, and otherwise D is an upper limit. Short of that, it changes place if any atom went beyond 2 Å, and strays if over a quarter of its atoms didn't keep to one site. Otherwise it vibrates, off its site if half its atoms ended over 0.5 Å from any.

| T (K) | Element | Atoms | Kept one site | Median from a site (Å) | U (Å²) | B (Å²) | Over 2 Å | Over 6 Å | Furthest (Å) | D (cm²/s) | Verdict |
| --- | --- | --- | --- | --- | --- | --- | --- | --- | --- | --- | --- |
| 300 | Cl | 198 | 198 | 0.06 | 0.0229 ± 0.0003 | 1.81 ± 0.02 | 0 | 0 | 0.2 | not resolved | vibrates |
| 300 | Zn | 18 | 18 | 0.08 | 0.0222 ± 0.0006 | 1.75 ± 0.04 | 0 | 0 | 0.2 | not resolved | vibrates |
| 300 | Dy | 18 | 18 | 0.05 | 0.0146 ± 0.0007 | 1.15 ± 0.06 | 0 | 0 | 0.1 | not resolved | vibrates |
| 300 | Bi | 36 | 36 | 0.06 | 0.0204 ± 0.0008 | 1.61 ± 0.06 | 0 | 0 | 0.3 | not resolved | vibrates |
| 375 | Cl | 198 | 198 | 0.09 | 0.0320 ± 0.0008 | 2.53 ± 0.06 | 0 | 0 | 0.4 | not resolved | vibrates |
| 375 | Zn | 18 | 18 | 0.12 | 0.0303 ± 0.0012 | 2.39 ± 0.10 | 0 | 0 | 0.2 | not resolved | vibrates |
| 375 | Dy | 18 | 18 | 0.10 | 0.0220 ± 0.0011 | 1.74 ± 0.09 | 0 | 0 | 0.2 | not resolved | vibrates |
| 375 | Bi | 36 | 36 | 0.09 | 0.0294 ± 0.0013 | 2.32 ± 0.10 | 0 | 0 | 0.3 | not resolved | vibrates |
| 450 | Cl | 198 | 196 | 0.10 | 0.0400 ± 0.0006 | 3.16 ± 0.04 | 0 | 0 | 0.4 | not resolved | vibrates |
| 450 | Zn | 18 | 18 | 0.10 | 0.0367 ± 0.0010 | 2.89 ± 0.08 | 0 | 0 | 0.3 | not resolved | vibrates |
| 450 | Dy | 18 | 18 | 0.09 | 0.0277 ± 0.0009 | 2.19 ± 0.07 | 0 | 0 | 0.3 | not resolved | vibrates |
| 450 | Bi | 36 | 36 | 0.11 | 0.0360 ± 0.0014 | 2.84 ± 0.11 | 0 | 0 | 0.4 | not resolved | vibrates |
| 525 | Cl | 198 | 194 | 0.09 | 0.0494 ± 0.0010 | 3.90 ± 0.08 | 0 | 0 | 1.2 | not resolved | vibrates |
| 525 | Zn | 18 | 15 | 0.09 | 0.0482 ± 0.0025 | 3.80 ± 0.20 | 1 | 0 | 2.3 | not resolved | changes place |
| 525 | Dy | 18 | 18 | 0.08 | 0.0334 ± 0.0012 | 2.64 ± 0.10 | 0 | 0 | 0.4 | not resolved | vibrates |
| 525 | Bi | 36 | 35 | 0.09 | 0.0456 ± 0.0021 | 3.60 ± 0.17 | 0 | 0 | 1.1 | not resolved | vibrates |
| 600 | Cl | 198 | 187 | 0.16 | 0.0672 ± 0.0010 | 5.30 ± 0.08 | 0 | 0 | 1.6 | not resolved | vibrates |
| 600 | Zn | 18 | 15 | 0.15 | 0.0593 ± 0.0026 | 4.68 ± 0.21 | 0 | 0 | 1.4 | not resolved | vibrates |
| 600 | Dy | 18 | 18 | 0.15 | 0.0513 ± 0.0031 | 4.05 ± 0.24 | 0 | 0 | 1.0 | not resolved | vibrates |
| 600 | Bi | 36 | 35 | 0.22 | 0.0640 ± 0.0032 | 5.05 ± 0.25 | 0 | 0 | 0.6 | not resolved | vibrates |

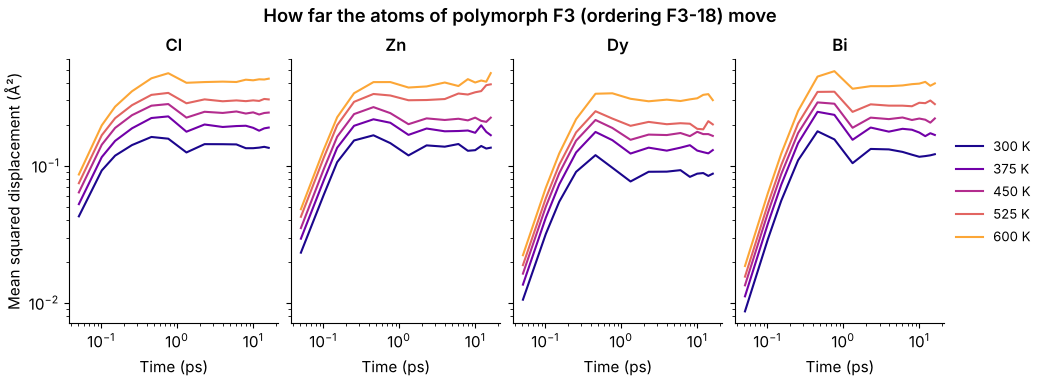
Each element's mean squared displacement against time in polymorph F3 (ordering F3-18), with no defects put in. A level line is bounded motion, such as vibration or a group's turning, and one that keeps rising is hopping, diffusion or the sliding of layers or chains.

#### Radial distributions

g(r) is the density of one element's atoms at a distance r from another's, over their mean density. It was gathered in the mean cell in steps of 0.05 Å, and is printed in steps of 0.1 Å from the first that isn't empty.

At 300 K:

| r (Å) | Cl–Cl | Cl–Zn | Cl–Dy | Cl–Bi | Zn–Zn | Zn–Dy | Zn–Bi | Dy–Dy | Dy–Bi | Bi–Bi |
| --- | --- | --- | --- | --- | --- | --- | --- | --- | --- | --- |
| 2.05 | 0 | 0.01 | 0 | 0 | 0 | 0 | 0 | 0 | 0 | 0 |
| 2.15 | 0 | 2.41 | 0 | 0 | 0 | 0 | 0 | 0 | 0 | 0 |
| 2.25 | 0 | 11.32 | 0 | 0 | 0 | 0 | 0 | 0 | 0 | 0 |
| 2.35 | 0 | 7.51 | 0 | 0.30 | 0 | 0 | 0 | 0 | 0 | 0 |
| 2.45 | 0 | 1.05 | 0.14 | 1.21 | 0 | 0 | 0 | 0 | 0 | 0 |
| 2.55 | 0 | 0.12 | 3.23 | 3.38 | 0 | 0 | 0 | 0 | 0 | 0 |
| 2.65 | 0 | 0 | 8.80 | 5.32 | 0 | 0 | 0 | 0 | 0 | 0 |
| 2.75 | 0 | 0 | 8.25 | 4.55 | 0 | 0 | 0 | 0 | 0 | 0 |
| 2.85 | 0 | 0 | 4.73 | 3.45 | 0 | 0 | 0 | 0 | 0 | 0 |
| 2.95 | 0.02 | 0 | 1.82 | 2.35 | 0 | 0 | 0 | 0 | 0 | 0 |
| 3.05 | 0.17 | 0 | 0.70 | 1.67 | 0.08 | 0 | 0 | 0 | 0 | 0 |
| 3.15 | 0.59 | 0 | 0.31 | 1.28 | 0 | 0 | 0 | 0 | 0 | 0 |
| 3.25 | 1.48 | 0.01 | 0.17 | 1.03 | 0 | 0 | 0 | 0 | 0 | 0 |
| 3.35 | 2.48 | 0.04 | 0.13 | 0.73 | 0.71 | 0 | 0.03 | 0 | 0 | 0 |
| 3.45 | 3.08 | 0.13 | 0.07 | 0.56 | 4.34 | 0 | 0.08 | 0 | 0.03 | 0 |
| 3.55 | 3.49 | 0.24 | 0.04 | 0.44 | 11.43 | 0 | 0.56 | 0 | 0.14 | 0 |
| 3.65 | 3.43 | 0.38 | 0.06 | 0.36 | 15.07 | 0 | 1.34 | 0 | 1.31 | 0.01 |
| 3.75 | 2.85 | 0.59 | 0.13 | 0.39 | 16.31 | 0.08 | 1.20 | 0 | 3.51 | 0.36 |
| 3.85 | 2.25 | 0.71 | 0.25 | 0.38 | 9.34 | 0.34 | 0.56 | 0 | 4.59 | 1.65 |
| 3.95 | 1.58 | 0.87 | 0.36 | 0.42 | 3.95 | 0.96 | 0.23 | 0 | 5.25 | 3.09 |
| 4.05 | 1.06 | 0.99 | 0.51 | 0.44 | 1.08 | 2.55 | 0.30 | 0.09 | 4.21 | 2.96 |
| 4.15 | 0.68 | 1.16 | 0.55 | 0.44 | 0.30 | 3.13 | 0.89 | 0.38 | 1.78 | 1.65 |
| 4.25 | 0.45 | 1.41 | 0.43 | 0.40 | 0.04 | 2.62 | 1.58 | 1.81 | 0.92 | 1.21 |
| 4.35 | 0.29 | 1.39 | 0.38 | 0.40 | 0.04 | 1.78 | 1.97 | 3.24 | 1.07 | 1.41 |
| 4.45 | 0.22 | 1.28 | 0.42 | 0.53 | 0 | 0.52 | 1.73 | 4.03 | 0.79 | 1.35 |
| 4.55 | 0.23 | 1.16 | 0.67 | 0.72 | 0 | 0.26 | 1.20 | 3.00 | 0.64 | 1.36 |
| 4.65 | 0.29 | 0.84 | 0.93 | 0.91 | 0 | 0.03 | 0.46 | 3.01 | 0.70 | 1.33 |
| 4.75 | 0.35 | 0.70 | 1.29 | 1.05 | 0 | 0 | 0.14 | 2.33 | 1.07 | 0.86 |
| 4.85 | 0.46 | 0.66 | 1.31 | 1.00 | 0 | 0 | 0.05 | 1.56 | 1.20 | 0.41 |
| 4.95 | 0.54 | 0.59 | 1.07 | 0.97 | 0 | 0 | 0.01 | 0.78 | 1.04 | 0.22 |
| 5.05 | 0.68 | 0.68 | 0.86 | 0.84 | 0 | 0 | 0 | 0.40 | 0.79 | 0.17 |
| 5.15 | 0.88 | 0.82 | 0.68 | 0.72 | 0 | 0 | 0.01 | 0.08 | 0.68 | 0.25 |
| 5.25 | 1.09 | 1.18 | 0.67 | 0.70 | 0.32 | 0 | 0 | 0 | 0.32 | 0.73 |
| 5.35 | 1.22 | 1.46 | 0.86 | 0.66 | 0.23 | 0 | 0.03 | 0 | 0.23 | 0.87 |
| 5.45 | 1.13 | 1.71 | 0.87 | 0.82 | 0.76 | 0 | 0.04 | 0 | 0.11 | 0.96 |
| 5.55 | 0.91 | 1.84 | 1.07 | 1.05 | 0.90 | 0 | 0.11 | 0 | 0.08 | 0.91 |
| 5.65 | 0.72 | 1.77 | 1.19 | 1.28 | 1.53 | 0 | 0.24 | 0.02 | 0.13 | 0.63 |
| 5.75 | 0.65 | 1.54 | 1.46 | 1.57 | 1.76 | 0.01 | 0.63 | 0.02 | 0.24 | 0.58 |
| 5.85 | 0.67 | 1.17 | 1.68 | 1.72 | 2.20 | 0 | 0.84 | 0.21 | 0.47 | 0.47 |
| 5.95 | 0.80 | 0.87 | 2.30 | 1.90 | 2.41 | 0.04 | 0.99 | 0.39 | 0.75 | 0.69 |

At 375 K:

| r (Å) | Cl–Cl | Cl–Zn | Cl–Dy | Cl–Bi | Zn–Zn | Zn–Dy | Zn–Bi | Dy–Dy | Dy–Bi | Bi–Bi |
| --- | --- | --- | --- | --- | --- | --- | --- | --- | --- | --- |
| 2.05 | 0 | 0.05 | 0 | 0 | 0 | 0 | 0 | 0 | 0 | 0 |
| 2.15 | 0 | 2.58 | 0 | 0 | 0 | 0 | 0 | 0 | 0 | 0 |
| 2.25 | 0 | 10.28 | 0 | 0 | 0 | 0 | 0 | 0 | 0 | 0 |
| 2.35 | 0 | 7.61 | 0.01 | 0.35 | 0 | 0 | 0 | 0 | 0 | 0 |
| 2.45 | 0 | 1.82 | 0.29 | 1.37 | 0 | 0 | 0 | 0 | 0 | 0 |
| 2.55 | 0 | 0.20 | 3.30 | 3.64 | 0 | 0 | 0 | 0 | 0 | 0 |
| 2.65 | 0 | 0.01 | 8.51 | 4.99 | 0 | 0 | 0 | 0 | 0 | 0 |
| 2.75 | 0 | 0 | 8.05 | 4.48 | 0 | 0 | 0 | 0 | 0 | 0 |
| 2.85 | 0 | 0 | 4.64 | 3.20 | 0 | 0 | 0 | 0 | 0 | 0 |
| 2.95 | 0.03 | 0 | 2.04 | 2.39 | 0 | 0 | 0 | 0 | 0 | 0 |
| 3.05 | 0.20 | 0 | 0.83 | 1.72 | 0 | 0 | 0 | 0 | 0 | 0 |
| 3.15 | 0.68 | 0.02 | 0.41 | 1.37 | 0 | 0 | 0 | 0 | 0 | 0 |
| 3.25 | 1.48 | 0.04 | 0.20 | 1.00 | 0.21 | 0 | 0 | 0 | 0 | 0 |
| 3.35 | 2.42 | 0.07 | 0.14 | 0.75 | 0.98 | 0 | 0.02 | 0 | 0 | 0 |
| 3.45 | 3.06 | 0.13 | 0.09 | 0.65 | 4.21 | 0 | 0.12 | 0 | 0 | 0 |
| 3.55 | 3.26 | 0.29 | 0.07 | 0.50 | 10.48 | 0 | 0.47 | 0 | 0.16 | 0 |
| 3.65 | 3.21 | 0.39 | 0.10 | 0.40 | 13.85 | 0 | 1.19 | 0 | 1.23 | 0.03 |
| 3.75 | 2.77 | 0.46 | 0.11 | 0.41 | 14.74 | 0.21 | 1.31 | 0 | 2.95 | 0.29 |
| 3.85 | 2.26 | 0.75 | 0.24 | 0.35 | 10.67 | 0.62 | 0.61 | 0 | 4.87 | 1.51 |
| 3.95 | 1.66 | 0.80 | 0.28 | 0.37 | 5.55 | 1.59 | 0.27 | 0 | 5.13 | 2.56 |
| 4.05 | 1.18 | 0.99 | 0.44 | 0.39 | 1.86 | 2.36 | 0.45 | 0.04 | 4.25 | 2.85 |
| 4.15 | 0.76 | 1.16 | 0.49 | 0.43 | 0.26 | 2.73 | 0.86 | 0.60 | 1.97 | 2.10 |
| 4.25 | 0.51 | 1.22 | 0.48 | 0.42 | 0.04 | 2.45 | 1.51 | 2.07 | 1.31 | 1.59 |
| 4.35 | 0.38 | 1.37 | 0.41 | 0.44 | 0.04 | 1.35 | 1.76 | 3.31 | 0.95 | 1.52 |
| 4.45 | 0.28 | 1.33 | 0.46 | 0.55 | 0 | 0.78 | 1.57 | 2.84 | 0.75 | 1.22 |
| 4.55 | 0.25 | 1.07 | 0.67 | 0.72 | 0 | 0.39 | 1.23 | 2.89 | 0.72 | 1.34 |
| 4.65 | 0.28 | 0.89 | 0.96 | 0.92 | 0 | 0.05 | 0.66 | 2.66 | 0.91 | 1.21 |
| 4.75 | 0.38 | 0.76 | 1.18 | 0.97 | 0 | 0 | 0.22 | 2.85 | 1.06 | 0.99 |
| 4.85 | 0.45 | 0.70 | 1.21 | 1.02 | 0.03 | 0 | 0.13 | 1.72 | 1.11 | 0.42 |
| 4.95 | 0.53 | 0.65 | 1.02 | 0.94 | 0 | 0 | 0.02 | 0.97 | 0.93 | 0.31 |
| 5.05 | 0.66 | 0.70 | 0.87 | 0.87 | 0.03 | 0 | 0 | 0.52 | 0.89 | 0.19 |
| 5.15 | 0.86 | 0.88 | 0.81 | 0.74 | 0.11 | 0 | 0 | 0.20 | 0.56 | 0.35 |
| 5.25 | 1.07 | 1.10 | 0.79 | 0.69 | 0.14 | 0 | 0.01 | 0.05 | 0.42 | 0.59 |
| 5.35 | 1.18 | 1.46 | 0.83 | 0.73 | 0.26 | 0 | 0.06 | 0.03 | 0.27 | 0.86 |
| 5.45 | 1.11 | 1.66 | 0.93 | 0.78 | 0.65 | 0 | 0.08 | 0.03 | 0.12 | 0.86 |
| 5.55 | 0.90 | 1.77 | 1.01 | 0.98 | 0.99 | 0 | 0.18 | 0.10 | 0.15 | 0.88 |
| 5.65 | 0.76 | 1.68 | 1.16 | 1.23 | 1.32 | 0 | 0.36 | 0.02 | 0.21 | 0.67 |
| 5.75 | 0.70 | 1.51 | 1.35 | 1.45 | 1.72 | 0 | 0.53 | 0.16 | 0.25 | 0.69 |
| 5.85 | 0.69 | 1.23 | 1.76 | 1.69 | 2.07 | 0.03 | 0.77 | 0.30 | 0.44 | 0.60 |
| 5.95 | 0.78 | 0.92 | 2.16 | 1.86 | 2.15 | 0.09 | 0.95 | 0.61 | 0.54 | 0.76 |

At 450 K:

| r (Å) | Cl–Cl | Cl–Zn | Cl–Dy | Cl–Bi | Zn–Zn | Zn–Dy | Zn–Bi | Dy–Dy | Dy–Bi | Bi–Bi |
| --- | --- | --- | --- | --- | --- | --- | --- | --- | --- | --- |
| 2.05 | 0 | 0.12 | 0 | 0 | 0 | 0 | 0 | 0 | 0 | 0 |
| 2.15 | 0 | 3.22 | 0 | 0 | 0 | 0 | 0 | 0 | 0 | 0 |
| 2.25 | 0 | 10.11 | 0 | 0 | 0 | 0 | 0 | 0 | 0 | 0 |
| 2.35 | 0 | 7.20 | 0.01 | 0.46 | 0 | 0 | 0 | 0 | 0 | 0 |
| 2.45 | 0 | 1.86 | 0.59 | 1.57 | 0 | 0 | 0 | 0 | 0 | 0 |
| 2.55 | 0 | 0.37 | 3.80 | 3.87 | 0 | 0 | 0 | 0 | 0 | 0 |
| 2.65 | 0 | 0.03 | 7.88 | 4.85 | 0 | 0 | 0 | 0 | 0 | 0 |
| 2.75 | 0 | 0.01 | 7.68 | 4.04 | 0 | 0 | 0 | 0 | 0 | 0 |
| 2.85 | 0.01 | 0 | 4.59 | 3.20 | 0 | 0 | 0 | 0 | 0 | 0 |
| 2.95 | 0.04 | 0 | 2.03 | 2.36 | 0 | 0 | 0 | 0 | 0 | 0 |
| 3.05 | 0.23 | 0.02 | 0.96 | 1.70 | 0 | 0 | 0 | 0 | 0 | 0 |
| 3.15 | 0.70 | 0.01 | 0.58 | 1.38 | 0 | 0 | 0 | 0 | 0 | 0 |
| 3.25 | 1.46 | 0.04 | 0.23 | 0.97 | 0.35 | 0 | 0 | 0 | 0 | 0 |
| 3.35 | 2.30 | 0.05 | 0.17 | 0.83 | 1.13 | 0 | 0.03 | 0 | 0 | 0 |
| 3.45 | 2.93 | 0.15 | 0.13 | 0.61 | 4.08 | 0 | 0.27 | 0 | 0.03 | 0 |
| 3.55 | 3.20 | 0.20 | 0.10 | 0.52 | 9.93 | 0 | 0.62 | 0 | 0.25 | 0 |
| 3.65 | 3.18 | 0.40 | 0.13 | 0.47 | 14.23 | 0.03 | 1.10 | 0 | 1.36 | 0.14 |
| 3.75 | 2.76 | 0.45 | 0.14 | 0.38 | 14.08 | 0.03 | 0.92 | 0 | 2.79 | 0.69 |
| 3.85 | 2.25 | 0.63 | 0.16 | 0.41 | 9.77 | 0.41 | 0.76 | 0 | 4.39 | 1.53 |
| 3.95 | 1.69 | 0.80 | 0.30 | 0.39 | 6.83 | 0.74 | 0.29 | 0.05 | 5.08 | 2.39 |
| 4.05 | 1.23 | 0.95 | 0.38 | 0.41 | 2.20 | 1.89 | 0.49 | 0.09 | 4.33 | 2.34 |
| 4.15 | 0.84 | 1.13 | 0.45 | 0.39 | 0.74 | 2.70 | 0.88 | 0.74 | 2.46 | 2.10 |
| 4.25 | 0.60 | 1.32 | 0.41 | 0.45 | 0.08 | 2.80 | 1.14 | 2.11 | 1.23 | 1.48 |
| 4.35 | 0.43 | 1.36 | 0.50 | 0.51 | 0.12 | 1.87 | 1.44 | 3.09 | 1.02 | 1.64 |
| 4.45 | 0.34 | 1.35 | 0.53 | 0.54 | 0 | 1.18 | 1.47 | 2.65 | 0.83 | 1.20 |
| 4.55 | 0.30 | 1.16 | 0.75 | 0.73 | 0 | 0.44 | 1.32 | 2.85 | 0.72 | 1.27 |
| 4.65 | 0.31 | 0.91 | 0.97 | 0.83 | 0 | 0.21 | 0.78 | 2.49 | 0.62 | 1.24 |
| 4.75 | 0.38 | 0.82 | 1.06 | 0.97 | 0 | 0.05 | 0.50 | 2.09 | 0.91 | 0.90 |
| 4.85 | 0.45 | 0.71 | 1.09 | 0.96 | 0 | 0.03 | 0.24 | 1.97 | 1.15 | 0.65 |
| 4.95 | 0.54 | 0.67 | 1.04 | 0.92 | 0 | 0 | 0.13 | 1.10 | 1.06 | 0.35 |
| 5.05 | 0.67 | 0.68 | 0.88 | 0.84 | 0.06 | 0 | 0.02 | 1.00 | 0.73 | 0.37 |
| 5.15 | 0.82 | 0.80 | 0.82 | 0.79 | 0.06 | 0 | 0.01 | 0.40 | 0.75 | 0.30 |
| 5.25 | 1.00 | 1.06 | 0.80 | 0.78 | 0.11 | 0 | 0.03 | 0.19 | 0.54 | 0.51 |
| 5.35 | 1.08 | 1.26 | 0.83 | 0.75 | 0.50 | 0 | 0.01 | 0 | 0.28 | 0.69 |
| 5.45 | 1.07 | 1.52 | 0.95 | 0.83 | 0.55 | 0 | 0.07 | 0.08 | 0.18 | 0.80 |
| 5.55 | 0.93 | 1.73 | 0.95 | 1.03 | 1.07 | 0 | 0.12 | 0.05 | 0.19 | 0.74 |
| 5.65 | 0.81 | 1.66 | 1.19 | 1.21 | 1.52 | 0 | 0.26 | 0 | 0.18 | 0.81 |
| 5.75 | 0.72 | 1.60 | 1.46 | 1.43 | 1.72 | 0.01 | 0.42 | 0.16 | 0.31 | 0.67 |
| 5.85 | 0.71 | 1.31 | 1.77 | 1.65 | 2.01 | 0.01 | 0.63 | 0.31 | 0.48 | 0.68 |
| 5.95 | 0.81 | 1.04 | 2.14 | 1.79 | 2.16 | 0.03 | 0.88 | 0.68 | 0.56 | 0.80 |

At 525 K:

| r (Å) | Cl–Cl | Cl–Zn | Cl–Dy | Cl–Bi | Zn–Zn | Zn–Dy | Zn–Bi | Dy–Dy | Dy–Bi | Bi–Bi |
| --- | --- | --- | --- | --- | --- | --- | --- | --- | --- | --- |
| 2.05 | 0 | 0.16 | 0 | 0 | 0 | 0 | 0 | 0 | 0 | 0 |
| 2.15 | 0 | 3.75 | 0 | 0 | 0 | 0 | 0 | 0 | 0 | 0 |
| 2.25 | 0 | 9.34 | 0 | 0.03 | 0 | 0 | 0 | 0 | 0 | 0 |
| 2.35 | 0 | 6.99 | 0.02 | 0.41 | 0 | 0 | 0 | 0 | 0 | 0 |
| 2.45 | 0 | 2.10 | 0.80 | 1.95 | 0 | 0 | 0 | 0 | 0 | 0 |
| 2.55 | 0 | 0.47 | 4.18 | 3.71 | 0 | 0 | 0 | 0 | 0 | 0 |
| 2.65 | 0 | 0.10 | 7.43 | 4.48 | 0 | 0 | 0 | 0 | 0 | 0 |
| 2.75 | 0 | 0.01 | 7.22 | 4.12 | 0 | 0 | 0 | 0 | 0 | 0 |
| 2.85 | 0.01 | 0.01 | 4.33 | 3.15 | 0 | 0 | 0 | 0 | 0 | 0 |
| 2.95 | 0.06 | 0 | 2.34 | 2.30 | 0 | 0 | 0 | 0 | 0 | 0 |
| 3.05 | 0.28 | 0.01 | 1.09 | 1.68 | 0 | 0 | 0 | 0 | 0 | 0 |
| 3.15 | 0.79 | 0.04 | 0.57 | 1.36 | 0.22 | 0 | 0 | 0 | 0 | 0 |
| 3.25 | 1.52 | 0.06 | 0.29 | 1.06 | 0.28 | 0 | 0 | 0 | 0 | 0 |
| 3.35 | 2.31 | 0.09 | 0.17 | 0.82 | 1.40 | 0 | 0.08 | 0 | 0 | 0 |
| 3.45 | 2.88 | 0.14 | 0.12 | 0.65 | 5.03 | 0 | 0.33 | 0 | 0.03 | 0 |
| 3.55 | 3.10 | 0.27 | 0.15 | 0.57 | 10.24 | 0.03 | 0.64 | 0 | 0.30 | 0.01 |
| 3.65 | 2.98 | 0.46 | 0.15 | 0.46 | 12.71 | 0.06 | 0.80 | 0 | 1.46 | 0.06 |
| 3.75 | 2.66 | 0.52 | 0.13 | 0.44 | 12.10 | 0.13 | 1.06 | 0 | 2.83 | 0.42 |
| 3.85 | 2.19 | 0.65 | 0.22 | 0.37 | 10.52 | 0.68 | 0.77 | 0 | 3.95 | 1.31 |
| 3.95 | 1.70 | 0.87 | 0.31 | 0.37 | 6.42 | 1.42 | 0.43 | 0 | 4.63 | 1.98 |
| 4.05 | 1.25 | 0.98 | 0.31 | 0.42 | 2.84 | 1.92 | 0.58 | 0.18 | 3.86 | 2.47 |
| 4.15 | 0.92 | 0.99 | 0.45 | 0.45 | 1.36 | 2.33 | 0.90 | 0.78 | 2.67 | 2.32 |
| 4.25 | 0.62 | 1.23 | 0.43 | 0.42 | 0.21 | 2.24 | 1.13 | 2.19 | 1.71 | 1.88 |
| 4.35 | 0.49 | 1.26 | 0.49 | 0.51 | 0.08 | 1.77 | 1.36 | 3.08 | 1.19 | 1.59 |
| 4.45 | 0.39 | 1.20 | 0.58 | 0.65 | 0.04 | 0.99 | 1.26 | 2.16 | 1.05 | 1.29 |
| 4.55 | 0.34 | 1.09 | 0.77 | 0.71 | 0 | 0.63 | 1.27 | 2.75 | 0.74 | 1.20 |
| 4.65 | 0.33 | 1.04 | 0.86 | 0.78 | 0.03 | 0.19 | 0.75 | 2.85 | 0.81 | 1.11 |
| 4.75 | 0.38 | 0.77 | 1.02 | 0.92 | 0 | 0.10 | 0.58 | 2.46 | 0.98 | 0.96 |
| 4.85 | 0.43 | 0.82 | 1.15 | 0.91 | 0 | 0 | 0.26 | 1.63 | 0.87 | 0.71 |
| 4.95 | 0.56 | 0.69 | 0.99 | 0.91 | 0.03 | 0.02 | 0.16 | 1.17 | 1.06 | 0.51 |
| 5.05 | 0.65 | 0.81 | 0.91 | 0.85 | 0.06 | 0.01 | 0.04 | 0.71 | 0.73 | 0.34 |
| 5.15 | 0.80 | 0.95 | 0.85 | 0.77 | 0.14 | 0 | 0.04 | 0.28 | 0.57 | 0.32 |
| 5.25 | 0.98 | 1.12 | 0.83 | 0.78 | 0.16 | 0 | 0.07 | 0.33 | 0.48 | 0.56 |
| 5.35 | 1.02 | 1.38 | 0.82 | 0.80 | 0.55 | 0 | 0.04 | 0.18 | 0.28 | 0.54 |
| 5.45 | 1.04 | 1.51 | 0.92 | 0.88 | 0.93 | 0 | 0.15 | 0.08 | 0.26 | 0.79 |
| 5.55 | 0.95 | 1.60 | 1.05 | 1.01 | 0.87 | 0.01 | 0.26 | 0.10 | 0.23 | 0.75 |
| 5.65 | 0.82 | 1.58 | 1.22 | 1.17 | 1.32 | 0.01 | 0.39 | 0.16 | 0.27 | 0.75 |
| 5.75 | 0.76 | 1.47 | 1.45 | 1.44 | 1.47 | 0.05 | 0.53 | 0.20 | 0.24 | 0.82 |
| 5.85 | 0.76 | 1.27 | 1.71 | 1.59 | 2.15 | 0.04 | 0.73 | 0.29 | 0.41 | 0.82 |
| 5.95 | 0.86 | 1.03 | 1.98 | 1.74 | 2.27 | 0.08 | 0.99 | 0.93 | 0.59 | 0.91 |

At 600 K:

| r (Å) | Cl–Cl | Cl–Zn | Cl–Dy | Cl–Bi | Zn–Zn | Zn–Dy | Zn–Bi | Dy–Dy | Dy–Bi | Bi–Bi |
| --- | --- | --- | --- | --- | --- | --- | --- | --- | --- | --- |
| 2.05 | 0 | 0.31 | 0 | 0 | 0 | 0 | 0 | 0 | 0 | 0 |
| 2.15 | 0 | 3.56 | 0 | 0 | 0 | 0 | 0 | 0 | 0 | 0 |
| 2.25 | 0 | 8.73 | 0 | 0.04 | 0 | 0 | 0 | 0 | 0 | 0 |
| 2.35 | 0 | 6.97 | 0.10 | 0.59 | 0 | 0 | 0 | 0 | 0 | 0 |
| 2.45 | 0 | 2.61 | 1.06 | 2.07 | 0 | 0 | 0 | 0 | 0 | 0 |
| 2.55 | 0 | 0.72 | 4.66 | 3.96 | 0 | 0 | 0 | 0 | 0 | 0 |
| 2.65 | 0 | 0.17 | 7.29 | 4.40 | 0 | 0 | 0 | 0 | 0 | 0 |
| 2.75 | 0 | 0.06 | 6.59 | 3.82 | 0 | 0 | 0 | 0 | 0 | 0 |
| 2.85 | 0.01 | 0.01 | 4.08 | 2.99 | 0 | 0 | 0 | 0 | 0 | 0 |
| 2.95 | 0.07 | 0.02 | 2.26 | 2.27 | 0 | 0 | 0 | 0 | 0 | 0 |
| 3.05 | 0.29 | 0.01 | 1.13 | 1.74 | 0 | 0 | 0 | 0 | 0 | 0 |
| 3.15 | 0.82 | 0.03 | 0.59 | 1.36 | 0 | 0 | 0 | 0 | 0 | 0 |
| 3.25 | 1.52 | 0.06 | 0.37 | 0.96 | 1.01 | 0 | 0 | 0 | 0 | 0 |
| 3.35 | 2.17 | 0.12 | 0.22 | 0.73 | 2.84 | 0 | 0.22 | 0 | 0.02 | 0 |
| 3.45 | 2.71 | 0.13 | 0.18 | 0.58 | 4.80 | 0 | 0.27 | 0 | 0.09 | 0.02 |
| 3.55 | 2.98 | 0.30 | 0.13 | 0.60 | 8.08 | 0 | 0.56 | 0 | 0.41 | 0.05 |
| 3.65 | 2.87 | 0.36 | 0.15 | 0.48 | 11.15 | 0.06 | 0.74 | 0 | 1.08 | 0.20 |
| 3.75 | 2.55 | 0.50 | 0.17 | 0.43 | 12.65 | 0.19 | 0.79 | 0 | 2.69 | 0.66 |
| 3.85 | 2.18 | 0.65 | 0.24 | 0.41 | 9.84 | 0.54 | 0.56 | 0 | 3.72 | 1.18 |
| 3.95 | 1.71 | 0.81 | 0.25 | 0.39 | 7.06 | 0.85 | 0.56 | 0.10 | 4.10 | 1.98 |
| 4.05 | 1.36 | 0.93 | 0.35 | 0.47 | 3.73 | 1.53 | 0.43 | 0.74 | 3.50 | 2.06 |
| 4.15 | 1.03 | 1.00 | 0.42 | 0.45 | 1.69 | 2.08 | 0.71 | 1.63 | 3.08 | 1.89 |
| 4.25 | 0.76 | 1.19 | 0.48 | 0.49 | 0.76 | 1.90 | 1.05 | 2.11 | 2.41 | 1.77 |
| 4.35 | 0.59 | 1.19 | 0.57 | 0.56 | 0.28 | 1.92 | 0.94 | 2.42 | 1.22 | 1.62 |
| 4.45 | 0.49 | 1.23 | 0.63 | 0.65 | 0.08 | 1.21 | 1.18 | 1.93 | 0.98 | 1.52 |
| 4.55 | 0.43 | 1.10 | 0.74 | 0.75 | 0.11 | 0.93 | 1.30 | 2.36 | 0.87 | 1.41 |
| 4.65 | 0.40 | 1.00 | 0.89 | 0.78 | 0.04 | 0.71 | 1.10 | 2.30 | 0.72 | 1.06 |
| 4.75 | 0.43 | 0.98 | 1.01 | 0.85 | 0.07 | 0.20 | 0.75 | 1.76 | 0.91 | 1.01 |
| 4.85 | 0.47 | 0.92 | 0.99 | 0.85 | 0.06 | 0.15 | 0.55 | 1.69 | 0.84 | 0.63 |
| 4.95 | 0.53 | 0.81 | 0.92 | 0.88 | 0.09 | 0.03 | 0.30 | 1.06 | 0.77 | 0.63 |
| 5.05 | 0.63 | 0.85 | 0.92 | 0.88 | 0.12 | 0.02 | 0.19 | 0.69 | 0.67 | 0.45 |
| 5.15 | 0.76 | 0.97 | 0.85 | 0.82 | 0.40 | 0.01 | 0.20 | 0.63 | 0.61 | 0.43 |
| 5.25 | 0.90 | 1.09 | 0.81 | 0.83 | 0.36 | 0 | 0.23 | 0.69 | 0.60 | 0.37 |
| 5.35 | 0.95 | 1.17 | 0.88 | 0.84 | 0.75 | 0 | 0.21 | 0.53 | 0.41 | 0.52 |
| 5.45 | 0.94 | 1.43 | 0.95 | 0.97 | 0.44 | 0 | 0.35 | 0.18 | 0.31 | 0.56 |
| 5.55 | 0.89 | 1.49 | 1.14 | 1.04 | 0.94 | 0.01 | 0.36 | 0.20 | 0.28 | 0.64 |
| 5.65 | 0.83 | 1.53 | 1.19 | 1.26 | 1.15 | 0.01 | 0.49 | 0.29 | 0.36 | 0.81 |
| 5.75 | 0.80 | 1.39 | 1.42 | 1.40 | 1.15 | 0.01 | 0.63 | 0.35 | 0.35 | 0.77 |
| 5.85 | 0.81 | 1.31 | 1.77 | 1.53 | 1.67 | 0.03 | 0.64 | 0.38 | 0.47 | 0.74 |
| 5.95 | 0.90 | 1.11 | 1.85 | 1.63 | 2.11 | 0.12 | 0.89 | 0.62 | 0.66 | 0.83 |

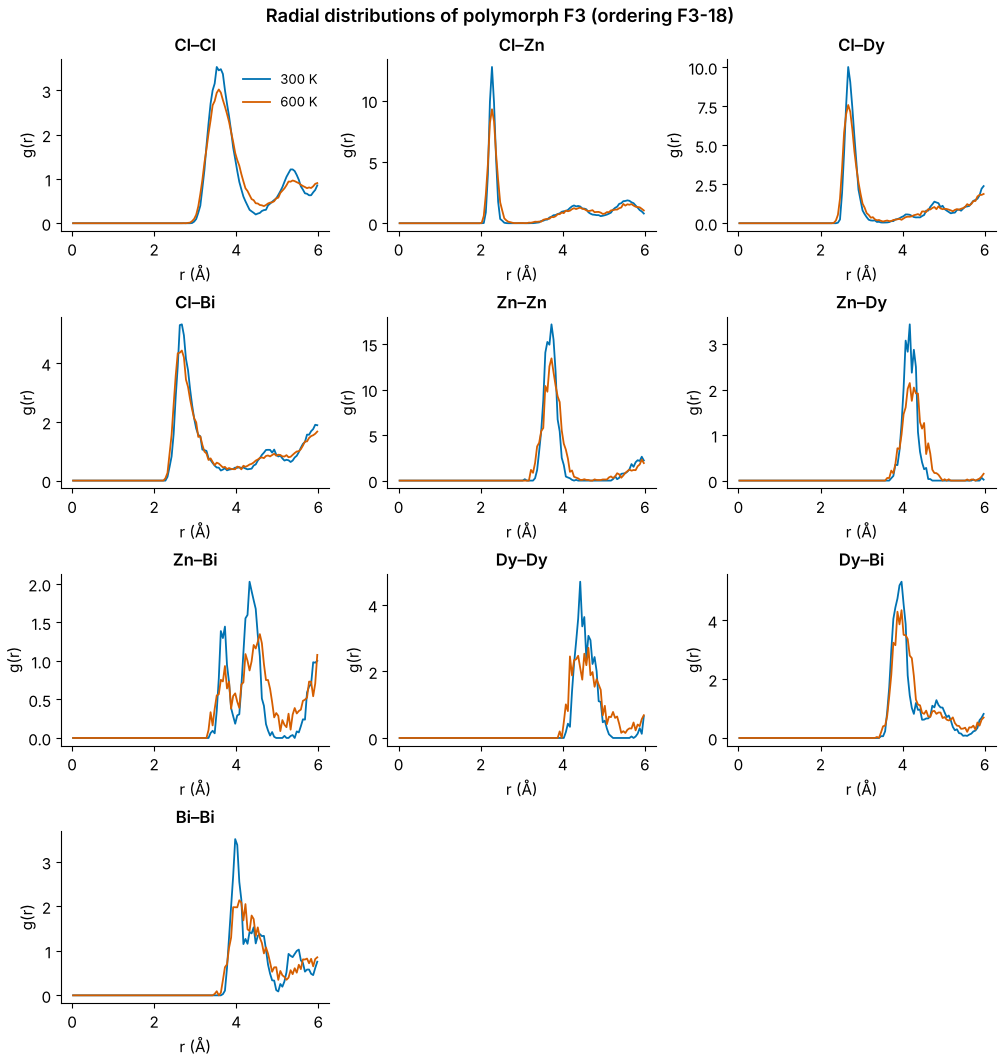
The radial distribution of each pair of elements in polymorph F3 (ordering F3-18), at 300 and 600 K.

The number of neighbours is the integral of 4πr²ρ g(r) out to the minimum after the first peak, on the finer steps. A peak under 0.8 doesn't count, and a pair is left out unless g(r), smoothed, then falls to under 1 and under 0.6 of the peak within the range gathered.

| T (K) | Pair | Peak (Å) | Height | Minimum (Å) | Of the second round the first | Of the first round the second |
| --- | --- | --- | --- | --- | --- | --- |
| 300 | Cl–Cl | 3.53 | 3.5 | 4.50 | 11.01 | 11.01 |
| 375 | Cl–Cl | 3.58 | 3.3 | 4.55 | 11.06 | 11.06 |
| 450 | Cl–Cl | 3.58 | 3.2 | 4.60 | 11.09 | 11.09 |
| 525 | Cl–Cl | 3.58 | 3.2 | 4.65 | 11.22 | 11.22 |
| 600 | Cl–Cl | 3.58 | 3.0 | 4.70 | 11.34 | 11.34 |
| 300 | Cl–Zn | 2.27 | 12.7 | 2.80 | 0.36 | 4.00 |
| 375 | Cl–Zn | 2.27 | 11.3 | 2.95 | 0.36 | 4.00 |
| 450 | Cl–Zn | 2.27 | 10.7 | 2.90 | 0.36 | 4.00 |
| 525 | Cl–Zn | 2.27 | 9.8 | 2.95 | 0.36 | 4.00 |
| 600 | Cl–Zn | 2.27 | 9.3 | 3.05 | 0.36 | 4.01 |
| 300 | Cl–Dy | 2.68 | 10.0 | 3.60 | 0.67 | 7.33 |
| 375 | Cl–Dy | 2.68 | 9.1 | 3.55 | 0.66 | 7.31 |
| 450 | Cl–Dy | 2.68 | 8.5 | 3.55 | 0.66 | 7.26 |
| 525 | Cl–Dy | 2.68 | 7.8 | 3.50 | 0.65 | 7.20 |
| 600 | Cl–Dy | 2.68 | 7.6 | 3.60 | 0.65 | 7.11 |
| 300 | Cl–Bi | 2.68 | 5.3 | 3.80 | 1.37 | 7.54 |
| 375 | Cl–Bi | 2.62 | 5.0 | 3.95 | 1.42 | 7.81 |
| 450 | Cl–Bi | 2.62 | 5.0 | 3.85 | 1.37 | 7.52 |
| 525 | Cl–Bi | 2.62 | 4.6 | 3.95 | 1.40 | 7.70 |
| 600 | Cl–Bi | 2.68 | 4.4 | 3.90 | 1.35 | 7.41 |
| 300 | Zn–Zn | 3.73 | 17.2 | 4.50 | 2.67 | 2.67 |
| 375 | Zn–Zn | 3.78 | 15.8 | 4.50 | 2.67 | 2.67 |
| 450 | Zn–Zn | 3.73 | 15.2 | 4.55 | 2.67 | 2.67 |
| 525 | Zn–Zn | 3.68 | 13.6 | 4.85 | 2.67 | 2.67 |
| 600 | Zn–Zn | 3.73 | 13.4 | 4.70 | 2.67 | 2.67 |
| 300 | Zn–Dy | 4.17 | 3.4 | 4.85 | 0.67 | 0.67 |
| 375 | Zn–Dy | 4.12 | 3.0 | 4.85 | 0.67 | 0.67 |
| 450 | Zn–Dy | 4.23 | 2.9 | 5.00 | 0.67 | 0.67 |
| 525 | Zn–Dy | 4.12 | 2.6 | 5.25 | 0.67 | 0.67 |
| 600 | Zn–Dy | 4.17 | 2.1 | 5.30 | 0.67 | 0.67 |
| 300 | Zn–Bi | 3.73 | 1.4 | 4.00 | 0.34 | 0.17 |
| 375 | Zn–Bi | 3.73 | 1.4 | 4.00 | 0.34 | 0.17 |
| 450 | Zn–Bi | 3.62 | 1.2 | 4.00 | 0.33 | 0.17 |
| 525 | Zn–Bi | 3.78 | 1.2 | 4.00 | 0.34 | 0.17 |
| 600 | Zn–Bi | 4.58 | 1.3 | 5.15 | 1.34 | 0.67 |
| 300 | Dy–Dy | 4.42 | 4.7 | 5.35 | 1.33 | 1.33 |
| 375 | Dy–Dy | 4.38 | 3.5 | 5.45 | 1.34 | 1.34 |
| 450 | Dy–Dy | 4.33 | 3.4 | 5.65 | 1.34 | 1.34 |
| 525 | Dy–Dy | 4.62 | 3.2 | 5.50 | 1.33 | 1.33 |
| 600 | Dy–Dy | 4.38 | 2.5 | 5.55 | 1.32 | 1.32 |
| 300 | Dy–Bi | 3.98 | 5.3 | 5.55 | 3.33 | 1.66 |
| 375 | Dy–Bi | 3.93 | 5.5 | 5.50 | 3.32 | 1.66 |
| 450 | Dy–Bi | 3.93 | 5.5 | 5.60 | 3.34 | 1.67 |
| 525 | Dy–Bi | 3.98 | 5.0 | 5.60 | 3.32 | 1.66 |
| 600 | Dy–Bi | 3.98 | 4.3 | 5.60 | 3.25 | 1.63 |
| 300 | Bi–Bi | 3.98 | 3.5 | 5.05 | 2.00 | 2.00 |
| 375 | Bi–Bi | 4.08 | 2.9 | 5.05 | 2.01 | 2.01 |
| 450 | Bi–Bi | 4.03 | 2.6 | 5.15 | 2.05 | 2.05 |
| 525 | Bi–Bi | 4.08 | 2.8 | 5.10 | 2.03 | 2.03 |
| 600 | Bi–Bi | 4.08 | 2.1 | 5.25 | 2.10 | 2.10 |

#### Vibrational spectra

Each element's spectrum is the power of the Fourier transform of its velocities, in overlapping windows of 4 ps, with the frequencies corrected for the time step. For comparison the 810 harmonic modes of the same box were found at 0 K by finite displacements, up to 10.0 THz, and none is imaginary beyond 0.3i THz. The difference between the two is from expansion and anharmonic motion.

The spectrum of Cl in 1/THz, smoothed by a Gaussian of σ = 0.15 THz, up to 11.4 THz and without the empty rows:

| THz | Harmonic | 300 K | 375 K | 450 K | 525 K | 600 K |
| --- | --- | --- | --- | --- | --- | --- |
| 0.12 | 0.004 | 0.001 | 0.003 | 0.002 | 0.003 | 0.006 |
| 0.38 | 0.007 | 0.010 | 0.017 | 0.014 | 0.017 | 0.022 |
| 0.62 | 0.031 | 0.032 | 0.040 | 0.036 | 0.043 | 0.048 |
| 0.88 | 0.049 | 0.053 | 0.054 | 0.055 | 0.064 | 0.064 |
| 1.12 | 0.058 | 0.056 | 0.058 | 0.060 | 0.070 | 0.070 |
| 1.38 | 0.057 | 0.056 | 0.064 | 0.065 | 0.071 | 0.076 |
| 1.62 | 0.058 | 0.069 | 0.076 | 0.079 | 0.081 | 0.089 |
| 1.88 | 0.075 | 0.094 | 0.094 | 0.103 | 0.099 | 0.107 |
| 2.12 | 0.112 | 0.118 | 0.118 | 0.127 | 0.125 | 0.127 |
| 2.38 | 0.131 | 0.136 | 0.143 | 0.145 | 0.145 | 0.142 |
| 2.62 | 0.155 | 0.150 | 0.151 | 0.153 | 0.147 | 0.148 |
| 2.88 | 0.149 | 0.147 | 0.141 | 0.148 | 0.140 | 0.146 |
| 3.12 | 0.126 | 0.135 | 0.136 | 0.142 | 0.137 | 0.142 |
| 3.38 | 0.116 | 0.135 | 0.140 | 0.140 | 0.144 | 0.142 |
| 3.62 | 0.134 | 0.145 | 0.148 | 0.141 | 0.151 | 0.144 |
| 3.88 | 0.152 | 0.150 | 0.149 | 0.142 | 0.149 | 0.144 |
| 4.12 | 0.147 | 0.143 | 0.143 | 0.136 | 0.141 | 0.136 |
| 4.38 | 0.127 | 0.130 | 0.133 | 0.128 | 0.129 | 0.126 |
| 4.62 | 0.121 | 0.120 | 0.122 | 0.123 | 0.118 | 0.121 |
| 4.88 | 0.111 | 0.115 | 0.118 | 0.120 | 0.116 | 0.117 |
| 5.12 | 0.102 | 0.115 | 0.125 | 0.119 | 0.120 | 0.114 |
| 5.38 | 0.120 | 0.122 | 0.135 | 0.121 | 0.120 | 0.113 |
| 5.62 | 0.146 | 0.128 | 0.130 | 0.123 | 0.117 | 0.109 |
| 5.88 | 0.154 | 0.123 | 0.117 | 0.115 | 0.112 | 0.107 |
| 6.12 | 0.112 | 0.115 | 0.109 | 0.108 | 0.109 | 0.106 |
| 6.38 | 0.110 | 0.116 | 0.110 | 0.111 | 0.110 | 0.105 |
| 6.62 | 0.138 | 0.125 | 0.115 | 0.117 | 0.115 | 0.108 |
| 6.88 | 0.149 | 0.133 | 0.119 | 0.122 | 0.121 | 0.117 |
| 7.12 | 0.143 | 0.138 | 0.126 | 0.127 | 0.126 | 0.125 |
| 7.38 | 0.157 | 0.140 | 0.129 | 0.131 | 0.126 | 0.126 |
| 7.62 | 0.139 | 0.130 | 0.123 | 0.127 | 0.118 | 0.120 |
| 7.88 | 0.127 | 0.113 | 0.109 | 0.114 | 0.106 | 0.107 |
| 8.12 | 0.106 | 0.097 | 0.093 | 0.096 | 0.092 | 0.094 |
| 8.38 | 0.072 | 0.080 | 0.078 | 0.077 | 0.078 | 0.080 |
| 8.62 | 0.061 | 0.066 | 0.067 | 0.066 | 0.068 | 0.067 |
| 8.88 | 0.051 | 0.058 | 0.060 | 0.057 | 0.059 | 0.055 |
| 9.12 | 0.048 | 0.048 | 0.051 | 0.046 | 0.047 | 0.044 |
| 9.38 | 0.045 | 0.038 | 0.039 | 0.035 | 0.036 | 0.035 |
| 9.62 | 0.043 | 0.032 | 0.030 | 0.029 | 0.029 | 0.031 |
| 9.88 | 0.035 | 0.029 | 0.027 | 0.028 | 0.025 | 0.029 |
| 10.12 | 0.016 | 0.019 | 0.018 | 0.019 | 0.017 | 0.020 |
| 10.38 | 0.001 | 0.007 | 0.008 | 0.009 | 0.009 | 0.011 |
| 10.62 | 0.000 | 0.004 | 0.005 | 0.005 | 0.006 | 0.007 |
| 10.88 | 0.000 | 0.003 | 0.004 | 0.004 | 0.005 | 0.005 |
| 11.12 | 0.000 | 0.003 | 0.003 | 0.003 | 0.004 | 0.004 |
| 11.38 | 0.000 | 0.002 | 0.002 | 0.003 | 0.003 | 0.004 |

The spectrum of Zn in 1/THz, smoothed by a Gaussian of σ = 0.15 THz, up to 11.4 THz and without the empty rows:

| THz | Harmonic | 300 K | 375 K | 450 K | 525 K | 600 K |
| --- | --- | --- | --- | --- | --- | --- |
| 0.12 | 0.007 | 0.002 | 0.005 | 0.003 | 0.005 | 0.010 |
| 0.38 | 0.017 | 0.019 | 0.031 | 0.020 | 0.027 | 0.038 |
| 0.62 | 0.060 | 0.065 | 0.070 | 0.063 | 0.073 | 0.085 |
| 0.88 | 0.101 | 0.116 | 0.104 | 0.120 | 0.129 | 0.126 |
| 1.12 | 0.152 | 0.147 | 0.143 | 0.159 | 0.177 | 0.160 |
| 1.38 | 0.199 | 0.187 | 0.204 | 0.204 | 0.214 | 0.193 |
| 1.62 | 0.254 | 0.215 | 0.237 | 0.229 | 0.227 | 0.205 |
| 1.88 | 0.210 | 0.210 | 0.216 | 0.206 | 0.215 | 0.215 |
| 2.12 | 0.216 | 0.206 | 0.216 | 0.203 | 0.218 | 0.239 |
| 2.38 | 0.234 | 0.213 | 0.248 | 0.223 | 0.225 | 0.247 |
| 2.62 | 0.231 | 0.216 | 0.234 | 0.219 | 0.203 | 0.227 |
| 2.88 | 0.193 | 0.196 | 0.186 | 0.188 | 0.168 | 0.187 |
| 3.12 | 0.150 | 0.155 | 0.154 | 0.153 | 0.143 | 0.158 |
| 3.38 | 0.112 | 0.126 | 0.130 | 0.133 | 0.136 | 0.142 |
| 3.62 | 0.111 | 0.128 | 0.132 | 0.130 | 0.141 | 0.136 |
| 3.88 | 0.147 | 0.139 | 0.136 | 0.130 | 0.136 | 0.119 |
| 4.12 | 0.139 | 0.106 | 0.093 | 0.095 | 0.095 | 0.076 |
| 4.38 | 0.036 | 0.049 | 0.043 | 0.044 | 0.049 | 0.042 |
| 4.62 | 0.011 | 0.023 | 0.022 | 0.024 | 0.027 | 0.029 |
| 4.88 | 0.008 | 0.017 | 0.018 | 0.020 | 0.021 | 0.023 |
| 5.12 | 0.009 | 0.016 | 0.017 | 0.020 | 0.021 | 0.021 |
| 5.38 | 0.011 | 0.016 | 0.017 | 0.020 | 0.021 | 0.022 |
| 5.62 | 0.011 | 0.016 | 0.017 | 0.020 | 0.021 | 0.022 |
| 5.88 | 0.012 | 0.016 | 0.016 | 0.019 | 0.019 | 0.023 |
| 6.12 | 0.008 | 0.015 | 0.015 | 0.018 | 0.019 | 0.026 |
| 6.38 | 0.006 | 0.014 | 0.015 | 0.020 | 0.020 | 0.029 |
| 6.62 | 0.006 | 0.016 | 0.019 | 0.024 | 0.024 | 0.036 |
| 6.88 | 0.007 | 0.022 | 0.027 | 0.030 | 0.032 | 0.046 |
| 7.12 | 0.012 | 0.040 | 0.039 | 0.043 | 0.048 | 0.061 |
| 7.38 | 0.042 | 0.064 | 0.055 | 0.066 | 0.069 | 0.081 |
| 7.62 | 0.051 | 0.087 | 0.073 | 0.094 | 0.089 | 0.096 |
| 7.88 | 0.081 | 0.109 | 0.095 | 0.121 | 0.106 | 0.104 |
| 8.12 | 0.086 | 0.132 | 0.117 | 0.134 | 0.119 | 0.103 |
| 8.38 | 0.139 | 0.147 | 0.132 | 0.136 | 0.122 | 0.098 |
| 8.62 | 0.168 | 0.149 | 0.140 | 0.139 | 0.119 | 0.096 |
| 8.88 | 0.172 | 0.148 | 0.143 | 0.128 | 0.110 | 0.094 |
| 9.12 | 0.174 | 0.133 | 0.132 | 0.105 | 0.097 | 0.082 |
| 9.38 | 0.174 | 0.107 | 0.103 | 0.082 | 0.079 | 0.063 |
| 9.62 | 0.160 | 0.070 | 0.063 | 0.053 | 0.056 | 0.048 |
| 9.88 | 0.067 | 0.037 | 0.033 | 0.030 | 0.037 | 0.035 |
| 10.12 | 0.007 | 0.021 | 0.020 | 0.021 | 0.025 | 0.024 |
| 10.38 | 0.000 | 0.014 | 0.014 | 0.016 | 0.018 | 0.019 |
| 10.62 | 0.000 | 0.011 | 0.011 | 0.013 | 0.015 | 0.015 |
| 10.88 | 0.000 | 0.009 | 0.009 | 0.010 | 0.012 | 0.012 |
| 11.12 | 0.000 | 0.007 | 0.007 | 0.008 | 0.009 | 0.010 |
| 11.38 | 0.000 | 0.005 | 0.006 | 0.007 | 0.007 | 0.008 |

The spectrum of Dy in 1/THz, smoothed by a Gaussian of σ = 0.15 THz, up to 11.4 THz and without the empty rows:

| THz | Harmonic | 300 K | 375 K | 450 K | 525 K | 600 K |
| --- | --- | --- | --- | --- | --- | --- |
| 0.12 | 0.018 | 0.006 | 0.011 | 0.010 | 0.013 | 0.029 |
| 0.38 | 0.023 | 0.046 | 0.074 | 0.059 | 0.070 | 0.102 |
| 0.62 | 0.114 | 0.140 | 0.172 | 0.160 | 0.172 | 0.198 |
| 0.88 | 0.178 | 0.228 | 0.253 | 0.254 | 0.280 | 0.277 |
| 1.12 | 0.250 | 0.305 | 0.343 | 0.320 | 0.355 | 0.341 |
| 1.38 | 0.428 | 0.332 | 0.361 | 0.341 | 0.342 | 0.323 |
| 1.62 | 0.342 | 0.278 | 0.275 | 0.281 | 0.267 | 0.245 |
| 1.88 | 0.186 | 0.220 | 0.209 | 0.217 | 0.211 | 0.199 |
| 2.12 | 0.180 | 0.203 | 0.189 | 0.197 | 0.193 | 0.185 |
| 2.38 | 0.206 | 0.206 | 0.192 | 0.192 | 0.189 | 0.190 |
| 2.62 | 0.214 | 0.207 | 0.194 | 0.192 | 0.187 | 0.193 |
| 2.88 | 0.220 | 0.194 | 0.175 | 0.180 | 0.182 | 0.185 |
| 3.12 | 0.174 | 0.163 | 0.154 | 0.168 | 0.174 | 0.174 |
| 3.38 | 0.133 | 0.161 | 0.160 | 0.175 | 0.162 | 0.162 |
| 3.62 | 0.152 | 0.165 | 0.164 | 0.164 | 0.145 | 0.139 |
| 3.88 | 0.161 | 0.130 | 0.128 | 0.121 | 0.115 | 0.102 |
| 4.12 | 0.106 | 0.083 | 0.083 | 0.078 | 0.079 | 0.071 |
| 4.38 | 0.055 | 0.054 | 0.057 | 0.056 | 0.056 | 0.052 |
| 4.62 | 0.031 | 0.043 | 0.042 | 0.045 | 0.043 | 0.041 |
| 4.88 | 0.032 | 0.038 | 0.036 | 0.038 | 0.037 | 0.037 |
| 5.12 | 0.025 | 0.037 | 0.038 | 0.036 | 0.038 | 0.038 |
| 5.38 | 0.025 | 0.043 | 0.045 | 0.043 | 0.041 | 0.040 |
| 5.62 | 0.055 | 0.050 | 0.048 | 0.050 | 0.043 | 0.041 |
| 5.88 | 0.065 | 0.049 | 0.046 | 0.049 | 0.044 | 0.043 |
| 6.12 | 0.043 | 0.047 | 0.046 | 0.049 | 0.045 | 0.046 |
| 6.38 | 0.037 | 0.053 | 0.050 | 0.051 | 0.049 | 0.049 |
| 6.62 | 0.056 | 0.063 | 0.055 | 0.054 | 0.054 | 0.053 |
| 6.88 | 0.075 | 0.069 | 0.060 | 0.061 | 0.060 | 0.061 |
| 7.12 | 0.094 | 0.076 | 0.064 | 0.066 | 0.063 | 0.066 |
| 7.38 | 0.097 | 0.078 | 0.065 | 0.063 | 0.061 | 0.063 |
| 7.62 | 0.081 | 0.069 | 0.057 | 0.055 | 0.054 | 0.054 |
| 7.88 | 0.062 | 0.050 | 0.042 | 0.046 | 0.043 | 0.046 |
| 8.12 | 0.037 | 0.033 | 0.030 | 0.033 | 0.032 | 0.035 |
| 8.38 | 0.013 | 0.022 | 0.021 | 0.022 | 0.023 | 0.025 |
| 8.62 | 0.006 | 0.013 | 0.014 | 0.015 | 0.016 | 0.018 |
| 8.88 | 0.003 | 0.008 | 0.009 | 0.010 | 0.011 | 0.013 |
| 9.12 | 0.001 | 0.006 | 0.006 | 0.008 | 0.008 | 0.009 |
| 9.38 | 0.001 | 0.004 | 0.004 | 0.006 | 0.006 | 0.007 |
| 9.62 | 0.001 | 0.003 | 0.003 | 0.004 | 0.004 | 0.005 |
| 9.88 | 0.001 | 0.002 | 0.003 | 0.003 | 0.003 | 0.004 |
| 10.12 | 0.000 | 0.002 | 0.002 | 0.002 | 0.003 | 0.003 |
| 10.38 | 0.000 | 0.001 | 0.002 | 0.002 | 0.002 | 0.003 |
| 10.62 | 0.000 | 0.001 | 0.001 | 0.002 | 0.002 | 0.002 |
| 10.88 | 0.000 | 0.001 | 0.001 | 0.001 | 0.002 | 0.002 |
| 11.12 | 0.000 | 0.001 | 0.001 | 0.001 | 0.002 | 0.002 |
| 11.38 | 0.000 | 0.001 | 0.001 | 0.001 | 0.001 | 0.001 |

The spectrum of Bi in 1/THz, smoothed by a Gaussian of σ = 0.15 THz, up to 11.4 THz and without the empty rows:

| THz | Harmonic | 300 K | 375 K | 450 K | 525 K | 600 K |
| --- | --- | --- | --- | --- | --- | --- |
| 0.12 | 0.024 | 0.011 | 0.020 | 0.020 | 0.025 | 0.044 |
| 0.38 | 0.066 | 0.099 | 0.145 | 0.128 | 0.145 | 0.187 |
| 0.62 | 0.285 | 0.339 | 0.383 | 0.348 | 0.392 | 0.427 |
| 0.88 | 0.502 | 0.561 | 0.551 | 0.515 | 0.570 | 0.557 |
| 1.12 | 0.627 | 0.536 | 0.515 | 0.485 | 0.520 | 0.483 |
| 1.38 | 0.421 | 0.357 | 0.362 | 0.354 | 0.356 | 0.343 |
| 1.62 | 0.234 | 0.248 | 0.264 | 0.280 | 0.258 | 0.261 |
| 1.88 | 0.209 | 0.234 | 0.237 | 0.259 | 0.231 | 0.220 |
| 2.12 | 0.235 | 0.224 | 0.212 | 0.227 | 0.201 | 0.184 |
| 2.38 | 0.205 | 0.188 | 0.178 | 0.184 | 0.162 | 0.160 |
| 2.62 | 0.158 | 0.154 | 0.147 | 0.154 | 0.139 | 0.142 |
| 2.88 | 0.141 | 0.130 | 0.120 | 0.127 | 0.120 | 0.120 |
| 3.12 | 0.109 | 0.107 | 0.097 | 0.105 | 0.097 | 0.100 |
| 3.38 | 0.078 | 0.092 | 0.083 | 0.093 | 0.085 | 0.084 |
| 3.62 | 0.074 | 0.081 | 0.074 | 0.081 | 0.077 | 0.068 |
| 3.88 | 0.076 | 0.067 | 0.060 | 0.062 | 0.060 | 0.053 |
| 4.12 | 0.054 | 0.046 | 0.043 | 0.044 | 0.043 | 0.040 |
| 4.38 | 0.028 | 0.031 | 0.031 | 0.033 | 0.032 | 0.031 |
| 4.62 | 0.022 | 0.025 | 0.026 | 0.028 | 0.026 | 0.026 |
| 4.88 | 0.020 | 0.022 | 0.023 | 0.025 | 0.023 | 0.023 |
| 5.12 | 0.017 | 0.021 | 0.023 | 0.023 | 0.023 | 0.022 |
| 5.38 | 0.018 | 0.022 | 0.025 | 0.022 | 0.024 | 0.022 |
| 5.62 | 0.022 | 0.024 | 0.025 | 0.024 | 0.024 | 0.021 |
| 5.88 | 0.029 | 0.025 | 0.023 | 0.024 | 0.023 | 0.022 |
| 6.12 | 0.025 | 0.025 | 0.022 | 0.022 | 0.022 | 0.022 |
| 6.38 | 0.026 | 0.025 | 0.022 | 0.022 | 0.024 | 0.022 |
| 6.62 | 0.025 | 0.027 | 0.024 | 0.024 | 0.026 | 0.022 |
| 6.88 | 0.026 | 0.029 | 0.026 | 0.026 | 0.027 | 0.025 |
| 7.12 | 0.028 | 0.030 | 0.028 | 0.028 | 0.027 | 0.027 |
| 7.38 | 0.031 | 0.031 | 0.029 | 0.029 | 0.028 | 0.028 |
| 7.62 | 0.034 | 0.030 | 0.029 | 0.029 | 0.028 | 0.027 |
| 7.88 | 0.031 | 0.027 | 0.026 | 0.029 | 0.026 | 0.026 |
| 8.12 | 0.024 | 0.023 | 0.023 | 0.025 | 0.023 | 0.024 |
| 8.38 | 0.015 | 0.018 | 0.019 | 0.020 | 0.019 | 0.021 |
| 8.62 | 0.013 | 0.013 | 0.014 | 0.015 | 0.015 | 0.017 |
| 8.88 | 0.008 | 0.009 | 0.010 | 0.011 | 0.012 | 0.013 |
| 9.12 | 0.002 | 0.006 | 0.007 | 0.008 | 0.008 | 0.010 |
| 9.38 | 0.002 | 0.006 | 0.005 | 0.007 | 0.007 | 0.009 |
| 9.62 | 0.003 | 0.011 | 0.009 | 0.011 | 0.009 | 0.012 |
| 9.88 | 0.015 | 0.018 | 0.015 | 0.017 | 0.012 | 0.015 |
| 10.12 | 0.013 | 0.012 | 0.011 | 0.011 | 0.008 | 0.010 |
| 10.38 | 0.001 | 0.003 | 0.003 | 0.004 | 0.003 | 0.004 |
| 10.62 | 0.000 | 0.001 | 0.001 | 0.002 | 0.002 | 0.002 |
| 10.88 | 0.000 | 0.001 | 0.001 | 0.001 | 0.001 | 0.001 |
| 11.12 | 0.000 | 0.001 | 0.001 | 0.001 | 0.001 | 0.001 |
| 11.38 | 0.000 | 0.000 | 0.001 | 0.001 | 0.001 | 0.001 |

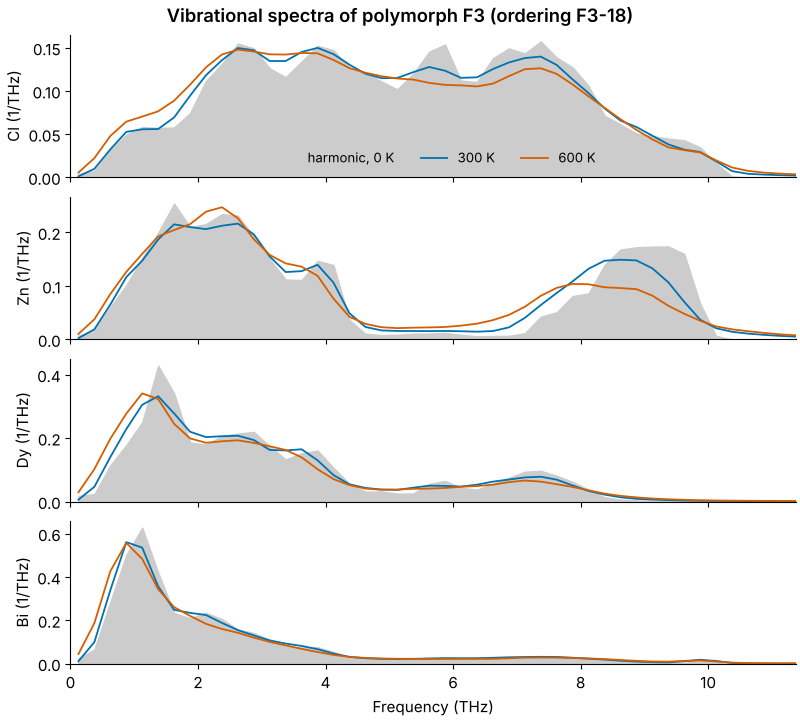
Each element's vibrational spectrum in polymorph F3 (ordering F3-18), from its velocities at 300 and 600 K, over the harmonic spectrum of the same box at 0 K (grey). Each curve has an area of 1.

Each element's mean frequency is the first moment of its spectrum before smoothing, from 0.2 THz to a quarter above the highest harmonic mode. Broad tails count in it, so it can rise while the peaks fall. The table has it in THz, with the error from the scatter between parts of the run, and its change from the harmonic one.

| Element | Harmonic | 300 K | 375 K | 450 K | 525 K | 600 K |
| --- | --- | --- | --- | --- | --- | --- |
| Cl | 5.16 | 5.10 ± 0.04 (−1.2%) | 5.02 ± 0.02 (−2.7%) | 5.01 ± 0.04 (−2.9%) | 4.97 ± 0.04 (−3.7%) | 4.94 ± 0.05 (−4.3%) |
| Zn | 4.59 | 4.59 ± 0.09 (−0.0%) | 4.44 ± 0.04 (−3.3%) | 4.48 ± 0.06 (−2.5%) | 4.37 ± 0.09 (−4.8%) | 4.27 ± 0.10 (−7.0%) |
| Dy | 3.15 | 3.15 ± 0.03 (−0.0%) | 3.00 ± 0.03 (−4.7%) | 3.06 ± 0.02 (−2.8%) | 3.00 ± 0.07 (−4.8%) | 3.00 ± 0.06 (−4.6%) |
| Bi | 2.29 | 2.34 ± 0.04 (+2.1%) | 2.26 ± 0.02 (−1.4%) | 2.34 ± 0.01 (+2.2%) | 2.26 ± 0.03 (−1.5%) | 2.25 ± 0.05 (−2.0%) |

### Ordering F3-1

#### The box

Relaxed again in the learned potential, the cell has 45 atoms, with a = 6.261, b = 11.228 and c = 17.899 Å, α = 74.9°, β = 84.4° and γ = 77.5°. Its volume is 26.330 Å³ per atom, 0.3% more than in r²SCAN+rVV10. This is the smallest cell with its shortest edges, and all directions below refer to it.

| Atom | Element | x | y | z |
| --- | --- | --- | --- | --- |
| 1 | Cl | 0.1696 | 0.3407 | 0.2185 |
| 2 | Cl | 0.9428 | 0.8663 | 0.6909 |
| 3 | Cl | 0.4149 | 0.1252 | 0.3916 |
| 4 | Cl | 0.6083 | 0.7164 | 0.9533 |
| 5 | Cl | 0.3688 | 0.9240 | 0.7959 |
| 6 | Cl | 0.6569 | 0.4598 | 0.1118 |
| 7 | Cl | 0.8529 | 0.9897 | 0.8616 |
| 8 | Cl | 0.3995 | 0.9637 | 0.6084 |
| 9 | Cl | 0.9204 | 0.1355 | 0.5294 |
| 10 | Cl | 0.6072 | 0.4102 | 0.3096 |
| 11 | Cl | 0.1305 | 0.5949 | 0.0469 |
| 12 | Cl | 0.7004 | 0.7600 | 0.3946 |
| 13 | Cl | 0.2623 | 0.5436 | 0.7009 |
| 14 | Cl | 0.5289 | 0.9945 | 0.2098 |
| 15 | Cl | 0.9481 | 0.3798 | 0.9523 |
| 16 | Cl | 0.7059 | 0.5911 | 0.7962 |
| 17 | Cl | 0.9929 | 0.1445 | 0.1058 |
| 18 | Cl | 0.1663 | 0.6675 | 0.8619 |
| 19 | Cl | 0.6810 | 0.6778 | 0.6079 |
| 20 | Cl | 0.1618 | 0.7326 | 0.4998 |
| 21 | Cl | 0.9688 | 0.0350 | 0.3061 |
| 22 | Cl | 0.4991 | 0.2381 | 0.0371 |
| 23 | Cl | 0.8551 | 0.6671 | 0.2117 |
| 24 | Cl | 0.6086 | 0.1977 | 0.6914 |
| 25 | Cl | 0.0838 | 0.4545 | 0.4019 |
| 26 | Cl | 0.2733 | 0.0488 | 0.9510 |
| 27 | Cl | 0.0308 | 0.2568 | 0.7992 |
| 28 | Cl | 0.3323 | 0.8038 | 0.1042 |
| 29 | Cl | 0.5103 | 0.3122 | 0.8564 |
| 30 | Cl | 0.0721 | 0.3496 | 0.6106 |
| 31 | Cl | 0.5507 | 0.4497 | 0.5142 |
| 32 | Cl | 0.2805 | 0.7236 | 0.2995 |
| 33 | Cl | 0.8279 | 0.9207 | 0.0413 |
| 34 | Zn | 0.9027 | 0.3480 | 0.5036 |
| 35 | Zn | 0.0569 | 0.6607 | 0.4037 |
| 36 | Zn | 0.5272 | 0.6609 | 0.5027 |
| 37 | Dy | 0.1832 | 0.8306 | 0.9478 |
| 38 | Dy | 0.3708 | 0.7475 | 0.7207 |
| 39 | Dy | 0.8496 | 0.1544 | 0.9497 |
| 40 | Bi | 0.0492 | 0.0820 | 0.6736 |
| 41 | Bi | 0.5603 | 0.2221 | 0.2652 |
| 42 | Bi | 0.5426 | 0.4806 | 0.9762 |
| 43 | Bi | 0.9408 | 0.9367 | 0.1933 |
| 44 | Bi | 0.6905 | 0.4011 | 0.7240 |
| 45 | Bi | 0.2578 | 0.5855 | 0.1892 |

It was repeated 3×2×1 times, which gives 270 atoms and a box 17.3 Å wide at its narrowest. The time step was 3 fs, set by the lightest atom.

#### Heating until it flows

Three independent runs began at 100 K and were heated at 20 K/ps at zero pressure, with the cell free to change size and shape. The first run's table has every element. Each row is a mean over 2 ps. An element's order is the projection of its 20 strongest Bragg amplitudes on those of the crystal at rest, Re Σ F(hkl) F₀(hkl)* / Σ |F₀(hkl)|². Vibration lowers it gently, and melting takes it to 0. Its move is the mean squared shift, in Å², of its atoms' mean positions since two rows before. The order counts as lost from where its mean over the atoms stays under 0.25, which sliding layers or turning groups can bring about too. The box flows from where every element's move stays over 1.5 Å².

| T (K) | Enthalpy (meV/atom) | V (Å³/atom) | Cl order | Zn order | Dy order | Bi order | Mean order | Cl move | Zn move | Dy move | Bi move |
| --- | --- | --- | --- | --- | --- | --- | --- | --- | --- | --- | --- |
| 120 | 0.0 | 26.693 | 0.95 | 0.98 | 0.99 | 0.98 | 0.96 | 0.00 | 0.00 | 0.00 | 0.00 |
| 160 | 9.0 | 26.656 | 0.95 | 0.98 | 0.99 | 0.97 | 0.96 | 0.00 | 0.00 | 0.00 | 0.00 |
| 199 | 19.1 | 26.709 | 0.93 | 0.97 | 0.99 | 0.97 | 0.94 | 0.00 | 0.00 | 0.00 | 0.00 |
| 239 | 28.0 | 26.785 | 0.92 | 0.97 | 0.99 | 0.97 | 0.93 | 0.00 | 0.00 | 0.00 | 0.00 |
| 279 | 38.1 | 26.837 | 0.90 | 0.97 | 0.98 | 0.96 | 0.91 | 0.00 | 0.00 | 0.00 | 0.00 |
| 319 | 52.1 | 26.883 | 0.88 | 0.95 | 0.97 | 0.95 | 0.90 | 0.00 | 0.00 | 0.00 | 0.00 |
| 358 | 61.2 | 27.096 | 0.86 | 0.95 | 0.97 | 0.95 | 0.89 | 0.00 | 0.00 | 0.00 | 0.01 |
| 398 | 70.8 | 27.438 | 0.84 | 0.95 | 0.96 | 0.93 | 0.87 | 0.01 | 0.01 | 0.01 | 0.01 |
| 438 | 86.2 | 27.580 | 0.81 | 0.93 | 0.96 | 0.93 | 0.85 | 0.01 | 0.01 | 0.00 | 0.01 |
| 478 | 94.8 | 27.234 | 0.85 | 0.92 | 0.96 | 0.93 | 0.87 | 0.01 | 0.05 | 0.00 | 0.02 |
| 518 | 102.6 | 27.411 | 0.82 | 0.94 | 0.96 | 0.92 | 0.85 | 0.02 | 0.01 | 0.01 | 0.02 |
| 557 | 111.6 | 27.639 | 0.79 | 0.93 | 0.95 | 0.90 | 0.83 | 0.01 | 0.06 | 0.01 | 0.02 |
| 597 | 130.3 | 27.746 | 0.76 | 0.88 | 0.93 | 0.89 | 0.79 | 0.02 | 0.09 | 0.01 | 0.02 |
| 637 | 137.5 | 27.692 | 0.75 | 0.90 | 0.93 | 0.87 | 0.79 | 0.02 | 0.02 | 0.01 | 0.02 |
| 677 | 151.0 | 27.521 | 0.73 | 0.80 | 0.91 | 0.83 | 0.76 | 0.05 | 0.18 | 0.03 | 0.07 |
| 716 | 173.0 | 28.342 | 0.65 | 0.82 | 0.91 | 0.81 | 0.70 | 0.05 | 0.14 | 0.02 | 0.08 |
| 756 | 183.4 | 28.555 | 0.69 | 0.85 | 0.92 | 0.84 | 0.74 | 0.09 | 0.43 | 0.05 | 0.15 |
| 796 | 191.9 | 28.820 | 0.65 | 0.80 | 0.91 | 0.86 | 0.71 | 0.07 | 0.18 | 0.02 | 0.10 |
| 836 | 197.6 | 29.416 | 0.59 | 0.77 | 0.88 | 0.80 | 0.65 | 0.11 | 0.12 | 0.10 | 0.10 |
| 876 | 222.9 | 29.963 | 0.51 | 0.74 | 0.85 | 0.71 | 0.58 | 0.16 | 0.36 | 0.08 | 0.20 |
| 915 | 240.4 | 30.565 | 0.40 | 0.56 | 0.77 | 0.60 | 0.46 | 0.63 | 1.10 | 0.30 | 0.75 |
| 955 | 260.1 | 31.261 | 0.30 | 0.63 | 0.61 | 0.50 | 0.37 | 0.81 | 0.50 | 0.71 | 0.74 |
| 995 | 277.1 | 31.787 | 0.14 | 0.57 | 0.44 | 0.28 | 0.20 | 2.30 | 1.19 | 1.43 | 2.27 |
| 1035 | 288.9 | 32.386 | 0.08 | 0.43 | 0.31 | 0.23 | 0.14 | 4.08 | 2.16 | 2.86 | 3.70 |
| 1074 | 311.8 | 33.440 | 0.03 | 0.21 | 0.18 | 0.11 | 0.06 | 4.79 | 3.48 | 2.88 | 3.41 |
| 1114 | 336.9 | 34.737 | 0.02 | 0.07 | 0.14 | 0.05 | 0.03 | 6.68 | 6.36 | 3.50 | 3.40 |
| 1154 | 352.6 | 35.285 | 0.01 | 0.09 | 0.10 | 0.07 | 0.03 | 8.58 | 5.75 | 4.77 | 6.25 |
| 1194 | 366.9 | 35.633 | 0.01 | 0.17 | 0.13 | 0.09 | 0.04 | 10.18 | 6.83 | 5.81 | 9.31 |
| 1234 | 380.4 | 35.283 | 0.00 | 0.09 | 0.06 | 0.04 | 0.01 | 12.29 | 7.72 | 3.83 | 10.79 |

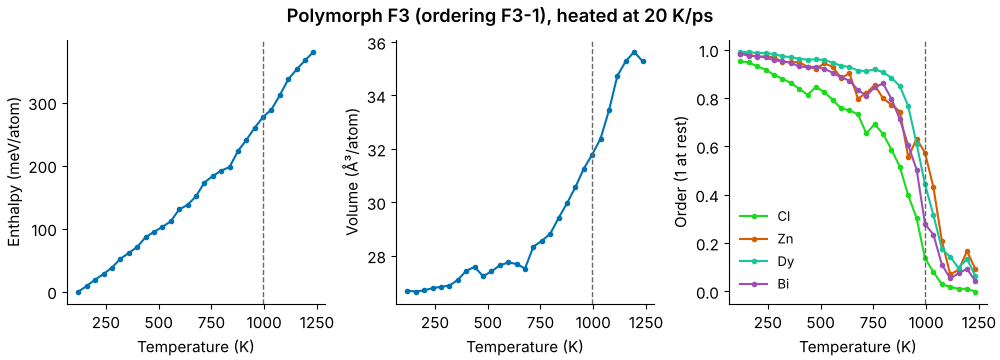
The enthalpy (from the first point), volume and each element's order as polymorph F3 (ordering F3-1) is heated at 20 K/ps in the learned potential. The dashed line, at 995 K, is where the order's mean over the atoms falls under 0.25 for good.

Heated at 20 K/ps, the crystal lost its order at about 995 K, and all its atoms flowed from about 1035 K. A perfect crystal with no surface superheats at this rate, so it would melt below where it flowed.

Another run, with the order's mean over the atoms, and the least move among the elements:

| T (K) | Enthalpy (meV/atom) | V (Å³/atom) | Mean order | Move |
| --- | --- | --- | --- | --- |
| 120 | 0.0 | 26.537 | 0.97 | 0.00 |
| 160 | 11.0 | 26.593 | 0.95 | 0.00 |
| 199 | 21.3 | 26.540 | 0.95 | 0.00 |
| 239 | 30.0 | 26.887 | 0.93 | 0.00 |
| 279 | 40.7 | 26.908 | 0.92 | 0.00 |
| 319 | 54.4 | 27.078 | 0.90 | 0.00 |
| 358 | 61.4 | 27.023 | 0.90 | 0.00 |
| 398 | 72.9 | 27.327 | 0.89 | 0.00 |
| 438 | 87.6 | 27.513 | 0.88 | 0.00 |
| 478 | 97.3 | 27.421 | 0.87 | 0.01 |
| 518 | 113.2 | 27.831 | 0.83 | 0.01 |
| 557 | 116.3 | 27.781 | 0.83 | 0.01 |
| 597 | 133.8 | 28.148 | 0.80 | 0.02 |
| 637 | 147.1 | 28.802 | 0.74 | 0.02 |
| 677 | 151.8 | 28.556 | 0.75 | 0.04 |
| 716 | 170.3 | 28.624 | 0.72 | 0.03 |
| 756 | 189.3 | 29.167 | 0.69 | 0.03 |
| 796 | 204.8 | 29.483 | 0.64 | 0.06 |
| 836 | 218.1 | 30.130 | 0.57 | 0.20 |
| 876 | 237.0 | 30.714 | 0.42 | 0.55 |
| 915 | 256.5 | 31.007 | 0.32 | 0.80 |
| 955 | 277.1 | 31.540 | 0.19 | 0.81 |
| 995 | 288.0 | 32.392 | 0.07 | 1.50 |
| 1035 | 302.9 | 33.424 | 0.02 | 2.90 |
| 1074 | 342.5 | 34.704 | 0.01 | 2.51 |
| 1114 | 337.4 | 35.453 | 0.00 | 5.71 |
| 1154 | 353.7 | 36.496 | -0.01 | 6.39 |
| 1194 | 384.0 | 37.363 | 0.01 | 6.44 |

Another run, with the order's mean over the atoms, and the least move among the elements:

| T (K) | Enthalpy (meV/atom) | V (Å³/atom) | Mean order | Move |
| --- | --- | --- | --- | --- |
| 120 | 0.0 | 26.537 | 0.97 | 0.00 |
| 160 | 8.8 | 26.681 | 0.95 | 0.00 |
| 199 | 19.3 | 26.812 | 0.94 | 0.00 |
| 239 | 32.0 | 26.775 | 0.93 | 0.00 |
| 279 | 43.8 | 27.032 | 0.91 | 0.00 |
| 319 | 56.5 | 27.204 | 0.89 | 0.00 |
| 358 | 63.1 | 27.191 | 0.88 | 0.00 |
| 398 | 75.9 | 27.328 | 0.86 | 0.01 |
| 438 | 90.0 | 27.503 | 0.84 | 0.01 |
| 478 | 98.7 | 27.465 | 0.85 | 0.00 |
| 518 | 106.4 | 27.769 | 0.83 | 0.01 |
| 557 | 119.9 | 27.723 | 0.82 | 0.01 |
| 597 | 128.3 | 27.827 | 0.81 | 0.01 |
| 637 | 143.9 | 28.114 | 0.77 | 0.03 |
| 677 | 154.6 | 28.212 | 0.75 | 0.02 |
| 716 | 163.5 | 28.741 | 0.73 | 0.03 |
| 756 | 177.2 | 28.540 | 0.74 | 0.03 |
| 796 | 190.5 | 28.915 | 0.69 | 0.04 |
| 836 | 204.2 | 28.746 | 0.65 | 0.04 |
| 876 | 221.3 | 29.204 | 0.57 | 0.08 |
| 915 | 237.6 | 29.483 | 0.49 | 0.11 |
| 955 | 261.9 | 30.575 | 0.32 | 0.42 |
| 995 | 288.1 | 32.182 | 0.18 | 0.82 |
| 1035 | 301.8 | 33.219 | 0.05 | 3.35 |
| 1074 | 323.0 | 34.754 | 0.06 | 2.61 |
| 1114 | 338.4 | 36.047 | 0.03 | 5.09 |
| 1154 | 358.4 | 37.072 | 0.00 | 4.78 |
| 1194 | 367.3 | 37.400 | 0.00 | 5.94 |
| 1234 | 401.0 | 37.392 | -0.01 | 4.05 |
| 1273 | 402.9 | 37.471 | 0.00 | 6.92 |

Read in the same way, the runs give:

| Run | Order lost (K) | Flows (K) |
| --- | --- | --- |
| 1 | 995 | 1035 |
| 2 | 955 | 995 |
| 3 | 995 | 1035 |

Over 3 independent heating runs the order was lost at 982 ± 20 K. That error is the runs' scatter, and leaves out the potential's own. It is the standard error of the mean, or half the step between rows if that is larger.

#### The crystal beside its own melt

A second copy of the box was melted, and cooled to 760 K. That melt and the crystal were each followed there for 8 ps at zero pressure. The enthalpy is from the crystal at rest. Errors are from five blocks, and are doubled, since blocks so short are correlated.

|  | Enthalpy (meV/atom) | V (Å³/atom) |
| --- | --- | --- |
| Crystal | 213.2 ± 10.2 | 28.938 ± 0.612 |
| Melt | 264.3 ± 4.3 | 34.219 ± 0.285 |

So the heat of melting at that temperature is 264.3 − 213.2 = 51 ± 11 meV per atom, and the volume changes by 34.219/28.938 − 1 = 18%. A melt that is thick at that temperature may not have had time to settle, which those errors leave out.

A surface takes away the barrier to melting, so such a melt was stacked on a slab of the crystal 37.7 Å thick, cut across the a axis where that leaves the least dipole. That gave 810 atoms, 61.7 Å long, with two interfaces of 409 Å². Copies settled for 4 ps at each temperature and then ran for 40 ps at zero pressure. Melting takes up heat and freezing gives it out, so the enthalpy shows which side grows. The table has it in meV per atom, from the mean of each run's first three values.

| Time (ps) | 600 K | 680 K | 750 K | 830 K | 900 K | 980 K |
| --- | --- | --- | --- | --- | --- | --- |
| 1 | 2.2 | -1.1 | 1.2 | -0.2 | -0.8 | -5.8 |
| 3 | -1.5 | -1.4 | 0.4 | 0.4 | -2.6 | 3.5 |
| 5 | -0.7 | 2.4 | -1.6 | -0.2 | 3.4 | 2.3 |
| 7 | -1.0 | -0.4 | 7.1 | 0.3 | 10.8 | 7.5 |
| 9 | -8.1 | 1.2 | 3.3 | 13.0 | 11.8 | 17.6 |
| 11 | -6.7 | 2.4 | 7.8 | 8.6 | 13.8 | 19.3 |
| 13 | -6.9 | 2.1 | 6.3 | 11.9 | 13.0 | 19.4 |
| 15 | -3.9 | 3.6 | 9.4 | 12.9 | 19.6 | 16.2 |
| 17 | -6.3 | 2.0 | 9.6 | 11.7 | 18.7 | 12.8 |
| 19 | -4.9 | 4.3 | 8.4 | 15.0 | 21.4 | 13.5 |
| 21 | 1.5 | 2.3 | 7.5 | 12.5 | 22.5 | 9.8 |
| 23 | -6.8 | 1.4 | 13.4 | 13.4 | 22.3 | 13.2 |
| 25 | -7.0 | 5.3 | 6.2 | 18.0 | 22.5 | 22.1 |
| 27 | -6.0 | 6.2 | 7.9 | 15.1 | 24.9 | 17.3 |
| 29 | -7.8 | 1.1 | 14.5 | 21.6 | 16.5 | 18.1 |
| 31 | -11.5 | 1.9 | 10.5 | 16.3 | 15.9 | 22.2 |
| 33 | -7.9 | 1.3 | 10.7 | 18.7 | 18.2 | 18.0 |
| 35 | -6.7 | 4.9 | 10.3 | 17.2 | 18.2 | 15.9 |
| 37 | -8.8 | 9.3 | 14.3 | 23.2 | 17.8 | 15.0 |
| 39 | -8.4 | 11.4 | 17.3 | 19.6 | 19.1 | 8.4 |

The mean of the last three values, over the heat of melting of 51 meV per atom, is the run's rise, which is about the share of the box that melted between those times. It misses what melted sooner, so it can be small in a hot run whose slab has gone. Its error is from the scatter between successive values, taken 1.6 times since they are correlated. The table also gives the share of each element's atoms in the slab that ended within 1.5 Å of where they began, and the share of the melt's atoms within 0.7 Å of the crystal's lattice, carried on beyond its faces, at the start and at the end. A run melts if its rise is over 6% and over twice its error. If instead no element kept 30% of its places, its slab counts as gone, by melting while it settled, provided that a colder run melted. Otherwise it has only left its places, as sliding would do too. It grows if half the melt ends on the lattice, or if the enthalpy fell by 6% and the share on the lattice rose by 10 points, since a cold melt also gives out heat by relaxing.

| T (K) | Rise (%) | Cl kept (%) | Zn kept (%) | Dy kept (%) | Bi kept (%) | Melt on the lattice (%) | Verdict |
| --- | --- | --- | --- | --- | --- | --- | --- |
| 600 | -16 ± 6 | 79 | 78 | 89 | 85 | 3 to 4 | steady |
| 680 | 17 ± 4 | 64 | 50 | 75 | 64 | 3 to 3 | melts |
| 750 | 27 ± 7 | 8 | 6 | 31 | 22 | 4 to 2 | melts |
| 830 | 39 ± 8 | 3 | 3 | 8 | 4 | 2 to 3 | melts |
| 900 | 36 ± 6 | 2 | 0 | 6 | 4 | 1 to 3 | melts |
| 980 | 26 ± 9 | 1 | 0 | 3 | 0 | 2 to 3 | melts |

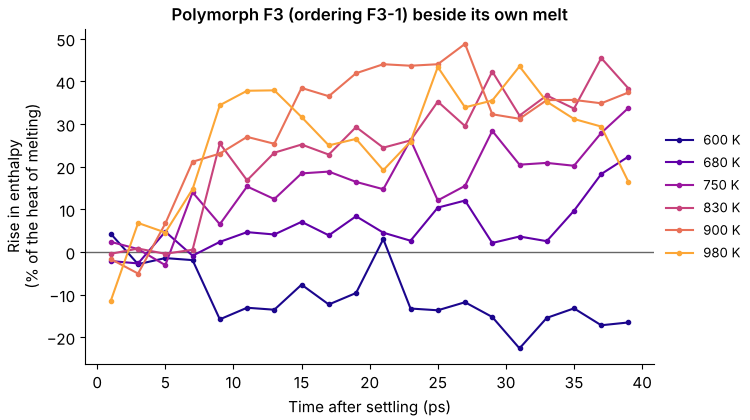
The enthalpy of a box of polymorph F3 (ordering F3-1) and its melt against time, at 6 temperatures, from each run's start and as a share of the heat of melting. A rising line is melting, and a falling one is growth or a relaxing melt. A level line is a slab that neither melts nor grows, or one that has already gone.

Beside its own melt it melted from 680 K, and at 600 K did not clearly melt in 40 ps. It was never seen to grow, so the melting point may be well below 680 K, and below runs in which the slab stood. A complex crystal grows far more slowly than it melts, and a slab this thin can melt a little below the bulk. This is melting to a liquid of the same composition, and a real sample may first split into other compounds, which takes longer than any of these runs.

#### Runs at fixed temperatures

Independent runs began from the crystal at rest. Each settled for 10 ps and was measured for 20 ps at zero pressure, and then ran for 20 ps in its mean cell with a weak thermostat, so that the vibrations are undisturbed. The temperatures were chosen from the runs above. The enthalpy is measured from the crystal at rest, and errors are from five blocks.

| T set (K) | T found (K) | Enthalpy (meV/atom) | V (Å³/atom) | a (Å) | b (Å) | c (Å) | α (°) | β (°) | γ (°) |
| --- | --- | --- | --- | --- | --- | --- | --- | --- | --- |
| 300 | 302 | 79.5 ± 0.7 | 27.048 ± 0.034 | 6.295 ± 0.012 | 11.351 ± 0.010 | 18.127 ± 0.040 | 74.70 ± 0.27 | 84.57 ± 0.25 | 77.19 ± 0.07 |
| 375 | 369 | 98.3 ± 1.1 | 27.345 ± 0.059 | 6.319 ± 0.022 | 11.352 ± 0.022 | 18.246 ± 0.033 | 74.71 ± 0.25 | 84.91 ± 0.28 | 77.24 ± 0.13 |
| 450 | 447 | 119.9 ± 0.4 | 27.653 ± 0.054 | 6.370 ± 0.013 | 11.402 ± 0.023 | 18.253 ± 0.065 | 74.66 ± 0.25 | 84.35 ± 0.26 | 77.03 ± 0.28 |
| 550 | 542 | 147.0 ± 0.8 | 28.049 ± 0.083 | 6.388 ± 0.010 | 11.449 ± 0.024 | 18.443 ± 0.028 | 74.33 ± 0.16 | 83.53 ± 0.24 | 76.77 ± 0.19 |
| 625 | 624 | 172.3 ± 2.9 | 28.479 ± 0.097 | 6.429 ± 0.020 | 11.436 ± 0.030 | 18.530 ± 0.071 | 75.50 ± 0.43 | 84.09 ± 0.26 | 76.68 ± 0.23 |

A run that is still changing shows a drift. These are successive tenths of each measured stretch, as the enthalpy in meV per atom and V in Å³ per atom.

| Tenth | 300 K | 375 K | 450 K | 550 K | 625 K |
| --- | --- | --- | --- | --- | --- |
| 1 | 79.4, 26.807 | 99.0, 27.059 | 120.6, 27.659 | 145.8, 28.025 | 164.0, 28.807 |
| 2 | 80.4, 27.061 | 97.5, 27.215 | 119.7, 27.520 | 144.5, 27.861 | 166.5, 28.488 |
| 3 | 79.0, 27.017 | 91.2, 27.446 | 120.7, 27.400 | 146.4, 27.950 | 172.9, 28.230 |
| 4 | 81.3, 27.106 | 97.1, 27.511 | 121.0, 27.613 | 143.4, 28.050 | 168.5, 28.016 |
| 5 | 80.1, 27.157 | 101.3, 27.313 | 121.5, 27.816 | 148.3, 27.860 | 165.4, 28.328 |
| 6 | 82.0, 27.022 | 100.4, 27.301 | 119.8, 27.855 | 148.4, 27.799 | 171.3, 28.621 |
| 7 | 79.4, 27.201 | 99.0, 27.410 | 117.0, 27.727 | 146.2, 28.172 | 177.0, 28.621 |
| 8 | 80.0, 27.067 | 100.2, 27.401 | 119.8, 27.613 | 151.9, 28.397 | 185.9, 28.688 |
| 9 | 78.1, 27.054 | 98.2, 27.372 | 124.2, 27.898 | 147.7, 28.244 | 180.8, 28.463 |
| 10 | 75.3, 26.987 | 98.7, 27.421 | 114.8, 27.432 | 147.1, 28.128 | 170.4, 28.526 |

Straight lines were put through the runs at 300, 375, 450, 550 and 625 K. They take the two coldest runs, and further ones for as long as the framework stands, no element diffuses and the relaxed frame stays within 3 meV per atom of the coldest's (below). A line's slope is Σ (T − T̄) y / Σ (T − T̄)², where T is the temperature found and Σ (T − T̄)² = 66983 K². With y = ln V, the volume's expansion is 10.539/66983 = 157 ± 10 × 10⁻⁶/K. The same for a, b and c gives 64 ± 10, 29 ± 8 and 67 ± 11 × 10⁻⁶/K. With y the enthalpy in meV, the heat capacity is 19210/66983 = 0.2868 meV/K per atom, or 3.33 ± 0.09 k. The errors are from the blocks' errors, or from the points' scatter about the line where that is larger. These are means over that range with classical nuclei, and a classical harmonic crystal has exactly 3 k.

#### Whether it survives

The last frame of each run was relaxed at 0 K, cell and all. A crystal that only vibrated returns to its starting energy, one that gathered defects ends above it, and an end below it is a lower structure or distortion that this box can hold. The framework counts as standing if the order's mean over the atoms is over 0.2 and some element's is over 0.3.

| T (K) | Cl order | Zn order | Dy order | Bi order | Mean order | Relaxed energy (meV/atom) | Relaxed V (Å³/atom) | Atoms off their sites |
| --- | --- | --- | --- | --- | --- | --- | --- | --- |
| 300 | 0.89 | 0.96 | 0.98 | 0.96 | 0.91 | 0.0 | 26.340 | 0 |
| 375 | 0.85 | 0.94 | 0.97 | 0.94 | 0.87 | 0.0 | 26.328 | 0 |
| 450 | 0.81 | 0.92 | 0.96 | 0.92 | 0.84 | 1.3 | 26.333 | 2 Cl, 1 Zn, 1 Bi |
| 550 | 0.77 | 0.91 | 0.95 | 0.90 | 0.81 | 0.0 | 26.340 | 0 |
| 625 | 0.73 | 0.90 | 0.94 | 0.89 | 0.77 | 0.0 | 26.340 | 0 |

The framework stood for 50 ps at 300, 375, 450, 550 and 625 K. Relaxed at 0 K, the last frame from 300, 375, 550 and 625 K returned to the starting structure. That from 450 K ended 1.3 meV per atom above the starting structure, with 4 atoms more than 0.7 Å from any starting site of their element. No element's own diffusion was resolved while the framework stood.

#### Thermal motion

The atoms' paths were followed over the last 40 ps of each run.

The mean squared displacement of Cl, in Å²:

| Time (ps) | 300 K | 375 K | 450 K | 550 K | 625 K |
| --- | --- | --- | --- | --- | --- |
| 0.05 | 0.043 | 0.054 | 0.064 | 0.077 | 0.089 |
| 0.10 | 0.093 | 0.118 | 0.143 | 0.176 | 0.205 |
| 0.15 | 0.123 | 0.157 | 0.192 | 0.239 | 0.284 |
| 0.26 | 0.150 | 0.191 | 0.237 | 0.303 | 0.369 |
| 0.46 | 0.174 | 0.228 | 0.287 | 0.371 | 0.461 |
| 0.77 | 0.162 | 0.218 | 0.293 | 0.392 | 0.503 |
| 1.33 | 0.130 | 0.168 | 0.228 | 0.312 | 0.419 |
| 2.29 | 0.151 | 0.194 | 0.261 | 0.343 | 0.437 |
| 3.98 | 0.143 | 0.186 | 0.252 | 0.341 | 0.439 |
| 6.02 | 0.151 | 0.195 | 0.262 | 0.332 | 0.431 |
| 8.01 | 0.142 | 0.185 | 0.248 | 0.333 | 0.444 |
| 10.00 | 0.144 | 0.194 | 0.241 | 0.344 | 0.443 |
| 11.98 | 0.142 | 0.192 | 0.241 | 0.330 | 0.419 |
| 13.97 | 0.142 | 0.182 | 0.251 | 0.359 | 0.450 |
| 16.01 | 0.145 | 0.199 | 0.242 | 0.339 | 0.437 |

The mean squared displacement of Zn, in Å²:

| Time (ps) | 300 K | 375 K | 450 K | 550 K | 625 K |
| --- | --- | --- | --- | --- | --- |
| 0.05 | 0.024 | 0.029 | 0.036 | 0.044 | 0.050 |
| 0.10 | 0.063 | 0.078 | 0.096 | 0.120 | 0.137 |
| 0.15 | 0.110 | 0.134 | 0.167 | 0.207 | 0.237 |
| 0.26 | 0.157 | 0.194 | 0.246 | 0.309 | 0.362 |
| 0.46 | 0.163 | 0.216 | 0.270 | 0.348 | 0.431 |
| 0.77 | 0.133 | 0.176 | 0.250 | 0.321 | 0.429 |
| 1.33 | 0.124 | 0.157 | 0.224 | 0.272 | 0.383 |
| 2.29 | 0.137 | 0.172 | 0.242 | 0.305 | 0.404 |
| 3.98 | 0.134 | 0.162 | 0.240 | 0.293 | 0.439 |
| 6.02 | 0.138 | 0.171 | 0.242 | 0.289 | 0.394 |
| 8.01 | 0.132 | 0.173 | 0.237 | 0.273 | 0.447 |
| 10.00 | 0.131 | 0.160 | 0.226 | 0.289 | 0.429 |
| 11.98 | 0.126 | 0.167 | 0.233 | 0.289 | 0.413 |
| 13.97 | 0.134 | 0.158 | 0.206 | 0.323 | 0.432 |
| 16.01 | 0.134 | 0.159 | 0.253 | 0.299 | 0.463 |

The mean squared displacement of Dy, in Å²:

| Time (ps) | 300 K | 375 K | 450 K | 550 K | 625 K |
| --- | --- | --- | --- | --- | --- |
| 0.05 | 0.011 | 0.014 | 0.016 | 0.020 | 0.023 |
| 0.10 | 0.033 | 0.042 | 0.051 | 0.062 | 0.072 |
| 0.15 | 0.057 | 0.072 | 0.088 | 0.109 | 0.127 |
| 0.26 | 0.096 | 0.119 | 0.149 | 0.188 | 0.226 |
| 0.46 | 0.117 | 0.151 | 0.195 | 0.256 | 0.329 |
| 0.77 | 0.083 | 0.116 | 0.163 | 0.223 | 0.304 |
| 1.33 | 0.077 | 0.099 | 0.136 | 0.191 | 0.261 |
| 2.29 | 0.091 | 0.116 | 0.158 | 0.210 | 0.276 |
| 3.98 | 0.081 | 0.103 | 0.150 | 0.210 | 0.277 |
| 6.02 | 0.086 | 0.115 | 0.157 | 0.203 | 0.267 |
| 8.01 | 0.089 | 0.100 | 0.147 | 0.205 | 0.277 |
| 10.00 | 0.085 | 0.112 | 0.135 | 0.210 | 0.274 |
| 11.98 | 0.081 | 0.113 | 0.136 | 0.209 | 0.246 |
| 13.97 | 0.087 | 0.112 | 0.155 | 0.204 | 0.243 |
| 16.01 | 0.085 | 0.116 | 0.142 | 0.189 | 0.280 |

The mean squared displacement of Bi, in Å²:

| Time (ps) | 300 K | 375 K | 450 K | 550 K | 625 K |
| --- | --- | --- | --- | --- | --- |
| 0.05 | 0.009 | 0.011 | 0.013 | 0.016 | 0.018 |
| 0.10 | 0.030 | 0.037 | 0.044 | 0.055 | 0.062 |
| 0.15 | 0.057 | 0.070 | 0.084 | 0.106 | 0.119 |
| 0.26 | 0.112 | 0.140 | 0.168 | 0.214 | 0.242 |
| 0.46 | 0.179 | 0.233 | 0.283 | 0.367 | 0.427 |
| 0.77 | 0.153 | 0.209 | 0.283 | 0.391 | 0.475 |
| 1.33 | 0.102 | 0.131 | 0.179 | 0.258 | 0.340 |
| 2.29 | 0.136 | 0.170 | 0.230 | 0.301 | 0.367 |
| 3.98 | 0.118 | 0.156 | 0.215 | 0.293 | 0.373 |
| 6.02 | 0.128 | 0.169 | 0.229 | 0.289 | 0.369 |
| 8.01 | 0.120 | 0.155 | 0.213 | 0.281 | 0.372 |
| 10.00 | 0.124 | 0.164 | 0.205 | 0.303 | 0.365 |
| 11.98 | 0.116 | 0.171 | 0.201 | 0.277 | 0.343 |
| 13.97 | 0.116 | 0.159 | 0.217 | 0.309 | 0.374 |
| 16.01 | 0.124 | 0.175 | 0.207 | 0.301 | 0.371 |

U is the variance of an atom's position along one direction, for the atoms that kept to one site, with their mean position over each picosecond within 1 Å of it, and B = 8π²U is the thermal factor that diffraction would measure. Their errors are from the scatter among copies of one site, and from how far the run was off its temperature, and are doubled, since the copies don't move independently. The counts and the furthest move compare an atom's mean position in the last picosecond with that in the first, so they leave out vibration and fast turning. D is a sixth of the slope of the mean squared displacement, between a tenth and four tenths of the run. It is resolved if it's over three times its error, from resampling the atoms, and ten atoms went beyond 2 Å, or if it's over twice its error and five went beyond 6 Å. The element then diffuses if two went beyond 6 Å, and otherwise D is an upper limit. Short of that, it changes place if any atom went beyond 2 Å, and strays if over a quarter of its atoms didn't keep to one site. Otherwise it vibrates, off its site if half its atoms ended over 0.5 Å from any.

| T (K) | Element | Atoms | Kept one site | Median from a site (Å) | U (Å²) | B (Å²) | Over 2 Å | Over 6 Å | Furthest (Å) | D (cm²/s) | Verdict |
| --- | --- | --- | --- | --- | --- | --- | --- | --- | --- | --- | --- |
| 300 | Cl | 198 | 198 | 0.07 | 0.0238 ± 0.0003 | 1.88 ± 0.03 | 0 | 0 | 0.3 | not resolved | vibrates |
| 300 | Zn | 18 | 18 | 0.06 | 0.0217 ± 0.0005 | 1.71 ± 0.04 | 0 | 0 | 0.2 | not resolved | vibrates |
| 300 | Dy | 18 | 18 | 0.06 | 0.0140 ± 0.0007 | 1.10 ± 0.05 | 0 | 0 | 0.1 | not resolved | vibrates |
| 300 | Bi | 36 | 36 | 0.07 | 0.0201 ± 0.0007 | 1.59 ± 0.06 | 0 | 0 | 0.2 | not resolved | vibrates |
| 375 | Cl | 198 | 198 | 0.08 | 0.0315 ± 0.0010 | 2.48 ± 0.08 | 0 | 0 | 0.3 | not resolved | vibrates |
| 375 | Zn | 18 | 18 | 0.09 | 0.0283 ± 0.0013 | 2.23 ± 0.10 | 0 | 0 | 0.2 | not resolved | vibrates |
| 375 | Dy | 18 | 18 | 0.06 | 0.0183 ± 0.0009 | 1.45 ± 0.07 | 0 | 0 | 0.2 | not resolved | vibrates |
| 375 | Bi | 36 | 36 | 0.08 | 0.0268 ± 0.0014 | 2.11 ± 0.11 | 0 | 0 | 0.2 | not resolved | vibrates |
| 450 | Cl | 198 | 196 | 0.12 | 0.0413 ± 0.0008 | 3.26 ± 0.06 | 0 | 0 | 1.0 | not resolved | vibrates |
| 450 | Zn | 18 | 16 | 0.13 | 0.0374 ± 0.0015 | 2.95 ± 0.12 | 0 | 0 | 1.6 | not resolved | vibrates |
| 450 | Dy | 18 | 18 | 0.12 | 0.0246 ± 0.0009 | 1.95 ± 0.07 | 0 | 0 | 0.2 | not resolved | vibrates |
| 450 | Bi | 36 | 36 | 0.14 | 0.0354 ± 0.0019 | 2.80 ± 0.15 | 0 | 0 | 1.0 | not resolved | vibrates |
| 550 | Cl | 198 | 196 | 0.12 | 0.0547 ± 0.0017 | 4.32 ± 0.14 | 0 | 0 | 0.5 | not resolved | vibrates |
| 550 | Zn | 18 | 18 | 0.07 | 0.0487 ± 0.0022 | 3.85 ± 0.18 | 0 | 0 | 0.4 | not resolved | vibrates |
| 550 | Dy | 18 | 18 | 0.08 | 0.0336 ± 0.0019 | 2.65 ± 0.15 | 0 | 0 | 0.2 | not resolved | vibrates |
| 550 | Bi | 36 | 35 | 0.12 | 0.0477 ± 0.0022 | 3.76 ± 0.18 | 0 | 0 | 0.5 | not resolved | vibrates |
| 625 | Cl | 198 | 188 | 0.14 | 0.0691 ± 0.0008 | 5.46 ± 0.06 | 0 | 0 | 1.0 | not resolved | vibrates |
| 625 | Zn | 18 | 15 | 0.13 | 0.0624 ± 0.0026 | 4.93 ± 0.20 | 0 | 0 | 1.5 | not resolved | vibrates |
| 625 | Dy | 18 | 18 | 0.11 | 0.0447 ± 0.0017 | 3.53 ± 0.13 | 0 | 0 | 0.4 | not resolved | vibrates |
| 625 | Bi | 36 | 34 | 0.18 | 0.0594 ± 0.0022 | 4.69 ± 0.17 | 0 | 0 | 0.6 | not resolved | vibrates |

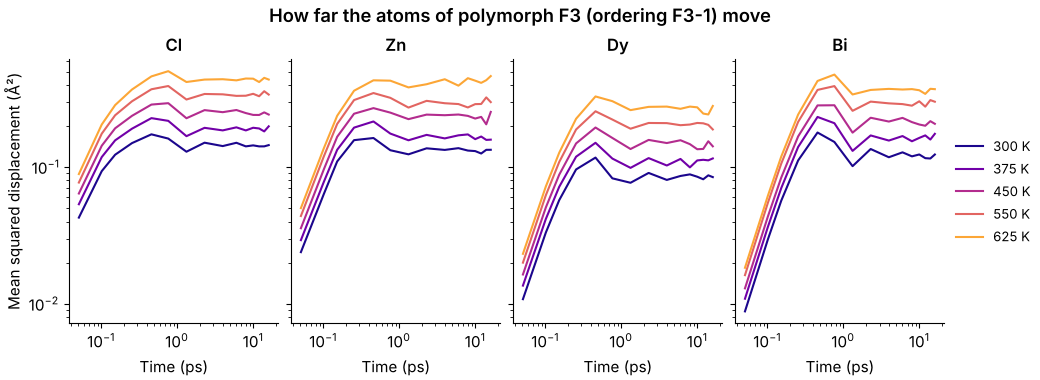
Each element's mean squared displacement against time in polymorph F3 (ordering F3-1), with no defects put in. A level line is bounded motion, such as vibration or a group's turning, and one that keeps rising is hopping, diffusion or the sliding of layers or chains.

#### Radial distributions

g(r) is the density of one element's atoms at a distance r from another's, over their mean density. It was gathered in the mean cell in steps of 0.05 Å, and is printed in steps of 0.1 Å from the first that isn't empty.

At 300 K:

| r (Å) | Cl–Cl | Cl–Zn | Cl–Dy | Cl–Bi | Zn–Zn | Zn–Dy | Zn–Bi | Dy–Dy | Dy–Bi | Bi–Bi |
| --- | --- | --- | --- | --- | --- | --- | --- | --- | --- | --- |
| 2.05 | 0 | 0.04 | 0 | 0 | 0 | 0 | 0 | 0 | 0 | 0 |
| 2.15 | 0 | 2.46 | 0 | 0 | 0 | 0 | 0 | 0 | 0 | 0 |
| 2.25 | 0 | 11.38 | 0 | 0 | 0 | 0 | 0 | 0 | 0 | 0 |
| 2.35 | 0 | 7.15 | 0 | 0.33 | 0 | 0 | 0 | 0 | 0 | 0 |
| 2.45 | 0 | 1.32 | 0.14 | 2.52 | 0 | 0 | 0 | 0 | 0 | 0 |
| 2.55 | 0 | 0.11 | 2.29 | 4.87 | 0 | 0 | 0 | 0 | 0 | 0 |
| 2.65 | 0 | 0.01 | 7.84 | 4.18 | 0 | 0 | 0 | 0 | 0 | 0 |
| 2.75 | 0 | 0 | 9.02 | 2.87 | 0 | 0 | 0 | 0 | 0 | 0 |
| 2.85 | 0 | 0 | 5.49 | 2.12 | 0 | 0 | 0 | 0 | 0 | 0 |
| 2.95 | 0.04 | 0 | 2.44 | 2.00 | 0 | 0 | 0 | 0 | 0 | 0 |
| 3.05 | 0.23 | 0 | 1.17 | 1.81 | 0 | 0 | 0 | 0 | 0 | 0 |
| 3.15 | 0.67 | 0.01 | 0.44 | 1.60 | 0 | 0 | 0 | 0 | 0 | 0 |
| 3.25 | 1.40 | 0.02 | 0.24 | 1.30 | 0.20 | 0 | 0 | 0 | 0 | 0 |
| 3.35 | 2.27 | 0.05 | 0.11 | 0.94 | 1.04 | 0 | 0 | 0 | 0 | 0 |
| 3.45 | 3.04 | 0.09 | 0.04 | 0.72 | 4.04 | 0 | 0.12 | 0 | 0 | 0 |
| 3.55 | 3.40 | 0.25 | 0.03 | 0.50 | 11.38 | 0 | 0.65 | 0.11 | 0.04 | 0 |
| 3.65 | 3.36 | 0.43 | 0.05 | 0.38 | 14.24 | 0 | 1.24 | 1.25 | 0.45 | 0.01 |
| 3.75 | 2.93 | 0.65 | 0.10 | 0.30 | 14.74 | 0 | 1.17 | 5.51 | 1.78 | 0.08 |
| 3.85 | 2.38 | 0.88 | 0.16 | 0.39 | 9.24 | 0 | 0.63 | 5.64 | 2.86 | 0.69 |
| 3.95 | 1.64 | 0.97 | 0.30 | 0.45 | 5.74 | 0.16 | 0.50 | 2.02 | 4.36 | 2.50 |
| 4.05 | 1.11 | 1.09 | 0.38 | 0.51 | 1.65 | 0.38 | 1.26 | 0.27 | 2.65 | 4.14 |
| 4.15 | 0.71 | 1.05 | 0.41 | 0.55 | 0.21 | 0.98 | 2.28 | 0.34 | 1.52 | 3.59 |
| 4.25 | 0.44 | 1.24 | 0.33 | 0.56 | 0.08 | 1.46 | 3.05 | 1.42 | 1.51 | 1.94 |
| 4.35 | 0.31 | 1.27 | 0.35 | 0.64 | 0 | 1.70 | 2.35 | 2.97 | 2.08 | 1.22 |
| 4.45 | 0.25 | 1.31 | 0.35 | 0.72 | 0 | 0.82 | 1.53 | 3.33 | 1.92 | 0.93 |
| 4.55 | 0.21 | 1.02 | 0.41 | 0.80 | 0 | 0.21 | 0.57 | 2.02 | 1.56 | 0.39 |
| 4.65 | 0.25 | 0.86 | 0.82 | 0.76 | 0 | 0.12 | 0.26 | 0.75 | 1.04 | 0.36 |
| 4.75 | 0.31 | 0.70 | 1.27 | 0.70 | 0 | 0 | 0.05 | 0.16 | 0.92 | 0.56 |
| 4.85 | 0.39 | 0.64 | 1.58 | 0.70 | 0 | 0.02 | 0.02 | 0 | 1.28 | 0.61 |
| 4.95 | 0.51 | 0.69 | 1.70 | 0.74 | 0 | 0 | 0.01 | 0 | 1.75 | 0.64 |
| 5.05 | 0.70 | 0.78 | 1.27 | 0.79 | 0 | 0 | 0.02 | 0 | 1.60 | 0.42 |
| 5.15 | 0.89 | 0.96 | 0.83 | 0.83 | 0.03 | 0 | 0.05 | 0 | 1.33 | 0.32 |
| 5.25 | 1.13 | 1.20 | 0.57 | 0.83 | 0.05 | 0 | 0.07 | 0 | 0.80 | 0.52 |
| 5.35 | 1.20 | 1.51 | 0.54 | 0.83 | 0.26 | 0 | 0.15 | 0 | 0.54 | 0.45 |
| 5.45 | 1.13 | 1.77 | 0.63 | 0.95 | 0.47 | 0 | 0.27 | 0 | 0.28 | 0.28 |
| 5.55 | 0.92 | 1.84 | 0.83 | 1.16 | 0.69 | 0 | 0.41 | 0 | 0.12 | 0.19 |
| 5.65 | 0.76 | 1.76 | 1.07 | 1.36 | 1.69 | 0 | 0.38 | 0.02 | 0.10 | 0.23 |
| 5.75 | 0.65 | 1.57 | 1.22 | 1.56 | 2.41 | 0 | 0.55 | 0.15 | 0.10 | 0.30 |
| 5.85 | 0.68 | 1.07 | 1.65 | 1.81 | 2.70 | 0 | 0.62 | 0.53 | 0.37 | 0.51 |
| 5.95 | 0.82 | 0.84 | 2.12 | 1.79 | 2.63 | 0 | 1.02 | 1.15 | 0.54 | 0.72 |

At 375 K:

| r (Å) | Cl–Cl | Cl–Zn | Cl–Dy | Cl–Bi | Zn–Zn | Zn–Dy | Zn–Bi | Dy–Dy | Dy–Bi | Bi–Bi |
| --- | --- | --- | --- | --- | --- | --- | --- | --- | --- | --- |
| 2.05 | 0 | 0.05 | 0 | 0 | 0 | 0 | 0 | 0 | 0 | 0 |
| 2.15 | 0 | 2.92 | 0 | 0 | 0 | 0 | 0 | 0 | 0 | 0 |
| 2.25 | 0 | 10.57 | 0 | 0 | 0 | 0 | 0 | 0 | 0 | 0 |
| 2.35 | 0 | 7.28 | 0 | 0.32 | 0 | 0 | 0 | 0 | 0 | 0 |
| 2.45 | 0 | 1.59 | 0.27 | 2.78 | 0 | 0 | 0 | 0 | 0 | 0 |
| 2.55 | 0 | 0.26 | 2.82 | 4.79 | 0 | 0 | 0 | 0 | 0 | 0 |
| 2.65 | 0 | 0.01 | 7.56 | 4.09 | 0 | 0 | 0 | 0 | 0 | 0 |
| 2.75 | 0 | 0 | 8.39 | 2.79 | 0 | 0 | 0 | 0 | 0 | 0 |
| 2.85 | 0.01 | 0 | 5.20 | 2.26 | 0 | 0 | 0 | 0 | 0 | 0 |
| 2.95 | 0.06 | 0 | 2.60 | 1.93 | 0 | 0 | 0 | 0 | 0 | 0 |
| 3.05 | 0.27 | 0 | 1.32 | 1.74 | 0 | 0 | 0 | 0 | 0 | 0 |
| 3.15 | 0.72 | 0.01 | 0.66 | 1.57 | 0 | 0 | 0 | 0 | 0 | 0 |
| 3.25 | 1.39 | 0.02 | 0.29 | 1.28 | 0.14 | 0 | 0 | 0 | 0 | 0 |
| 3.35 | 2.28 | 0.06 | 0.19 | 0.92 | 1.11 | 0 | 0.03 | 0 | 0 | 0 |
| 3.45 | 2.97 | 0.14 | 0.07 | 0.73 | 3.66 | 0 | 0.09 | 0 | 0 | 0 |
| 3.55 | 3.27 | 0.26 | 0.07 | 0.58 | 9.54 | 0 | 0.66 | 0 | 0.07 | 0 |
| 3.65 | 3.16 | 0.48 | 0.07 | 0.40 | 14.23 | 0 | 1.15 | 1.87 | 0.41 | 0.01 |
| 3.75 | 2.83 | 0.61 | 0.13 | 0.37 | 16.06 | 0 | 1.16 | 4.84 | 1.50 | 0.18 |
| 3.85 | 2.30 | 0.78 | 0.17 | 0.36 | 10.36 | 0.02 | 0.80 | 5.65 | 3.17 | 0.67 |
| 3.95 | 1.71 | 0.95 | 0.30 | 0.43 | 4.89 | 0.05 | 0.61 | 2.15 | 3.78 | 2.35 |
| 4.05 | 1.19 | 0.95 | 0.29 | 0.48 | 2.08 | 0.41 | 1.24 | 0.50 | 3.04 | 3.51 |
| 4.15 | 0.82 | 1.06 | 0.33 | 0.52 | 0.65 | 0.58 | 2.05 | 0.34 | 1.80 | 3.42 |
| 4.25 | 0.55 | 1.20 | 0.30 | 0.57 | 0.08 | 1.46 | 2.33 | 1.43 | 1.43 | 2.33 |
| 4.35 | 0.39 | 1.27 | 0.34 | 0.67 | 0.04 | 1.66 | 2.36 | 2.46 | 1.86 | 1.22 |
| 4.45 | 0.27 | 1.30 | 0.41 | 0.74 | 0 | 0.88 | 1.69 | 2.88 | 2.02 | 1.10 |
| 4.55 | 0.25 | 1.11 | 0.53 | 0.76 | 0 | 0.41 | 0.98 | 2.15 | 1.40 | 0.59 |
| 4.65 | 0.27 | 0.88 | 0.86 | 0.75 | 0 | 0.26 | 0.35 | 1.20 | 1.22 | 0.44 |
| 4.75 | 0.33 | 0.69 | 1.17 | 0.73 | 0 | 0.07 | 0.16 | 0.43 | 0.89 | 0.47 |
| 4.85 | 0.42 | 0.68 | 1.45 | 0.74 | 0 | 0.02 | 0.05 | 0.06 | 1.27 | 0.62 |
| 4.95 | 0.52 | 0.74 | 1.48 | 0.73 | 0 | 0 | 0.05 | 0 | 1.72 | 0.60 |
| 5.05 | 0.69 | 0.82 | 1.27 | 0.79 | 0.03 | 0 | 0.01 | 0 | 1.50 | 0.51 |
| 5.15 | 0.87 | 0.93 | 1.00 | 0.84 | 0.03 | 0 | 0.04 | 0 | 1.22 | 0.41 |
| 5.25 | 1.05 | 1.15 | 0.67 | 0.80 | 0.19 | 0 | 0.07 | 0 | 0.93 | 0.24 |
| 5.35 | 1.14 | 1.41 | 0.67 | 0.86 | 0.21 | 0 | 0.15 | 0 | 0.61 | 0.45 |
| 5.45 | 1.07 | 1.61 | 0.62 | 0.95 | 0.67 | 0 | 0.26 | 0 | 0.37 | 0.29 |
| 5.55 | 0.95 | 1.78 | 0.83 | 1.16 | 0.98 | 0 | 0.31 | 0.02 | 0.23 | 0.29 |
| 5.65 | 0.78 | 1.76 | 1.07 | 1.36 | 1.41 | 0 | 0.39 | 0.09 | 0.16 | 0.39 |
| 5.75 | 0.70 | 1.50 | 1.31 | 1.55 | 2.26 | 0 | 0.62 | 0.36 | 0.25 | 0.46 |
| 5.85 | 0.71 | 1.23 | 1.61 | 1.67 | 2.18 | 0 | 0.53 | 0.71 | 0.36 | 0.54 |
| 5.95 | 0.83 | 0.91 | 1.93 | 1.77 | 2.59 | 0 | 0.95 | 1.06 | 0.56 | 0.93 |

At 450 K:

| r (Å) | Cl–Cl | Cl–Zn | Cl–Dy | Cl–Bi | Zn–Zn | Zn–Dy | Zn–Bi | Dy–Dy | Dy–Bi | Bi–Bi |
| --- | --- | --- | --- | --- | --- | --- | --- | --- | --- | --- |
| 2.05 | 0 | 0.11 | 0 | 0 | 0 | 0 | 0 | 0 | 0 | 0 |
| 2.15 | 0 | 3.35 | 0 | 0 | 0 | 0 | 0 | 0 | 0 | 0 |
| 2.25 | 0 | 9.91 | 0 | 0.02 | 0 | 0 | 0 | 0 | 0 | 0 |
| 2.35 | 0 | 7.05 | 0.01 | 0.52 | 0 | 0 | 0 | 0 | 0 | 0 |
| 2.45 | 0 | 1.95 | 0.36 | 2.79 | 0 | 0 | 0 | 0 | 0 | 0 |
| 2.55 | 0 | 0.43 | 3.01 | 4.68 | 0 | 0 | 0 | 0 | 0 | 0 |
| 2.65 | 0 | 0.06 | 7.43 | 3.97 | 0 | 0 | 0 | 0 | 0 | 0 |
| 2.75 | 0 | 0.01 | 8.11 | 2.94 | 0 | 0 | 0 | 0 | 0 | 0 |
| 2.85 | 0.01 | 0.01 | 5.17 | 2.10 | 0 | 0 | 0 | 0 | 0 | 0 |
| 2.95 | 0.07 | 0.02 | 2.63 | 1.95 | 0 | 0 | 0 | 0 | 0 | 0 |
| 3.05 | 0.28 | 0 | 1.38 | 1.74 | 0 | 0 | 0 | 0 | 0 | 0 |
| 3.15 | 0.72 | 0.03 | 0.64 | 1.47 | 0.07 | 0 | 0 | 0 | 0 | 0 |
| 3.25 | 1.42 | 0.05 | 0.35 | 1.24 | 0.28 | 0 | 0 | 0 | 0 | 0 |
| 3.35 | 2.26 | 0.11 | 0.25 | 1.01 | 1.53 | 0 | 0.05 | 0 | 0 | 0 |
| 3.45 | 2.85 | 0.16 | 0.14 | 0.75 | 3.88 | 0 | 0.16 | 0 | 0 | 0 |
| 3.55 | 3.13 | 0.28 | 0.08 | 0.64 | 8.65 | 0 | 0.44 | 0.23 | 0.09 | 0 |
| 3.65 | 3.06 | 0.43 | 0.09 | 0.44 | 13.86 | 0 | 1.05 | 1.45 | 0.62 | 0.07 |
| 3.75 | 2.77 | 0.55 | 0.11 | 0.39 | 12.77 | 0.03 | 1.28 | 3.87 | 1.45 | 0.13 |
| 3.85 | 2.31 | 0.70 | 0.14 | 0.37 | 11.08 | 0.10 | 0.81 | 5.51 | 2.91 | 0.83 |
| 3.95 | 1.72 | 0.85 | 0.22 | 0.40 | 6.16 | 0.09 | 0.88 | 2.84 | 3.54 | 1.81 |
| 4.05 | 1.28 | 1.03 | 0.27 | 0.49 | 3.01 | 0.64 | 1.40 | 1.05 | 2.77 | 3.42 |
| 4.15 | 0.91 | 1.08 | 0.34 | 0.49 | 1.18 | 1.00 | 1.71 | 0.30 | 2.05 | 3.13 |
| 4.25 | 0.62 | 1.14 | 0.38 | 0.53 | 0.42 | 0.99 | 2.36 | 1.65 | 1.87 | 2.53 |
| 4.35 | 0.47 | 1.24 | 0.38 | 0.65 | 0.08 | 1.24 | 2.09 | 2.77 | 1.82 | 1.83 |
| 4.45 | 0.34 | 1.24 | 0.43 | 0.72 | 0.07 | 0.91 | 1.62 | 2.69 | 1.80 | 0.96 |
| 4.55 | 0.29 | 1.07 | 0.64 | 0.81 | 0 | 0.60 | 1.02 | 1.99 | 1.60 | 0.65 |
| 4.65 | 0.30 | 0.94 | 0.81 | 0.77 | 0 | 0.28 | 0.56 | 1.01 | 1.18 | 0.42 |
| 4.75 | 0.34 | 0.86 | 1.07 | 0.75 | 0 | 0.05 | 0.30 | 0.50 | 1.14 | 0.55 |
| 4.85 | 0.44 | 0.75 | 1.40 | 0.73 | 0.03 | 0 | 0.10 | 0.19 | 1.07 | 0.61 |
| 4.95 | 0.50 | 0.75 | 1.37 | 0.78 | 0.03 | 0 | 0.05 | 0.03 | 1.57 | 0.53 |
| 5.05 | 0.64 | 0.80 | 1.23 | 0.80 | 0.06 | 0 | 0.06 | 0 | 1.37 | 0.39 |
| 5.15 | 0.85 | 0.97 | 1.00 | 0.78 | 0.11 | 0 | 0.06 | 0 | 1.30 | 0.57 |
| 5.25 | 1.01 | 1.15 | 0.73 | 0.83 | 0.16 | 0 | 0.10 | 0 | 0.92 | 0.40 |
| 5.35 | 1.07 | 1.37 | 0.68 | 0.88 | 0.24 | 0 | 0.12 | 0 | 0.67 | 0.43 |
| 5.45 | 1.08 | 1.59 | 0.66 | 0.99 | 0.60 | 0 | 0.33 | 0.02 | 0.47 | 0.39 |
| 5.55 | 0.94 | 1.69 | 0.80 | 1.09 | 0.87 | 0 | 0.43 | 0.02 | 0.26 | 0.25 |
| 5.65 | 0.81 | 1.59 | 1.02 | 1.26 | 1.27 | 0 | 0.42 | 0.16 | 0.21 | 0.27 |
| 5.75 | 0.74 | 1.44 | 1.30 | 1.44 | 1.77 | 0 | 0.56 | 0.25 | 0.20 | 0.41 |
| 5.85 | 0.76 | 1.29 | 1.61 | 1.67 | 1.88 | 0 | 0.66 | 0.66 | 0.29 | 0.41 |
| 5.95 | 0.82 | 0.98 | 2.03 | 1.74 | 2.47 | 0 | 0.80 | 1.04 | 0.49 | 0.74 |

At 550 K:

| r (Å) | Cl–Cl | Cl–Zn | Cl–Dy | Cl–Bi | Zn–Zn | Zn–Dy | Zn–Bi | Dy–Dy | Dy–Bi | Bi–Bi |
| --- | --- | --- | --- | --- | --- | --- | --- | --- | --- | --- |
| 2.05 | 0 | 0.17 | 0 | 0 | 0 | 0 | 0 | 0 | 0 | 0 |
| 2.15 | 0 | 3.72 | 0 | 0 | 0 | 0 | 0 | 0 | 0 | 0 |
| 2.25 | 0 | 9.18 | 0 | 0.01 | 0 | 0 | 0 | 0 | 0 | 0 |
| 2.35 | 0 | 6.97 | 0.06 | 0.69 | 0 | 0 | 0 | 0 | 0 | 0 |
| 2.45 | 0 | 2.38 | 0.60 | 3.09 | 0 | 0 | 0 | 0 | 0 | 0 |
| 2.55 | 0 | 0.58 | 3.50 | 4.48 | 0 | 0 | 0 | 0 | 0 | 0 |
| 2.65 | 0 | 0.10 | 7.37 | 3.92 | 0 | 0 | 0 | 0 | 0 | 0 |
| 2.75 | 0 | 0.02 | 7.41 | 2.86 | 0 | 0 | 0 | 0 | 0 | 0 |
| 2.85 | 0.01 | 0 | 4.83 | 2.11 | 0 | 0 | 0 | 0 | 0 | 0 |
| 2.95 | 0.10 | 0 | 2.70 | 1.89 | 0 | 0 | 0 | 0 | 0 | 0 |
| 3.05 | 0.33 | 0.02 | 1.52 | 1.64 | 0 | 0 | 0 | 0 | 0 | 0 |
| 3.15 | 0.81 | 0.02 | 0.80 | 1.51 | 0.38 | 0 | 0 | 0 | 0 | 0 |
| 3.25 | 1.43 | 0.06 | 0.40 | 1.25 | 0.43 | 0 | 0 | 0 | 0 | 0 |
| 3.35 | 2.17 | 0.09 | 0.27 | 0.95 | 2.62 | 0 | 0.03 | 0 | 0 | 0 |
| 3.45 | 2.72 | 0.16 | 0.18 | 0.76 | 5.02 | 0 | 0.46 | 0 | 0.02 | 0 |
| 3.55 | 2.99 | 0.24 | 0.10 | 0.63 | 6.97 | 0 | 0.68 | 0.30 | 0.15 | 0.01 |
| 3.65 | 2.99 | 0.37 | 0.13 | 0.54 | 11.16 | 0 | 0.91 | 1.93 | 0.37 | 0.10 |
| 3.75 | 2.64 | 0.56 | 0.14 | 0.44 | 13.13 | 0 | 0.93 | 4.03 | 1.32 | 0.38 |
| 3.85 | 2.28 | 0.63 | 0.18 | 0.45 | 10.66 | 0 | 0.87 | 4.97 | 2.48 | 0.92 |
| 3.95 | 1.77 | 0.90 | 0.20 | 0.40 | 7.17 | 0.12 | 0.88 | 2.74 | 3.31 | 1.99 |
| 4.05 | 1.30 | 0.96 | 0.25 | 0.47 | 3.89 | 0.44 | 1.26 | 0.93 | 3.02 | 2.72 |
| 4.15 | 0.98 | 1.15 | 0.30 | 0.49 | 1.50 | 0.53 | 1.67 | 0.62 | 2.49 | 2.85 |
| 4.25 | 0.71 | 1.19 | 0.33 | 0.56 | 0.55 | 0.93 | 1.82 | 1.73 | 1.95 | 2.68 |
| 4.35 | 0.52 | 1.21 | 0.39 | 0.62 | 0.12 | 1.46 | 2.05 | 2.29 | 1.90 | 1.71 |
| 4.45 | 0.40 | 1.15 | 0.46 | 0.73 | 0.08 | 0.77 | 1.63 | 2.45 | 1.76 | 1.17 |
| 4.55 | 0.34 | 1.07 | 0.61 | 0.74 | 0.04 | 0.79 | 1.21 | 2.17 | 1.39 | 0.77 |
| 4.65 | 0.36 | 1.01 | 0.81 | 0.78 | 0 | 0.44 | 0.62 | 1.20 | 1.29 | 0.50 |
| 4.75 | 0.37 | 0.81 | 1.07 | 0.76 | 0 | 0.15 | 0.52 | 0.67 | 1.20 | 0.61 |
| 4.85 | 0.43 | 0.81 | 1.25 | 0.70 | 0 | 0.10 | 0.23 | 0.29 | 1.28 | 0.45 |
| 4.95 | 0.55 | 0.79 | 1.30 | 0.74 | 0 | 0.06 | 0.13 | 0.06 | 1.25 | 0.54 |
| 5.05 | 0.65 | 0.79 | 1.15 | 0.80 | 0.03 | 0.02 | 0.07 | 0.03 | 1.42 | 0.68 |
| 5.15 | 0.83 | 0.97 | 0.98 | 0.86 | 0.17 | 0.01 | 0.06 | 0 | 1.11 | 0.48 |
| 5.25 | 0.94 | 1.10 | 0.84 | 0.80 | 0.30 | 0 | 0.12 | 0 | 0.97 | 0.36 |
| 5.35 | 1.01 | 1.31 | 0.71 | 0.87 | 0.40 | 0 | 0.14 | 0.03 | 0.76 | 0.42 |
| 5.45 | 1.02 | 1.51 | 0.77 | 1.02 | 0.61 | 0 | 0.26 | 0 | 0.57 | 0.41 |
| 5.55 | 0.95 | 1.56 | 0.86 | 1.12 | 1.11 | 0 | 0.28 | 0.05 | 0.35 | 0.38 |
| 5.65 | 0.85 | 1.64 | 1.02 | 1.25 | 1.19 | 0 | 0.39 | 0.12 | 0.28 | 0.40 |
| 5.75 | 0.79 | 1.49 | 1.32 | 1.45 | 1.63 | 0 | 0.60 | 0.37 | 0.28 | 0.46 |
| 5.85 | 0.79 | 1.25 | 1.68 | 1.52 | 1.86 | 0 | 0.72 | 0.73 | 0.40 | 0.51 |
| 5.95 | 0.85 | 1.01 | 1.91 | 1.57 | 2.08 | 0 | 0.97 | 1.20 | 0.44 | 0.83 |

At 625 K:

| r (Å) | Cl–Cl | Cl–Zn | Cl–Dy | Cl–Bi | Zn–Zn | Zn–Dy | Zn–Bi | Dy–Dy | Dy–Bi | Bi–Bi |
| --- | --- | --- | --- | --- | --- | --- | --- | --- | --- | --- |
| 1.95 | 0 | 0.01 | 0 | 0 | 0 | 0 | 0 | 0 | 0 | 0 |
| 2.05 | 0 | 0.20 | 0 | 0 | 0 | 0 | 0 | 0 | 0 | 0 |
| 2.15 | 0 | 3.81 | 0 | 0 | 0 | 0 | 0 | 0 | 0 | 0 |
| 2.25 | 0 | 9.30 | 0 | 0.04 | 0 | 0 | 0 | 0 | 0 | 0 |
| 2.35 | 0 | 6.73 | 0.03 | 0.78 | 0 | 0 | 0 | 0 | 0 | 0 |
| 2.45 | 0 | 2.52 | 0.92 | 3.22 | 0 | 0 | 0 | 0 | 0 | 0 |
| 2.55 | 0 | 0.62 | 4.04 | 4.55 | 0 | 0 | 0 | 0 | 0 | 0 |
| 2.65 | 0 | 0.19 | 7.27 | 3.81 | 0 | 0 | 0 | 0 | 0 | 0 |
| 2.75 | 0 | 0.06 | 6.70 | 2.66 | 0 | 0 | 0 | 0 | 0 | 0 |
| 2.85 | 0.02 | 0.01 | 4.67 | 2.13 | 0 | 0 | 0 | 0 | 0 | 0 |
| 2.95 | 0.09 | 0.02 | 2.63 | 1.96 | 0 | 0 | 0 | 0 | 0 | 0 |
| 3.05 | 0.33 | 0.03 | 1.42 | 1.61 | 0 | 0 | 0 | 0 | 0 | 0 |
| 3.15 | 0.81 | 0.03 | 0.74 | 1.41 | 0 | 0 | 0 | 0 | 0 | 0 |
| 3.25 | 1.45 | 0.09 | 0.47 | 1.09 | 0.51 | 0 | 0.02 | 0 | 0 | 0 |
| 3.35 | 2.07 | 0.12 | 0.32 | 0.99 | 1.71 | 0 | 0.07 | 0 | 0 | 0 |
| 3.45 | 2.69 | 0.15 | 0.23 | 0.82 | 4.27 | 0 | 0.29 | 0.06 | 0 | 0.03 |
| 3.55 | 2.83 | 0.26 | 0.23 | 0.63 | 7.76 | 0 | 0.53 | 0.85 | 0.11 | 0.02 |
| 3.65 | 2.83 | 0.34 | 0.18 | 0.55 | 11.97 | 0 | 0.90 | 2.48 | 0.47 | 0.09 |
| 3.75 | 2.59 | 0.42 | 0.15 | 0.47 | 11.30 | 0 | 0.90 | 4.39 | 1.29 | 0.31 |
| 3.85 | 2.25 | 0.66 | 0.16 | 0.42 | 11.09 | 0.13 | 0.99 | 3.69 | 2.40 | 1.01 |
| 3.95 | 1.81 | 0.76 | 0.26 | 0.44 | 7.47 | 0.22 | 0.98 | 2.53 | 2.97 | 2.02 |
| 4.05 | 1.41 | 0.93 | 0.30 | 0.50 | 4.53 | 0.28 | 1.16 | 1.60 | 3.10 | 2.61 |
| 4.15 | 1.05 | 1.18 | 0.28 | 0.48 | 1.93 | 0.74 | 1.48 | 1.74 | 2.36 | 2.58 |
| 4.25 | 0.82 | 1.17 | 0.33 | 0.57 | 0.94 | 0.87 | 1.65 | 1.28 | 2.15 | 2.26 |
| 4.35 | 0.63 | 1.21 | 0.43 | 0.66 | 0.29 | 1.08 | 1.52 | 1.71 | 1.88 | 1.81 |
| 4.45 | 0.47 | 1.27 | 0.54 | 0.69 | 0.12 | 1.32 | 1.74 | 1.83 | 1.63 | 1.37 |
| 4.55 | 0.41 | 1.16 | 0.59 | 0.70 | 0.08 | 0.75 | 1.11 | 2.17 | 1.52 | 1.01 |
| 4.65 | 0.39 | 1.05 | 0.85 | 0.78 | 0.04 | 0.30 | 1.09 | 0.93 | 1.20 | 0.76 |
| 4.75 | 0.40 | 0.96 | 0.95 | 0.80 | 0.07 | 0.15 | 0.66 | 0.82 | 1.02 | 0.45 |
| 4.85 | 0.44 | 0.77 | 1.12 | 0.78 | 0.03 | 0.08 | 0.43 | 0.49 | 1.20 | 0.47 |
| 4.95 | 0.50 | 0.77 | 1.15 | 0.75 | 0.03 | 0.02 | 0.21 | 0.16 | 1.21 | 0.62 |
| 5.05 | 0.66 | 0.81 | 1.16 | 0.79 | 0.06 | 0 | 0.20 | 0.15 | 1.19 | 0.50 |
| 5.15 | 0.78 | 0.94 | 0.98 | 0.78 | 0.17 | 0 | 0.17 | 0.06 | 1.16 | 0.38 |
| 5.25 | 0.88 | 1.01 | 0.87 | 0.83 | 0.20 | 0.01 | 0.10 | 0.03 | 0.91 | 0.45 |
| 5.35 | 0.98 | 1.18 | 0.86 | 0.89 | 0.43 | 0 | 0.19 | 0.03 | 0.79 | 0.46 |
| 5.45 | 1.00 | 1.44 | 0.85 | 1.04 | 0.73 | 0 | 0.25 | 0.10 | 0.68 | 0.46 |
| 5.55 | 0.89 | 1.49 | 0.95 | 1.12 | 1.15 | 0 | 0.36 | 0.12 | 0.49 | 0.41 |
| 5.65 | 0.83 | 1.62 | 1.09 | 1.27 | 1.25 | 0 | 0.42 | 0.12 | 0.55 | 0.47 |
| 5.75 | 0.80 | 1.48 | 1.36 | 1.42 | 1.40 | 0 | 0.52 | 0.35 | 0.37 | 0.58 |
| 5.85 | 0.82 | 1.26 | 1.63 | 1.48 | 1.62 | 0 | 0.72 | 0.58 | 0.45 | 0.59 |
| 5.95 | 0.86 | 1.14 | 1.84 | 1.56 | 2.07 | 0 | 0.81 | 1.11 | 0.57 | 0.81 |

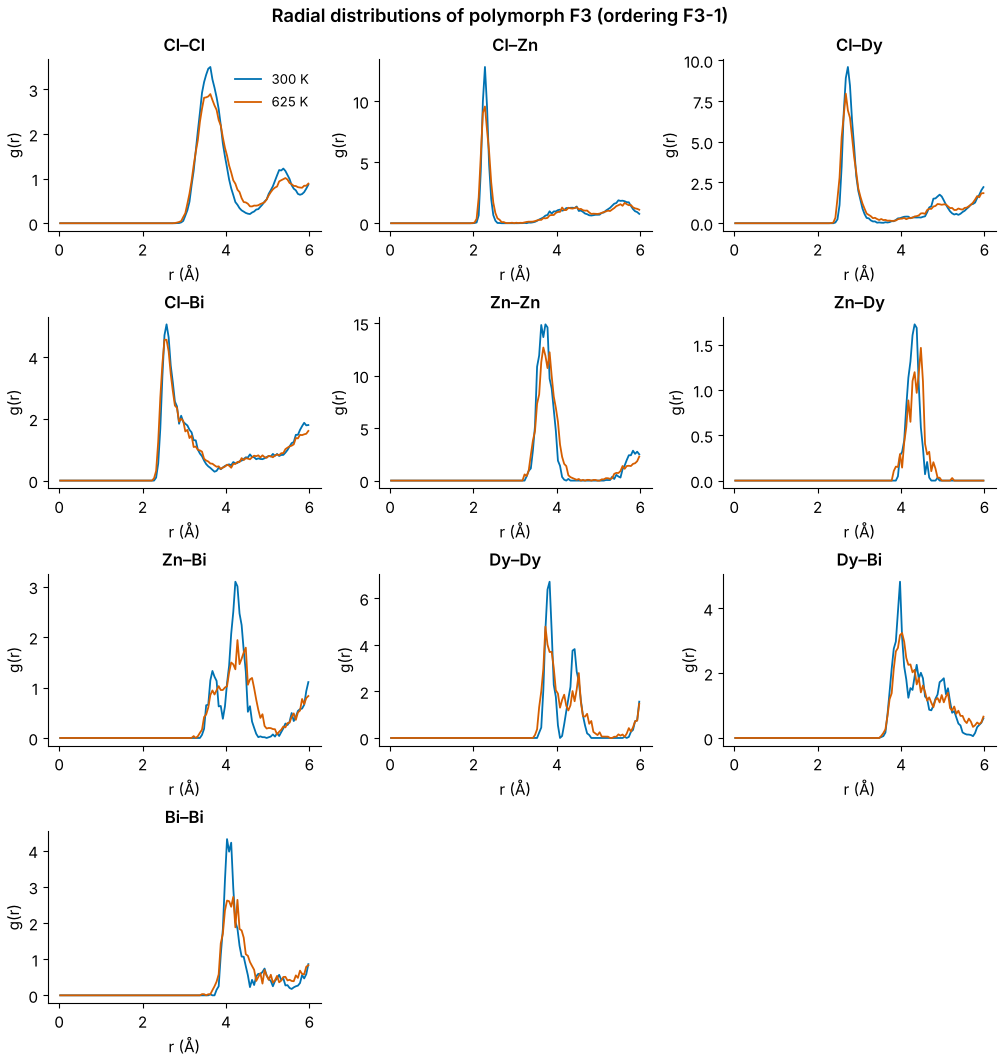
The radial distribution of each pair of elements in polymorph F3 (ordering F3-1), at 300 and 625 K.

The number of neighbours is the integral of 4πr²ρ g(r) out to the minimum after the first peak, on the finer steps. A peak under 0.8 doesn't count, and a pair is left out unless g(r), smoothed, then falls to under 1 and under 0.6 of the peak within the range gathered.

| T (K) | Pair | Peak (Å) | Height | Minimum (Å) | Of the second round the first | Of the first round the second |
| --- | --- | --- | --- | --- | --- | --- |
| 300 | Cl–Cl | 3.62 | 3.5 | 4.55 | 11.13 | 11.13 |
| 375 | Cl–Cl | 3.58 | 3.3 | 4.55 | 11.07 | 11.07 |
| 450 | Cl–Cl | 3.58 | 3.2 | 4.60 | 11.14 | 11.14 |
| 550 | Cl–Cl | 3.62 | 3.1 | 4.60 | 11.02 | 11.02 |
| 625 | Cl–Cl | 3.62 | 2.9 | 4.65 | 11.12 | 11.12 |
| 300 | Cl–Zn | 2.27 | 12.8 | 2.80 | 0.36 | 4.00 |
| 375 | Cl–Zn | 2.27 | 11.6 | 2.90 | 0.36 | 4.00 |
| 450 | Cl–Zn | 2.27 | 10.7 | 3.05 | 0.36 | 4.01 |
| 550 | Cl–Zn | 2.27 | 9.4 | 2.95 | 0.36 | 4.00 |
| 625 | Cl–Zn | 2.27 | 9.6 | 2.90 | 0.36 | 4.00 |
| 300 | Cl–Dy | 2.73 | 9.6 | 3.55 | 0.70 | 7.65 |
| 375 | Cl–Dy | 2.73 | 8.8 | 3.55 | 0.69 | 7.64 |
| 450 | Cl–Dy | 2.73 | 8.6 | 3.65 | 0.69 | 7.63 |
| 550 | Cl–Dy | 2.68 | 7.9 | 3.60 | 0.69 | 7.56 |
| 625 | Cl–Dy | 2.68 | 8.0 | 3.80 | 0.69 | 7.56 |
| 300 | Cl–Bi | 2.58 | 5.0 | 3.75 | 1.32 | 7.26 |
| 375 | Cl–Bi | 2.53 | 5.0 | 3.85 | 1.34 | 7.38 |
| 450 | Cl–Bi | 2.58 | 4.9 | 3.90 | 1.35 | 7.44 |
| 550 | Cl–Bi | 2.53 | 4.5 | 4.00 | 1.38 | 7.61 |
| 625 | Cl–Bi | 2.53 | 4.6 | 3.90 | 1.32 | 7.25 |
| 300 | Zn–Zn | 3.73 | 14.9 | 4.45 | 2.67 | 2.67 |
| 375 | Zn–Zn | 3.73 | 16.3 | 4.55 | 2.67 | 2.67 |
| 450 | Zn–Zn | 3.68 | 15.4 | 4.65 | 2.67 | 2.67 |
| 550 | Zn–Zn | 3.73 | 13.8 | 4.75 | 2.67 | 2.67 |
| 625 | Zn–Zn | 3.68 | 12.7 | 5.00 | 2.68 | 2.68 |
| 300 | Zn–Dy | 4.33 | 1.7 | 5.05 | 0.33 | 0.33 |
| 375 | Zn–Dy | 4.33 | 1.7 | 5.00 | 0.33 | 0.33 |
| 450 | Zn–Dy | 4.38 | 1.4 | 4.95 | 0.33 | 0.33 |
| 550 | Zn–Dy | 4.38 | 1.6 | 5.30 | 0.33 | 0.33 |
| 625 | Zn–Dy | 4.48 | 1.5 | 5.10 | 0.33 | 0.33 |
| 300 | Zn–Bi | 3.68 | 1.3 | 3.95 | 0.34 | 0.17 |
| 550 | Zn–Bi | 4.33 | 2.1 | 5.15 | 1.68 | 0.84 |
| 625 | Zn–Bi | 4.28 | 1.9 | 5.25 | 1.71 | 0.85 |
| 300 | Dy–Dy | 3.83 | 6.7 | 4.15 | 0.67 | 0.67 |
| 375 | Dy–Dy | 3.83 | 6.2 | 4.15 | 0.67 | 0.67 |
| 450 | Dy–Dy | 3.83 | 5.8 | 4.15 | 0.67 | 0.67 |
| 550 | Dy–Dy | 3.78 | 5.4 | 4.10 | 0.65 | 0.65 |
| 450 | Dy–Bi | 3.98 | 3.7 | 5.75 | 3.67 | 1.84 |
| 550 | Dy–Bi | 3.98 | 3.6 | 5.70 | 3.63 | 1.81 |
| 625 | Dy–Bi | 4.03 | 3.2 | 5.80 | 3.64 | 1.82 |
| 300 | Bi–Bi | 4.03 | 4.3 | 5.60 | 2.33 | 2.33 |
| 375 | Bi–Bi | 4.12 | 3.6 | 5.25 | 2.09 | 2.09 |
| 450 | Bi–Bi | 4.08 | 3.5 | 5.60 | 2.32 | 2.32 |
| 550 | Bi–Bi | 4.12 | 3.3 | 5.60 | 2.33 | 2.33 |
| 625 | Bi–Bi | 4.17 | 2.7 | 5.60 | 2.30 | 2.30 |

#### Vibrational spectra

Each element's spectrum is the power of the Fourier transform of its velocities, in overlapping windows of 4 ps, with the frequencies corrected for the time step. For comparison the 810 harmonic modes of the same box were found at 0 K by finite displacements, up to 10.0 THz, and none is imaginary beyond 0.3i THz. The difference between the two is from expansion and anharmonic motion.

The spectrum of Cl in 1/THz, smoothed by a Gaussian of σ = 0.15 THz, up to 11.4 THz and without the empty rows:

| THz | Harmonic | 300 K | 375 K | 450 K | 550 K | 625 K |
| --- | --- | --- | --- | --- | --- | --- |
| 0.12 | 0.004 | 0.001 | 0.002 | 0.002 | 0.004 | 0.005 |
| 0.38 | 0.004 | 0.010 | 0.011 | 0.016 | 0.019 | 0.023 |
| 0.62 | 0.030 | 0.033 | 0.036 | 0.041 | 0.044 | 0.051 |
| 0.88 | 0.054 | 0.053 | 0.060 | 0.059 | 0.061 | 0.070 |
| 1.12 | 0.061 | 0.061 | 0.068 | 0.064 | 0.067 | 0.076 |
| 1.38 | 0.060 | 0.069 | 0.072 | 0.070 | 0.077 | 0.082 |
| 1.62 | 0.069 | 0.078 | 0.083 | 0.085 | 0.093 | 0.095 |
| 1.88 | 0.085 | 0.092 | 0.096 | 0.101 | 0.107 | 0.116 |
| 2.12 | 0.115 | 0.114 | 0.115 | 0.117 | 0.123 | 0.136 |
| 2.38 | 0.129 | 0.136 | 0.133 | 0.133 | 0.138 | 0.143 |
| 2.62 | 0.141 | 0.137 | 0.134 | 0.142 | 0.140 | 0.145 |
| 2.88 | 0.129 | 0.131 | 0.138 | 0.147 | 0.140 | 0.145 |
| 3.12 | 0.126 | 0.140 | 0.152 | 0.150 | 0.149 | 0.148 |
| 3.38 | 0.139 | 0.148 | 0.157 | 0.150 | 0.156 | 0.150 |
| 3.62 | 0.161 | 0.151 | 0.154 | 0.152 | 0.154 | 0.148 |
| 3.88 | 0.163 | 0.151 | 0.148 | 0.145 | 0.145 | 0.138 |
| 4.12 | 0.140 | 0.136 | 0.135 | 0.131 | 0.134 | 0.129 |
| 4.38 | 0.114 | 0.123 | 0.125 | 0.126 | 0.126 | 0.128 |
| 4.62 | 0.113 | 0.127 | 0.128 | 0.126 | 0.124 | 0.126 |
| 4.88 | 0.123 | 0.130 | 0.134 | 0.126 | 0.127 | 0.123 |
| 5.12 | 0.131 | 0.129 | 0.134 | 0.127 | 0.127 | 0.118 |
| 5.38 | 0.139 | 0.131 | 0.131 | 0.128 | 0.122 | 0.113 |
| 5.62 | 0.143 | 0.122 | 0.120 | 0.117 | 0.111 | 0.104 |
| 5.88 | 0.125 | 0.104 | 0.104 | 0.104 | 0.100 | 0.094 |
| 6.12 | 0.101 | 0.091 | 0.095 | 0.095 | 0.094 | 0.091 |
| 6.38 | 0.075 | 0.092 | 0.095 | 0.092 | 0.093 | 0.094 |
| 6.62 | 0.087 | 0.103 | 0.100 | 0.098 | 0.098 | 0.097 |
| 6.88 | 0.119 | 0.116 | 0.109 | 0.107 | 0.105 | 0.102 |
| 7.12 | 0.129 | 0.125 | 0.118 | 0.114 | 0.109 | 0.108 |
| 7.38 | 0.137 | 0.125 | 0.121 | 0.116 | 0.111 | 0.111 |
| 7.62 | 0.134 | 0.119 | 0.116 | 0.114 | 0.111 | 0.110 |
| 7.88 | 0.119 | 0.114 | 0.111 | 0.110 | 0.107 | 0.106 |
| 8.12 | 0.120 | 0.105 | 0.105 | 0.103 | 0.103 | 0.098 |
| 8.38 | 0.094 | 0.094 | 0.094 | 0.093 | 0.095 | 0.087 |
| 8.62 | 0.090 | 0.090 | 0.079 | 0.083 | 0.081 | 0.075 |
| 8.88 | 0.079 | 0.078 | 0.067 | 0.074 | 0.069 | 0.064 |
| 9.12 | 0.073 | 0.059 | 0.056 | 0.060 | 0.056 | 0.054 |
| 9.38 | 0.044 | 0.049 | 0.043 | 0.045 | 0.042 | 0.044 |
| 9.62 | 0.041 | 0.044 | 0.035 | 0.036 | 0.033 | 0.035 |
| 9.88 | 0.048 | 0.032 | 0.026 | 0.029 | 0.027 | 0.028 |
| 10.12 | 0.009 | 0.016 | 0.015 | 0.017 | 0.017 | 0.020 |
| 10.38 | 0.000 | 0.007 | 0.007 | 0.009 | 0.010 | 0.012 |
| 10.62 | 0.000 | 0.004 | 0.005 | 0.006 | 0.007 | 0.008 |
| 10.88 | 0.000 | 0.003 | 0.004 | 0.005 | 0.005 | 0.006 |
| 11.12 | 0.000 | 0.003 | 0.003 | 0.004 | 0.004 | 0.004 |
| 11.38 | 0.000 | 0.002 | 0.003 | 0.003 | 0.003 | 0.004 |

The spectrum of Zn in 1/THz, smoothed by a Gaussian of σ = 0.15 THz, up to 11.4 THz and without the empty rows:

| THz | Harmonic | 300 K | 375 K | 450 K | 550 K | 625 K |
| --- | --- | --- | --- | --- | --- | --- |
| 0.12 | 0.007 | 0.002 | 0.003 | 0.005 | 0.005 | 0.009 |
| 0.38 | 0.009 | 0.016 | 0.017 | 0.025 | 0.028 | 0.034 |
| 0.62 | 0.050 | 0.054 | 0.061 | 0.067 | 0.072 | 0.080 |
| 0.88 | 0.100 | 0.105 | 0.124 | 0.112 | 0.117 | 0.132 |
| 1.12 | 0.156 | 0.153 | 0.177 | 0.158 | 0.163 | 0.180 |
| 1.38 | 0.208 | 0.212 | 0.220 | 0.210 | 0.215 | 0.219 |
| 1.62 | 0.252 | 0.238 | 0.239 | 0.240 | 0.236 | 0.231 |
| 1.88 | 0.222 | 0.212 | 0.210 | 0.229 | 0.225 | 0.230 |
| 2.12 | 0.224 | 0.211 | 0.199 | 0.217 | 0.231 | 0.233 |
| 2.38 | 0.235 | 0.233 | 0.220 | 0.227 | 0.238 | 0.223 |
| 2.62 | 0.239 | 0.207 | 0.201 | 0.219 | 0.211 | 0.201 |
| 2.88 | 0.176 | 0.164 | 0.170 | 0.190 | 0.172 | 0.178 |
| 3.12 | 0.147 | 0.152 | 0.147 | 0.159 | 0.149 | 0.155 |
| 3.38 | 0.127 | 0.139 | 0.129 | 0.134 | 0.136 | 0.134 |
| 3.62 | 0.130 | 0.127 | 0.131 | 0.120 | 0.128 | 0.120 |
| 3.88 | 0.130 | 0.129 | 0.141 | 0.104 | 0.117 | 0.103 |
| 4.12 | 0.123 | 0.095 | 0.109 | 0.075 | 0.083 | 0.072 |
| 4.38 | 0.032 | 0.040 | 0.050 | 0.041 | 0.045 | 0.041 |
| 4.62 | 0.009 | 0.019 | 0.025 | 0.024 | 0.027 | 0.027 |
| 4.88 | 0.009 | 0.016 | 0.020 | 0.021 | 0.021 | 0.023 |
| 5.12 | 0.011 | 0.017 | 0.020 | 0.022 | 0.020 | 0.022 |
| 5.38 | 0.012 | 0.018 | 0.020 | 0.021 | 0.020 | 0.023 |
| 5.62 | 0.015 | 0.016 | 0.018 | 0.019 | 0.020 | 0.022 |
| 5.88 | 0.012 | 0.014 | 0.017 | 0.018 | 0.021 | 0.021 |
| 6.12 | 0.008 | 0.014 | 0.017 | 0.018 | 0.022 | 0.022 |
| 6.38 | 0.005 | 0.015 | 0.018 | 0.020 | 0.023 | 0.026 |
| 6.62 | 0.005 | 0.017 | 0.021 | 0.024 | 0.029 | 0.036 |
| 6.88 | 0.004 | 0.026 | 0.030 | 0.036 | 0.042 | 0.047 |
| 7.12 | 0.013 | 0.046 | 0.045 | 0.057 | 0.059 | 0.060 |
| 7.38 | 0.045 | 0.067 | 0.064 | 0.081 | 0.079 | 0.080 |
| 7.62 | 0.063 | 0.088 | 0.089 | 0.102 | 0.097 | 0.103 |
| 7.88 | 0.075 | 0.112 | 0.114 | 0.116 | 0.113 | 0.116 |
| 8.12 | 0.111 | 0.121 | 0.127 | 0.121 | 0.123 | 0.116 |
| 8.38 | 0.135 | 0.128 | 0.127 | 0.118 | 0.117 | 0.105 |
| 8.62 | 0.148 | 0.149 | 0.122 | 0.117 | 0.103 | 0.092 |
| 8.88 | 0.151 | 0.147 | 0.116 | 0.113 | 0.098 | 0.081 |
| 9.12 | 0.192 | 0.124 | 0.109 | 0.101 | 0.091 | 0.075 |
| 9.38 | 0.163 | 0.112 | 0.096 | 0.085 | 0.073 | 0.071 |
| 9.62 | 0.127 | 0.088 | 0.071 | 0.061 | 0.049 | 0.055 |
| 9.88 | 0.101 | 0.048 | 0.041 | 0.037 | 0.034 | 0.037 |
| 10.12 | 0.013 | 0.024 | 0.024 | 0.024 | 0.027 | 0.027 |
| 10.38 | 0.000 | 0.015 | 0.016 | 0.017 | 0.020 | 0.021 |
| 10.62 | 0.000 | 0.011 | 0.012 | 0.012 | 0.015 | 0.016 |
| 10.88 | 0.000 | 0.008 | 0.009 | 0.010 | 0.011 | 0.012 |
| 11.12 | 0.000 | 0.006 | 0.007 | 0.008 | 0.008 | 0.009 |
| 11.38 | 0.000 | 0.005 | 0.006 | 0.007 | 0.007 | 0.007 |

The spectrum of Dy in 1/THz, smoothed by a Gaussian of σ = 0.15 THz, up to 11.4 THz and without the empty rows:

| THz | Harmonic | 300 K | 375 K | 450 K | 550 K | 625 K |
| --- | --- | --- | --- | --- | --- | --- |
| 0.12 | 0.017 | 0.004 | 0.005 | 0.008 | 0.010 | 0.016 |
| 0.38 | 0.013 | 0.033 | 0.034 | 0.051 | 0.054 | 0.078 |
| 0.62 | 0.087 | 0.102 | 0.109 | 0.136 | 0.136 | 0.180 |
| 0.88 | 0.149 | 0.190 | 0.212 | 0.224 | 0.244 | 0.276 |
| 1.12 | 0.232 | 0.308 | 0.319 | 0.318 | 0.345 | 0.354 |
| 1.38 | 0.414 | 0.405 | 0.379 | 0.373 | 0.387 | 0.361 |
| 1.62 | 0.424 | 0.361 | 0.338 | 0.331 | 0.331 | 0.290 |
| 1.88 | 0.257 | 0.245 | 0.246 | 0.245 | 0.235 | 0.222 |
| 2.12 | 0.196 | 0.197 | 0.193 | 0.198 | 0.195 | 0.190 |
| 2.38 | 0.204 | 0.206 | 0.196 | 0.189 | 0.193 | 0.177 |
| 2.62 | 0.207 | 0.199 | 0.193 | 0.171 | 0.179 | 0.165 |
| 2.88 | 0.195 | 0.162 | 0.168 | 0.157 | 0.153 | 0.148 |
| 3.12 | 0.140 | 0.139 | 0.156 | 0.154 | 0.145 | 0.143 |
| 3.38 | 0.129 | 0.153 | 0.179 | 0.176 | 0.163 | 0.156 |
| 3.62 | 0.190 | 0.165 | 0.187 | 0.186 | 0.163 | 0.155 |
| 3.88 | 0.161 | 0.138 | 0.141 | 0.144 | 0.129 | 0.120 |
| 4.12 | 0.093 | 0.090 | 0.089 | 0.090 | 0.089 | 0.087 |
| 4.38 | 0.052 | 0.062 | 0.064 | 0.062 | 0.064 | 0.067 |
| 4.62 | 0.047 | 0.056 | 0.055 | 0.052 | 0.052 | 0.051 |
| 4.88 | 0.049 | 0.050 | 0.047 | 0.043 | 0.047 | 0.042 |
| 5.12 | 0.036 | 0.045 | 0.045 | 0.042 | 0.046 | 0.042 |
| 5.38 | 0.035 | 0.050 | 0.050 | 0.049 | 0.050 | 0.047 |
| 5.62 | 0.053 | 0.058 | 0.052 | 0.054 | 0.050 | 0.050 |
| 5.88 | 0.066 | 0.058 | 0.049 | 0.055 | 0.046 | 0.051 |
| 6.12 | 0.061 | 0.054 | 0.046 | 0.054 | 0.046 | 0.052 |
| 6.38 | 0.057 | 0.055 | 0.046 | 0.052 | 0.050 | 0.053 |
| 6.62 | 0.054 | 0.056 | 0.049 | 0.051 | 0.054 | 0.053 |
| 6.88 | 0.056 | 0.057 | 0.055 | 0.052 | 0.056 | 0.053 |
| 7.12 | 0.065 | 0.059 | 0.059 | 0.054 | 0.056 | 0.054 |
| 7.38 | 0.067 | 0.058 | 0.058 | 0.053 | 0.051 | 0.052 |
| 7.62 | 0.068 | 0.051 | 0.049 | 0.046 | 0.042 | 0.047 |
| 7.88 | 0.052 | 0.038 | 0.037 | 0.034 | 0.031 | 0.040 |
| 8.12 | 0.027 | 0.026 | 0.025 | 0.024 | 0.023 | 0.029 |
| 8.38 | 0.013 | 0.017 | 0.017 | 0.016 | 0.017 | 0.020 |
| 8.62 | 0.007 | 0.011 | 0.011 | 0.011 | 0.012 | 0.014 |
| 8.88 | 0.004 | 0.007 | 0.007 | 0.008 | 0.009 | 0.010 |
| 9.12 | 0.002 | 0.005 | 0.006 | 0.006 | 0.006 | 0.008 |
| 9.38 | 0.001 | 0.004 | 0.004 | 0.005 | 0.005 | 0.006 |
| 9.62 | 0.000 | 0.003 | 0.003 | 0.003 | 0.004 | 0.004 |
| 9.88 | 0.000 | 0.002 | 0.003 | 0.003 | 0.003 | 0.003 |
| 10.12 | 0.000 | 0.002 | 0.002 | 0.002 | 0.003 | 0.003 |
| 10.38 | 0.000 | 0.001 | 0.002 | 0.002 | 0.002 | 0.002 |
| 10.62 | 0.000 | 0.001 | 0.001 | 0.001 | 0.002 | 0.002 |
| 10.88 | 0.000 | 0.001 | 0.001 | 0.001 | 0.002 | 0.002 |
| 11.12 | 0.000 | 0.001 | 0.001 | 0.001 | 0.002 | 0.002 |
| 11.38 | 0.000 | 0.001 | 0.001 | 0.001 | 0.001 | 0.001 |

The spectrum of Bi in 1/THz, smoothed by a Gaussian of σ = 0.15 THz, up to 11.4 THz and without the empty rows:

| THz | Harmonic | 300 K | 375 K | 450 K | 550 K | 625 K |
| --- | --- | --- | --- | --- | --- | --- |
| 0.12 | 0.023 | 0.010 | 0.012 | 0.020 | 0.028 | 0.038 |
| 0.38 | 0.032 | 0.093 | 0.095 | 0.141 | 0.163 | 0.172 |
| 0.62 | 0.264 | 0.311 | 0.331 | 0.383 | 0.382 | 0.407 |
| 0.88 | 0.525 | 0.513 | 0.559 | 0.534 | 0.505 | 0.533 |
| 1.12 | 0.592 | 0.497 | 0.529 | 0.464 | 0.467 | 0.449 |
| 1.38 | 0.384 | 0.366 | 0.372 | 0.335 | 0.364 | 0.331 |
| 1.62 | 0.288 | 0.282 | 0.279 | 0.273 | 0.290 | 0.276 |
| 1.88 | 0.238 | 0.246 | 0.230 | 0.238 | 0.240 | 0.247 |
| 2.12 | 0.228 | 0.228 | 0.208 | 0.205 | 0.208 | 0.221 |
| 2.38 | 0.199 | 0.215 | 0.192 | 0.174 | 0.190 | 0.182 |
| 2.62 | 0.182 | 0.176 | 0.153 | 0.143 | 0.160 | 0.144 |
| 2.88 | 0.132 | 0.122 | 0.114 | 0.121 | 0.119 | 0.113 |
| 3.12 | 0.089 | 0.097 | 0.098 | 0.108 | 0.090 | 0.090 |
| 3.38 | 0.077 | 0.088 | 0.089 | 0.092 | 0.076 | 0.078 |
| 3.62 | 0.079 | 0.078 | 0.076 | 0.076 | 0.069 | 0.067 |
| 3.88 | 0.069 | 0.065 | 0.061 | 0.060 | 0.059 | 0.053 |
| 4.12 | 0.048 | 0.049 | 0.045 | 0.045 | 0.044 | 0.041 |
| 4.38 | 0.032 | 0.036 | 0.034 | 0.035 | 0.034 | 0.034 |
| 4.62 | 0.027 | 0.031 | 0.031 | 0.030 | 0.029 | 0.029 |
| 4.88 | 0.028 | 0.028 | 0.029 | 0.027 | 0.026 | 0.026 |
| 5.12 | 0.029 | 0.025 | 0.025 | 0.024 | 0.024 | 0.023 |
| 5.38 | 0.024 | 0.022 | 0.022 | 0.022 | 0.020 | 0.021 |
| 5.62 | 0.019 | 0.018 | 0.019 | 0.019 | 0.017 | 0.018 |
| 5.88 | 0.015 | 0.015 | 0.016 | 0.016 | 0.016 | 0.015 |
| 6.12 | 0.012 | 0.013 | 0.015 | 0.016 | 0.016 | 0.014 |
| 6.38 | 0.009 | 0.014 | 0.016 | 0.017 | 0.017 | 0.016 |
| 6.62 | 0.012 | 0.017 | 0.017 | 0.019 | 0.019 | 0.018 |
| 6.88 | 0.020 | 0.021 | 0.021 | 0.022 | 0.021 | 0.021 |
| 7.12 | 0.025 | 0.027 | 0.027 | 0.027 | 0.023 | 0.024 |
| 7.38 | 0.031 | 0.031 | 0.032 | 0.031 | 0.026 | 0.026 |
| 7.62 | 0.038 | 0.031 | 0.033 | 0.032 | 0.028 | 0.028 |
| 7.88 | 0.032 | 0.031 | 0.032 | 0.034 | 0.031 | 0.029 |
| 8.12 | 0.032 | 0.032 | 0.032 | 0.035 | 0.033 | 0.030 |
| 8.38 | 0.032 | 0.034 | 0.032 | 0.033 | 0.032 | 0.030 |
| 8.62 | 0.034 | 0.031 | 0.027 | 0.030 | 0.028 | 0.028 |
| 8.88 | 0.026 | 0.024 | 0.021 | 0.026 | 0.022 | 0.023 |
| 9.12 | 0.017 | 0.016 | 0.015 | 0.020 | 0.016 | 0.018 |
| 9.38 | 0.005 | 0.011 | 0.010 | 0.013 | 0.012 | 0.015 |
| 9.62 | 0.007 | 0.015 | 0.012 | 0.015 | 0.013 | 0.014 |
| 9.88 | 0.020 | 0.016 | 0.013 | 0.016 | 0.013 | 0.014 |
| 10.12 | 0.005 | 0.008 | 0.007 | 0.009 | 0.008 | 0.010 |
| 10.38 | 0.000 | 0.002 | 0.003 | 0.003 | 0.003 | 0.005 |
| 10.62 | 0.000 | 0.001 | 0.001 | 0.002 | 0.002 | 0.002 |
| 10.88 | 0.000 | 0.001 | 0.001 | 0.001 | 0.001 | 0.002 |
| 11.12 | 0.000 | 0.001 | 0.001 | 0.001 | 0.001 | 0.001 |
| 11.38 | 0.000 | 0.001 | 0.001 | 0.001 | 0.001 | 0.001 |

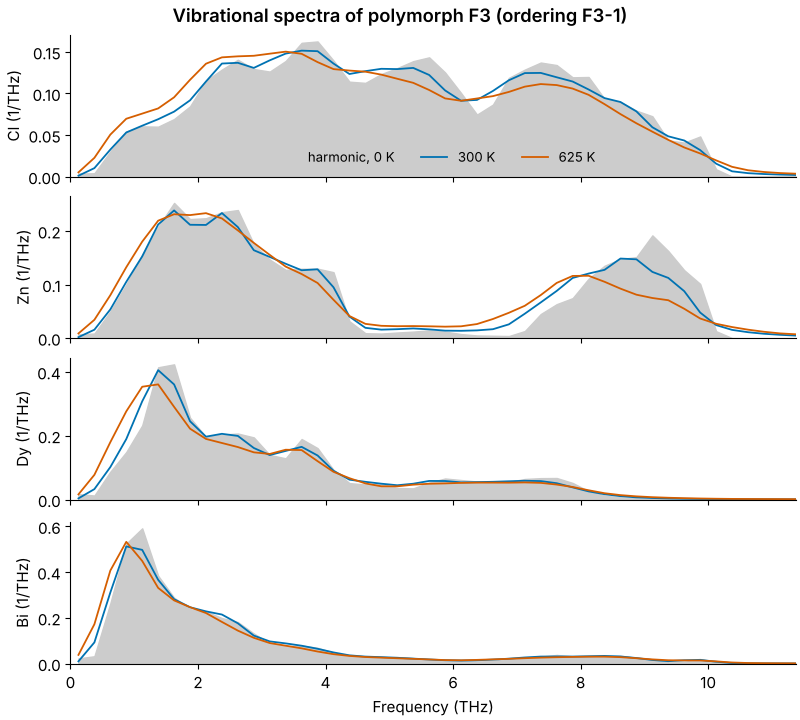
Each element's vibrational spectrum in polymorph F3 (ordering F3-1), from its velocities at 300 and 625 K, over the harmonic spectrum of the same box at 0 K (grey). Each curve has an area of 1.

Each element's mean frequency is the first moment of its spectrum before smoothing, from 0.2 THz to a quarter above the highest harmonic mode. Broad tails count in it, so it can rise while the peaks fall. The table has it in THz, with the error from the scatter between parts of the run, and its change from the harmonic one.

| Element | Harmonic | 300 K | 375 K | 450 K | 550 K | 625 K |
| --- | --- | --- | --- | --- | --- | --- |
| Cl | 5.17 | 5.12 ± 0.02 (−0.9%) | 5.03 ± 0.01 (−2.7%) | 5.03 ± 0.02 (−2.7%) | 4.96 ± 0.03 (−3.9%) | 4.90 ± 0.04 (−5.2%) |
| Zn | 4.59 | 4.59 ± 0.07 (+0.0%) | 4.45 ± 0.09 (−3.1%) | 4.42 ± 0.06 (−3.8%) | 4.34 ± 0.06 (−5.5%) | 4.27 ± 0.04 (−6.9%) |
| Dy | 3.09 | 3.06 ± 0.04 (−0.8%) | 3.03 ± 0.01 (−1.6%) | 3.00 ± 0.04 (−2.7%) | 2.96 ± 0.02 (−4.1%) | 2.96 ± 0.04 (−4.0%) |
| Bi | 2.40 | 2.44 ± 0.02 (+1.8%) | 2.38 ± 0.04 (−0.7%) | 2.43 ± 0.02 (+1.2%) | 2.34 ± 0.04 (−2.4%) | 2.34 ± 0.03 (−2.6%) |

### Over the orderings

Averaged over these orderings, with their spread and their mean error in quadrature, the volume at 300 K is 26.996 ± 0.078 Å³ per atom, the volume's expansion is 143 ± 18 × 10⁻⁶/K and the heat capacity is 3.33 ± 0.07 k per atom.

## The melt of DyZnBi2Cl11

Classical molecular dynamics of the melt in a learned interatomic potential, with diffusion from mean squared displacements and viscosity from the Green–Kubo relation. A melt has no memory of a polymorph, so this holds for the composition. The box holds 270 atoms for 82 ps, so the melt cannot part into two liquids or lose a gas as a real one might, and diffusion in so small a box is somewhat too slow. The nuclei are classical, and the potential has no explicit electrons.

A box of 270 atoms was melted at 1195 K and drawn out into a cube. Copies were run at 1.05, 1.2 and 1.35 times 650 K, a working value that was set from the runs on polymorph F3 and is not a melting point. Each settled for 12 ps and was measured for 20 ps at zero pressure, and then ran for 50 ps at its mean volume with a weak thermostat. The time step was 3 fs.

A run is left out if it swelled to over 2.5 times the volume of the crystal at rest, as when something boils off, or if its volume drifted steadily by over 6% from the first three tenths of the measured stretch to the last three. So is any run hotter than one that swelled.

| T (K) | Volume over the crystal's | Drift (%) | Kept |
| --- | --- | --- | --- |
| 680 | 1.34 ± 0.01 | 1.5 | yes |
| 780 | 1.34 ± 0.01 | 1.6 | yes |
| 880 | 1.37 ± 0.02 | -3.2 | yes |

At 880 K the volume still changed by over 3%, so the values there are rough.

### Density and heat capacity

The enthalpy is measured from the crystal at rest, whose volume is 26.25 Å³ per atom. Errors are from five blocks, and are doubled, since a melt's blocks are correlated. The density is 1.66054 × 69.053/V, where 69.053 is the mean atomic mass.

| T set (K) | T found (K) | Enthalpy (meV/atom) | V (Å³/atom) | Density (g/cm³) |
| --- | --- | --- | --- | --- |
| 680 | 700 | 243.2 ± 4.8 | 35.20 ± 0.34 | 3.258 ± 0.032 |
| 780 | 793 | 272.7 ± 4.4 | 35.06 ± 0.29 | 3.271 ± 0.027 |
| 880 | 872 | 301.8 ± 2.9 | 35.97 ± 0.63 | 3.188 ± 0.056 |

A melt that is still settling, or boiling, shows a drift. These are successive tenths of each measured stretch, as the enthalpy and V.

| Tenth | 680 K | 780 K | 880 K |
| --- | --- | --- | --- |
| 1 | 245.3, 35.06 | 263.4, 34.86 | 305.9, 37.02 |
| 2 | 250.4, 34.52 | 268.2, 34.66 | 299.0, 36.02 |
| 3 | 235.2, 35.15 | 271.9, 34.94 | 295.7, 36.44 |
| 4 | 242.9, 36.13 | 277.1, 35.25 | 302.5, 36.56 |
| 5 | 241.6, 35.44 | 274.3, 34.77 | 305.5, 36.15 |
| 6 | 237.6, 34.89 | 271.3, 34.63 | 305.2, 36.39 |
| 7 | 236.4, 34.49 | 266.4, 35.30 | 311.1, 35.12 |
| 8 | 242.6, 35.25 | 275.8, 35.55 | 284.5, 34.58 |
| 9 | 246.6, 35.69 | 281.3, 35.07 | 301.4, 35.34 |
| 10 | 253.8, 35.37 | 277.1, 35.52 | 307.1, 36.10 |

A straight line's slope is Σ (T − T̄) y / Σ (T − T̄)², with the temperatures found, and its error is from the points' errors or their scatter, whichever is larger. With y = ln V the expansion is 1.80/14825 = 121 ± 115 × 10⁻⁶/K, and with y the enthalpy the heat capacity is 5037/14825 = 0.3398 meV/K per atom, or 3.94 ± 0.38 k.

### Structure

g(r) is the density of one element's atoms at a distance r from another's, over their mean density. It was gathered in steps of 0.05 Å, and is printed in steps of 0.1 Å from the first that isn't empty.

At 680 K:

| r (Å) | Cl–Cl | Cl–Zn | Cl–Dy | Cl–Bi | Zn–Zn | Zn–Dy | Zn–Bi | Dy–Dy | Dy–Bi | Bi–Bi |
| --- | --- | --- | --- | --- | --- | --- | --- | --- | --- | --- |
| 1.95 | 0 | 0.01 | 0 | 0 | 0 | 0 | 0 | 0 | 0 | 0 |
| 2.05 | 0 | 0.71 | 0 | 0 | 0 | 0 | 0 | 0 | 0 | 0 |
| 2.15 | 0 | 5.12 | 0 | 0 | 0 | 0 | 0 | 0 | 0 | 0 |
| 2.25 | 0 | 9.24 | 0 | 0.25 | 0 | 0 | 0 | 0 | 0 | 0 |
| 2.35 | 0 | 7.41 | 0.24 | 2.91 | 0 | 0 | 0 | 0 | 0 | 0 |
| 2.45 | 0 | 3.49 | 2.20 | 5.79 | 0 | 0 | 0 | 0 | 0 | 0 |
| 2.55 | 0 | 1.36 | 6.53 | 4.48 | 0 | 0 | 0 | 0 | 0 | 0 |
| 2.65 | 0 | 0.63 | 9.16 | 2.96 | 0.05 | 0 | 0 | 0 | 0 | 0 |
| 2.75 | 0 | 0.33 | 7.11 | 2.06 | 0.19 | 0 | 0 | 0 | 0 | 0 |
| 2.85 | 0.03 | 0.24 | 4.21 | 1.70 | 0.40 | 0 | 0 | 0 | 0 | 0 |
| 2.95 | 0.13 | 0.15 | 2.02 | 1.37 | 0.80 | 0 | 0.01 | 0 | 0 | 0 |
| 3.05 | 0.38 | 0.18 | 0.98 | 1.30 | 1.50 | 0.02 | 0 | 0 | 0 | 0 |
| 3.15 | 0.84 | 0.19 | 0.51 | 1.09 | 2.00 | 0.06 | 0.05 | 0 | 0 | 0 |
| 3.25 | 1.35 | 0.19 | 0.28 | 1.06 | 2.02 | 0.28 | 0.04 | 0 | 0 | 0 |
| 3.35 | 1.96 | 0.29 | 0.20 | 0.87 | 1.97 | 0.80 | 0.25 | 0.03 | 0 | 0 |
| 3.45 | 2.33 | 0.29 | 0.15 | 0.78 | 2.28 | 1.42 | 0.52 | 0.06 | 0 | 0 |
| 3.55 | 2.44 | 0.34 | 0.14 | 0.70 | 2.66 | 1.92 | 0.94 | 0.18 | 0.04 | 0 |
| 3.65 | 2.44 | 0.45 | 0.12 | 0.64 | 3.06 | 1.93 | 1.08 | 0.83 | 0.10 | 0.06 |
| 3.75 | 2.23 | 0.53 | 0.13 | 0.58 | 2.69 | 1.84 | 1.19 | 1.10 | 0.25 | 0.05 |
| 3.85 | 1.92 | 0.60 | 0.12 | 0.51 | 3.25 | 1.55 | 1.31 | 1.86 | 0.47 | 0.19 |
| 3.95 | 1.65 | 0.67 | 0.16 | 0.48 | 2.38 | 1.69 | 1.40 | 2.96 | 0.71 | 0.25 |
| 4.05 | 1.39 | 0.74 | 0.21 | 0.46 | 1.81 | 1.60 | 1.57 | 4.26 | 0.94 | 0.49 |
| 4.15 | 1.18 | 0.83 | 0.26 | 0.45 | 1.43 | 1.87 | 1.44 | 5.19 | 1.34 | 0.77 |
| 4.25 | 1.01 | 0.82 | 0.32 | 0.48 | 0.61 | 1.99 | 1.56 | 5.00 | 1.47 | 0.88 |
| 4.35 | 0.89 | 0.87 | 0.44 | 0.54 | 0.53 | 1.75 | 1.64 | 3.80 | 1.42 | 1.08 |
| 4.45 | 0.81 | 0.89 | 0.51 | 0.57 | 0.59 | 1.86 | 1.59 | 2.89 | 1.56 | 1.25 |
| 4.55 | 0.74 | 0.96 | 0.59 | 0.64 | 0.48 | 1.44 | 1.44 | 2.34 | 1.54 | 1.19 |
| 4.65 | 0.68 | 1.02 | 0.71 | 0.66 | 0.71 | 1.23 | 1.30 | 2.01 | 1.39 | 1.19 |
| 4.75 | 0.68 | 1.03 | 0.83 | 0.72 | 0.29 | 0.76 | 1.09 | 2.00 | 1.25 | 1.19 |
| 4.85 | 0.68 | 1.03 | 0.91 | 0.79 | 0.22 | 0.74 | 1.09 | 1.86 | 1.26 | 1.28 |
| 4.95 | 0.71 | 1.04 | 1.00 | 0.85 | 0.55 | 0.45 | 0.91 | 1.52 | 1.22 | 1.36 |
| 5.05 | 0.74 | 1.13 | 1.13 | 0.87 | 0.42 | 0.40 | 0.83 | 1.71 | 1.22 | 1.31 |
| 5.15 | 0.82 | 1.21 | 1.11 | 0.96 | 0.75 | 0.35 | 0.85 | 1.34 | 1.18 | 1.15 |
| 5.25 | 0.88 | 1.28 | 1.19 | 1.01 | 0.71 | 0.31 | 0.74 | 0.94 | 1.06 | 1.19 |
| 5.35 | 0.90 | 1.34 | 1.22 | 1.09 | 0.84 | 0.34 | 0.70 | 0.73 | 0.98 | 1.24 |
| 5.45 | 0.90 | 1.37 | 1.34 | 1.12 | 0.84 | 0.37 | 0.78 | 0.66 | 0.91 | 1.20 |
| 5.55 | 0.88 | 1.37 | 1.34 | 1.17 | 1.19 | 0.41 | 0.80 | 0.36 | 0.79 | 1.12 |
| 5.65 | 0.87 | 1.33 | 1.48 | 1.19 | 0.85 | 0.49 | 0.93 | 0.34 | 0.77 | 0.99 |
| 5.75 | 0.85 | 1.23 | 1.55 | 1.23 | 1.03 | 0.62 | 0.87 | 0.32 | 0.72 | 0.94 |
| 5.85 | 0.85 | 1.18 | 1.49 | 1.23 | 0.86 | 0.68 | 0.77 | 0.34 | 0.62 | 0.98 |
| 5.95 | 0.90 | 1.06 | 1.51 | 1.22 | 1.13 | 0.85 | 1.00 | 0.39 | 0.72 | 1.01 |

At 780 K:

| r (Å) | Cl–Cl | Cl–Zn | Cl–Dy | Cl–Bi | Zn–Zn | Zn–Dy | Zn–Bi | Dy–Dy | Dy–Bi | Bi–Bi |
| --- | --- | --- | --- | --- | --- | --- | --- | --- | --- | --- |
| 1.95 | 0 | 0.01 | 0 | 0 | 0 | 0 | 0 | 0 | 0 | 0 |
| 2.05 | 0 | 0.70 | 0 | 0 | 0 | 0 | 0 | 0 | 0 | 0 |
| 2.15 | 0 | 5.02 | 0 | 0 | 0 | 0 | 0 | 0 | 0 | 0 |
| 2.25 | 0 | 9.21 | 0.01 | 0.20 | 0 | 0 | 0 | 0 | 0 | 0 |
| 2.35 | 0 | 7.15 | 0.39 | 2.94 | 0 | 0 | 0 | 0 | 0 | 0 |
| 2.45 | 0 | 3.54 | 2.52 | 5.96 | 0 | 0 | 0 | 0 | 0 | 0 |
| 2.55 | 0 | 1.49 | 6.54 | 4.67 | 0 | 0 | 0 | 0 | 0 | 0 |
| 2.65 | 0 | 0.69 | 8.64 | 2.73 | 0 | 0 | 0 | 0 | 0 | 0 |
| 2.75 | 0 | 0.39 | 6.73 | 1.89 | 0.34 | 0 | 0 | 0 | 0 | 0 |
| 2.85 | 0.04 | 0.19 | 3.97 | 1.51 | 0.40 | 0.02 | 0 | 0 | 0 | 0 |
| 2.95 | 0.17 | 0.18 | 1.90 | 1.33 | 0.63 | 0.04 | 0 | 0 | 0 | 0 |
| 3.05 | 0.41 | 0.17 | 0.96 | 1.23 | 1.34 | 0.08 | 0.02 | 0 | 0 | 0 |
| 3.15 | 0.85 | 0.18 | 0.50 | 1.10 | 2.06 | 0.17 | 0 | 0 | 0 | 0 |
| 3.25 | 1.41 | 0.19 | 0.28 | 1.07 | 2.08 | 0.26 | 0.08 | 0 | 0 | 0 |
| 3.35 | 1.87 | 0.28 | 0.22 | 0.91 | 1.99 | 1.03 | 0.19 | 0 | 0 | 0 |
| 3.45 | 2.28 | 0.29 | 0.15 | 0.79 | 3.25 | 1.78 | 0.26 | 0.03 | 0.02 | 0 |
| 3.55 | 2.40 | 0.36 | 0.14 | 0.73 | 3.36 | 2.08 | 0.57 | 0.23 | 0.04 | 0.01 |
| 3.65 | 2.36 | 0.43 | 0.11 | 0.63 | 3.41 | 2.74 | 0.81 | 0.47 | 0.13 | 0.06 |
| 3.75 | 2.12 | 0.51 | 0.15 | 0.57 | 3.81 | 2.38 | 0.89 | 1.01 | 0.32 | 0.10 |
| 3.85 | 1.93 | 0.56 | 0.15 | 0.50 | 3.60 | 2.00 | 0.99 | 1.82 | 0.48 | 0.22 |
| 3.95 | 1.64 | 0.70 | 0.19 | 0.48 | 3.03 | 1.95 | 1.29 | 2.95 | 0.73 | 0.38 |
| 4.05 | 1.39 | 0.67 | 0.21 | 0.49 | 2.42 | 2.01 | 1.17 | 3.74 | 0.91 | 0.58 |
| 4.15 | 1.21 | 0.78 | 0.27 | 0.50 | 1.79 | 1.78 | 1.13 | 4.49 | 1.16 | 0.80 |
| 4.25 | 1.06 | 0.86 | 0.34 | 0.55 | 1.48 | 1.66 | 1.19 | 4.14 | 1.27 | 1.00 |
| 4.35 | 0.90 | 0.90 | 0.40 | 0.55 | 1.01 | 1.90 | 1.27 | 3.16 | 1.18 | 1.13 |
| 4.45 | 0.81 | 0.96 | 0.51 | 0.59 | 0.74 | 1.59 | 1.12 | 1.94 | 1.22 | 1.14 |
| 4.55 | 0.76 | 0.95 | 0.57 | 0.64 | 0.60 | 1.48 | 1.07 | 1.57 | 1.16 | 1.43 |
| 4.65 | 0.70 | 0.98 | 0.68 | 0.69 | 0.44 | 1.07 | 0.99 | 1.30 | 1.19 | 1.41 |
| 4.75 | 0.68 | 1.03 | 0.81 | 0.77 | 0.46 | 0.91 | 0.88 | 1.62 | 1.20 | 1.48 |
| 4.85 | 0.68 | 1.06 | 0.84 | 0.79 | 0.37 | 0.62 | 0.72 | 1.62 | 1.35 | 1.56 |
| 4.95 | 0.71 | 1.07 | 0.95 | 0.86 | 0.33 | 0.49 | 0.81 | 1.50 | 1.40 | 1.37 |
| 5.05 | 0.75 | 1.20 | 1.06 | 0.92 | 0.53 | 0.39 | 0.68 | 1.28 | 1.29 | 1.40 |
| 5.15 | 0.82 | 1.22 | 1.16 | 0.97 | 0.54 | 0.35 | 0.75 | 1.08 | 1.26 | 1.43 |
| 5.25 | 0.87 | 1.29 | 1.15 | 1.04 | 0.56 | 0.27 | 0.77 | 0.74 | 1.18 | 1.40 |
| 5.35 | 0.89 | 1.28 | 1.20 | 1.09 | 0.60 | 0.35 | 0.74 | 0.68 | 1.06 | 1.34 |
| 5.45 | 0.89 | 1.32 | 1.28 | 1.17 | 0.81 | 0.26 | 0.69 | 0.38 | 0.99 | 1.33 |
| 5.55 | 0.88 | 1.38 | 1.34 | 1.15 | 0.75 | 0.41 | 0.75 | 0.38 | 0.91 | 1.16 |
| 5.65 | 0.86 | 1.29 | 1.36 | 1.21 | 0.85 | 0.46 | 0.74 | 0.33 | 0.82 | 1.18 |
| 5.75 | 0.84 | 1.20 | 1.36 | 1.19 | 0.92 | 0.58 | 0.86 | 0.25 | 0.73 | 1.08 |
| 5.85 | 0.86 | 1.18 | 1.45 | 1.21 | 0.90 | 0.59 | 0.87 | 0.28 | 0.78 | 1.09 |
| 5.95 | 0.88 | 1.09 | 1.41 | 1.23 | 0.90 | 0.71 | 0.90 | 0.39 | 0.79 | 0.92 |

At 880 K:

| r (Å) | Cl–Cl | Cl–Zn | Cl–Dy | Cl–Bi | Zn–Zn | Zn–Dy | Zn–Bi | Dy–Dy | Dy–Bi | Bi–Bi |
| --- | --- | --- | --- | --- | --- | --- | --- | --- | --- | --- |
| 1.95 | 0 | 0.04 | 0 | 0 | 0 | 0 | 0 | 0 | 0 | 0 |
| 2.05 | 0 | 1.12 | 0 | 0 | 0 | 0 | 0 | 0 | 0 | 0 |
| 2.15 | 0 | 5.52 | 0 | 0 | 0 | 0 | 0 | 0 | 0 | 0 |
| 2.25 | 0 | 8.55 | 0.02 | 0.40 | 0 | 0 | 0 | 0 | 0 | 0 |
| 2.35 | 0 | 6.70 | 0.50 | 3.09 | 0 | 0 | 0 | 0 | 0 | 0 |
| 2.45 | 0 | 3.43 | 2.89 | 5.83 | 0 | 0 | 0 | 0 | 0 | 0 |
| 2.55 | 0 | 1.65 | 6.76 | 4.63 | 0.06 | 0 | 0 | 0 | 0 | 0 |
| 2.65 | 0 | 0.85 | 8.44 | 2.84 | 0.05 | 0 | 0 | 0 | 0 | 0 |
| 2.75 | 0.01 | 0.47 | 6.51 | 2.00 | 0.20 | 0 | 0 | 0 | 0 | 0 |
| 2.85 | 0.05 | 0.31 | 3.81 | 1.54 | 0.64 | 0 | 0 | 0 | 0 | 0 |
| 2.95 | 0.19 | 0.22 | 2.02 | 1.36 | 0.99 | 0 | 0.01 | 0 | 0 | 0 |
| 3.05 | 0.47 | 0.22 | 1.10 | 1.24 | 1.74 | 0 | 0.02 | 0 | 0 | 0 |
| 3.15 | 0.88 | 0.26 | 0.63 | 1.07 | 1.75 | 0.13 | 0.05 | 0 | 0 | 0 |
| 3.25 | 1.39 | 0.27 | 0.37 | 0.98 | 2.10 | 0.33 | 0.13 | 0 | 0 | 0 |
| 3.35 | 1.91 | 0.27 | 0.23 | 0.87 | 2.51 | 0.92 | 0.25 | 0.03 | 0 | 0 |
| 3.45 | 2.20 | 0.33 | 0.16 | 0.86 | 1.96 | 1.12 | 0.42 | 0.09 | 0.01 | 0 |
| 3.55 | 2.33 | 0.33 | 0.16 | 0.67 | 3.13 | 1.62 | 0.82 | 0.33 | 0.05 | 0.01 |
| 3.65 | 2.30 | 0.43 | 0.14 | 0.62 | 3.13 | 1.61 | 0.98 | 0.87 | 0.17 | 0.04 |
| 3.75 | 2.10 | 0.53 | 0.16 | 0.53 | 2.83 | 1.77 | 1.09 | 1.44 | 0.29 | 0.11 |
| 3.85 | 1.86 | 0.57 | 0.18 | 0.51 | 3.04 | 1.56 | 1.11 | 2.81 | 0.42 | 0.27 |
| 3.95 | 1.63 | 0.65 | 0.22 | 0.49 | 2.39 | 1.62 | 1.50 | 3.25 | 0.72 | 0.42 |
| 4.05 | 1.38 | 0.73 | 0.20 | 0.50 | 1.88 | 1.66 | 1.27 | 4.99 | 0.93 | 0.59 |
| 4.15 | 1.26 | 0.77 | 0.28 | 0.49 | 1.77 | 1.63 | 1.31 | 4.96 | 1.02 | 0.81 |
| 4.25 | 1.06 | 0.78 | 0.37 | 0.52 | 1.31 | 1.63 | 1.26 | 5.00 | 1.37 | 0.98 |
| 4.35 | 0.91 | 0.89 | 0.37 | 0.53 | 0.92 | 1.84 | 1.30 | 3.06 | 1.38 | 1.02 |
| 4.45 | 0.84 | 0.89 | 0.47 | 0.61 | 0.72 | 2.06 | 1.25 | 2.05 | 1.25 | 1.25 |
| 4.55 | 0.77 | 0.99 | 0.57 | 0.65 | 0.87 | 1.70 | 1.16 | 1.49 | 1.13 | 1.22 |
| 4.65 | 0.73 | 1.00 | 0.69 | 0.69 | 0.45 | 1.59 | 1.10 | 1.30 | 1.27 | 1.26 |
| 4.75 | 0.70 | 1.00 | 0.75 | 0.73 | 0.47 | 1.15 | 1.03 | 1.48 | 1.29 | 1.35 |
| 4.85 | 0.70 | 1.08 | 0.84 | 0.79 | 0.37 | 1.09 | 0.99 | 1.25 | 1.27 | 1.38 |
| 4.95 | 0.71 | 1.13 | 0.95 | 0.86 | 0.49 | 0.89 | 0.97 | 1.13 | 1.21 | 1.30 |
| 5.05 | 0.78 | 1.14 | 1.03 | 0.93 | 0.53 | 0.59 | 0.94 | 1.21 | 1.19 | 1.42 |
| 5.15 | 0.82 | 1.20 | 1.13 | 0.96 | 0.58 | 0.67 | 0.83 | 1.05 | 1.06 | 1.23 |
| 5.25 | 0.87 | 1.22 | 1.15 | 1.04 | 0.82 | 0.48 | 0.75 | 0.93 | 0.99 | 1.37 |
| 5.35 | 0.89 | 1.26 | 1.19 | 1.06 | 0.67 | 0.43 | 0.82 | 0.58 | 1.04 | 1.17 |
| 5.45 | 0.88 | 1.35 | 1.29 | 1.13 | 0.69 | 0.49 | 0.78 | 0.46 | 0.91 | 1.20 |
| 5.55 | 0.88 | 1.34 | 1.32 | 1.12 | 0.81 | 0.60 | 0.69 | 0.26 | 0.85 | 1.14 |
| 5.65 | 0.86 | 1.29 | 1.41 | 1.19 | 1.05 | 0.57 | 0.78 | 0.27 | 0.85 | 1.09 |
| 5.75 | 0.86 | 1.23 | 1.42 | 1.17 | 0.92 | 0.61 | 0.76 | 0.19 | 0.73 | 1.01 |
| 5.85 | 0.87 | 1.16 | 1.47 | 1.19 | 1.13 | 0.74 | 0.78 | 0.19 | 0.71 | 0.84 |
| 5.95 | 0.89 | 1.05 | 1.43 | 1.19 | 1.04 | 0.89 | 0.80 | 0.20 | 0.71 | 0.89 |

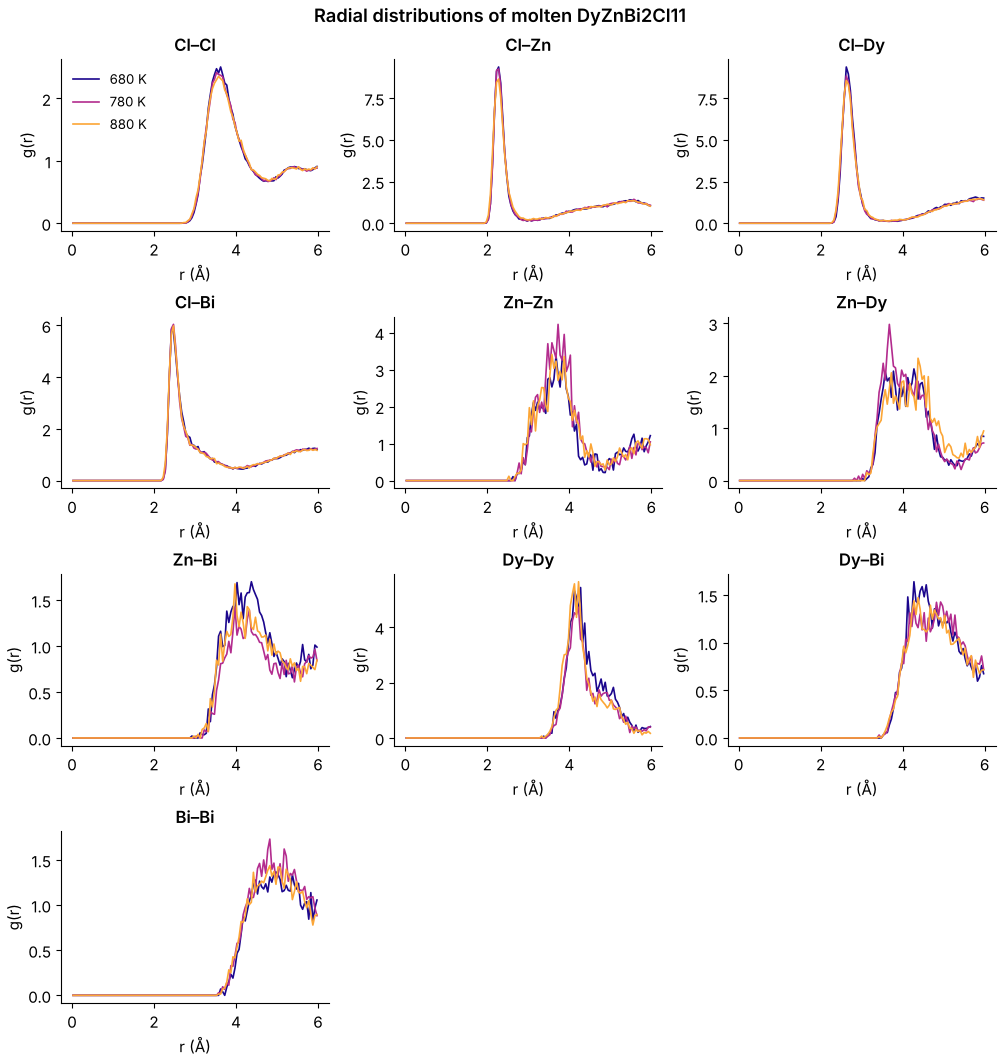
The radial distribution of each pair of elements in molten DyZnBi2Cl11, at 680, 780 and 880 K.

The number of neighbours is the integral of 4πr²ρ g(r) out to the minimum after the first peak, on the finer steps. A peak under 0.8 doesn't count, and a pair is left out unless g(r), smoothed, then falls to under 1 and under 0.6 of the peak within the range gathered.

| T (K) | Pair | Peak (Å) | Height | Minimum (Å) | Of the second round the first | Of the first round the second |
| --- | --- | --- | --- | --- | --- | --- |
| 680 | Cl–Cl | 3.62 | 2.5 | 4.80 | 9.58 | 9.58 |
| 780 | Cl–Cl | 3.53 | 2.4 | 4.80 | 9.58 | 9.58 |
| 880 | Cl–Cl | 3.58 | 2.4 | 4.85 | 9.55 | 9.55 |
| 680 | Cl–Zn | 2.27 | 9.4 | 3.00 | 0.37 | 4.04 |
| 780 | Cl–Zn | 2.27 | 9.3 | 3.10 | 0.37 | 4.09 |
| 880 | Cl–Zn | 2.27 | 8.7 | 3.05 | 0.37 | 4.02 |
| 680 | Cl–Dy | 2.62 | 9.4 | 3.70 | 0.60 | 6.58 |
| 780 | Cl–Dy | 2.62 | 8.8 | 3.65 | 0.58 | 6.41 |
| 880 | Cl–Dy | 2.62 | 8.6 | 3.65 | 0.58 | 6.38 |
| 680 | Cl–Bi | 2.43 | 5.8 | 4.15 | 1.18 | 6.50 |
| 780 | Cl–Bi | 2.48 | 6.0 | 3.95 | 1.10 | 6.06 |
| 880 | Cl–Bi | 2.48 | 6.0 | 3.95 | 1.08 | 5.93 |
| 680 | Zn–Zn | 3.83 | 3.3 | 4.85 | 1.04 | 1.04 |
| 780 | Zn–Zn | 3.73 | 4.2 | 4.90 | 1.29 | 1.29 |
| 880 | Zn–Zn | 3.58 | 3.4 | 4.90 | 1.14 | 1.14 |
| 680 | Zn–Dy | 3.58 | 2.1 | 5.30 | 1.07 | 1.07 |
| 780 | Zn–Dy | 3.68 | 3.0 | 5.30 | 1.15 | 1.15 |
| 680 | Zn–Bi | 4.38 | 1.7 | 5.40 | 2.14 | 1.07 |
| 780 | Zn–Bi | 4.33 | 1.4 | 5.45 | 1.75 | 0.88 |
| 880 | Zn–Bi | 3.98 | 1.7 | 5.60 | 2.12 | 1.06 |
| 680 | Dy–Dy | 4.28 | 5.4 | 5.70 | 2.07 | 2.07 |
| 780 | Dy–Dy | 4.23 | 4.7 | 5.80 | 1.73 | 1.73 |
| 680 | Dy–Bi | 4.58 | 1.6 | 5.85 | 2.50 | 1.25 |

### Diffusion

The mean squared displacement of Cl, in Å²:

| Time (ps) | 680 K | 780 K | 880 K |
| --- | --- | --- | --- |
| 0.1 | 0.25 | 0.28 | 0.31 |
| 0.2 | 0.53 | 0.60 | 0.69 |
| 0.3 | 0.75 | 0.86 | 0.99 |
| 0.4 | 0.95 | 1.10 | 1.30 |
| 0.7 | 1.45 | 1.71 | 2.09 |
| 1.2 | 2.07 | 2.49 | 3.18 |
| 1.9 | 2.71 | 3.37 | 4.47 |
| 3.1 | 3.61 | 4.64 | 6.38 |
| 5.0 | 4.95 | 6.59 | 9.06 |
| 7.5 | 6.61 | 8.87 | 12.38 |
| 10.0 | 8.11 | 10.76 | 15.53 |
| 12.5 | 9.51 | 12.76 | 18.61 |
| 15.0 | 11.11 | 14.80 | 21.97 |
| 17.5 | 12.54 | 16.72 | 25.50 |
| 20.0 | 14.25 | 18.91 | 28.15 |

The mean squared displacement of Zn, in Å²:

| Time (ps) | 680 K | 780 K | 880 K |
| --- | --- | --- | --- |
| 0.1 | 0.15 | 0.17 | 0.19 |
| 0.2 | 0.38 | 0.41 | 0.49 |
| 0.3 | 0.54 | 0.58 | 0.72 |
| 0.4 | 0.67 | 0.72 | 0.91 |
| 0.7 | 0.97 | 1.04 | 1.43 |
| 1.2 | 1.36 | 1.49 | 2.11 |
| 1.9 | 1.77 | 2.03 | 2.90 |
| 3.1 | 2.34 | 2.86 | 4.14 |
| 5.0 | 3.20 | 4.03 | 5.92 |
| 7.5 | 4.42 | 5.52 | 8.38 |
| 10.0 | 5.73 | 6.50 | 10.92 |
| 12.5 | 7.27 | 7.96 | 13.87 |
| 15.0 | 8.83 | 9.64 | 16.81 |
| 17.5 | 10.57 | 10.76 | 19.19 |
| 20.0 | 12.23 | 12.48 | 22.18 |

The mean squared displacement of Dy, in Å²:

| Time (ps) | 680 K | 780 K | 880 K |
| --- | --- | --- | --- |
| 0.1 | 0.07 | 0.08 | 0.09 |
| 0.2 | 0.19 | 0.22 | 0.24 |
| 0.3 | 0.28 | 0.34 | 0.37 |
| 0.4 | 0.36 | 0.44 | 0.49 |
| 0.7 | 0.54 | 0.69 | 0.81 |
| 1.2 | 0.77 | 1.00 | 1.22 |
| 1.9 | 0.98 | 1.34 | 1.70 |
| 3.1 | 1.25 | 1.85 | 2.39 |
| 5.0 | 1.63 | 2.66 | 3.40 |
| 7.5 | 2.06 | 3.67 | 4.58 |
| 10.0 | 2.49 | 4.52 | 5.78 |
| 12.5 | 2.93 | 5.55 | 7.31 |
| 15.0 | 3.38 | 6.72 | 8.84 |
| 17.5 | 3.75 | 7.84 | 10.53 |
| 20.0 | 4.40 | 8.96 | 11.71 |

The mean squared displacement of Bi, in Å²:

| Time (ps) | 680 K | 780 K | 880 K |
| --- | --- | --- | --- |
| 0.1 | 0.06 | 0.07 | 0.08 |
| 0.2 | 0.21 | 0.23 | 0.26 |
| 0.3 | 0.38 | 0.42 | 0.49 |
| 0.4 | 0.55 | 0.62 | 0.72 |
| 0.7 | 1.01 | 1.15 | 1.39 |
| 1.2 | 1.55 | 1.80 | 2.30 |
| 1.9 | 2.06 | 2.49 | 3.33 |
| 3.1 | 2.83 | 3.45 | 4.87 |
| 5.0 | 3.94 | 4.96 | 7.10 |
| 7.5 | 5.30 | 6.86 | 9.69 |
| 10.0 | 6.43 | 8.48 | 12.03 |
| 12.5 | 7.45 | 10.11 | 14.35 |
| 15.0 | 8.71 | 11.51 | 16.44 |
| 17.5 | 9.71 | 12.69 | 19.23 |
| 20.0 | 10.42 | 14.87 | 21.49 |

D is a sixth of the slope between a tenth and four tenths of the run, with an error from resampling the atoms. The table has it in 10⁻⁵ cm²/s, which is a tenth of an Å²/ps.

| Element | 680 K | 780 K | 880 K |
| --- | --- | --- | --- |
| Cl | 1.02 ± 0.07 | 1.35 ± 0.07 | 2.14 ± 0.11 |
| Zn | 1.01 ± 0.17 | 0.93 ± 0.24 | 1.81 ± 0.29 |
| Dy | 0.30 ± 0.04 | 0.70 ± 0.09 | 0.95 ± 0.12 |
| Bi | 0.73 ± 0.13 | 1.05 ± 0.11 | 1.58 ± 0.19 |

### Ionic conductivity

If the ions moved independently with their nominal charges, σ would be Σ N q² D / (V kT), which is 16.02 S/cm when q is in e, D in Å²/ps, V in Å³ and kT in eV. At 680 K that is 16.02 × (198 × 1² × 0.1015 + 18 × 2² × 0.1009 + 18 × 3² × 0.0298 + 36 × 3² × 0.0725)/(9503 × 0.0586) = 1.60 S/cm. Ions that are bound in a complex move together and carry less. So the second value uses the growth of the squared total dipole, Σ q r, between 1 and 3 ps, in the place of 6 t Σ N q² D. Its error is from five blocks.

| T (K) | Independent (S/cm) | Dipole's growth over 6 t V (e²/Å ps) | Together (S/cm) |
| --- | --- | --- | --- |
| 680 | 1.60 ± 0.13 | 3.07e-3 ± 5.91e-4 | 0.84 ± 0.16 |
| 780 | 1.98 ± 0.11 | 2.60e-3 ± 5.51e-4 | 0.62 ± 0.13 |
| 880 | 2.65 ± 0.16 | 4.56e-3 ± 9.48e-4 | 0.96 ± 0.20 |

### Viscosity

The viscosity is V/kT times the integral of a shear stress's correlation with itself. Five independent shear stresses were followed, each in two halves of the run, and the error is the standard error of those ten. The table has the integral in mPa s against its upper limit.

| Limit (ps) | 680 K | 780 K | 880 K |
| --- | --- | --- | --- |
| 0.2 | 0.85 ± 0.04 | 0.84 ± 0.05 | 0.71 ± 0.03 |
| 0.4 | 1.13 ± 0.06 | 1.11 ± 0.09 | 0.97 ± 0.06 |
| 0.6 | 1.35 ± 0.10 | 1.32 ± 0.13 | 1.15 ± 0.08 |
| 0.8 | 1.56 ± 0.12 | 1.48 ± 0.18 | 1.22 ± 0.10 |
| 1.0 | 1.79 ± 0.16 | 1.63 ± 0.23 | 1.29 ± 0.12 |
| 1.2 | 1.99 ± 0.18 | 1.78 ± 0.25 | 1.35 ± 0.15 |
| 1.4 | 2.14 ± 0.18 | 1.92 ± 0.30 | 1.43 ± 0.19 |
| 1.6 | 2.27 ± 0.20 | 2.05 ± 0.32 | 1.53 ± 0.21 |
| 1.8 | 2.39 ± 0.23 | 2.20 ± 0.35 | 1.61 ± 0.23 |
| 2.0 | 2.48 ± 0.26 | 2.28 ± 0.38 | 1.72 ± 0.25 |
| 2.2 | 2.60 ± 0.29 | 2.34 ± 0.38 | 1.81 ± 0.27 |
| 2.4 | 2.64 ± 0.31 | 2.36 ± 0.39 | 1.90 ± 0.29 |
| 2.6 | 2.76 ± 0.33 | 2.40 ± 0.40 | 1.93 ± 0.30 |
| 2.8 | 2.87 ± 0.36 | 2.41 ± 0.41 | 1.97 ± 0.31 |
| 3.0 | 2.98 ± 0.39 | 2.44 ± 0.41 | 2.00 ± 0.35 |
| 3.2 | 3.12 ± 0.41 | 2.49 ± 0.42 | 2.02 ± 0.37 |
| 3.4 | 3.27 ± 0.42 | 2.52 ± 0.43 | 2.05 ± 0.41 |
| 3.6 | 3.37 ± 0.46 | 2.54 ± 0.45 | 2.10 ± 0.44 |
| 3.8 | 3.49 ± 0.51 | 2.55 ± 0.45 | 2.16 ± 0.46 |
| 4.0 | 3.63 ± 0.56 | 2.54 ± 0.48 | 2.23 ± 0.48 |

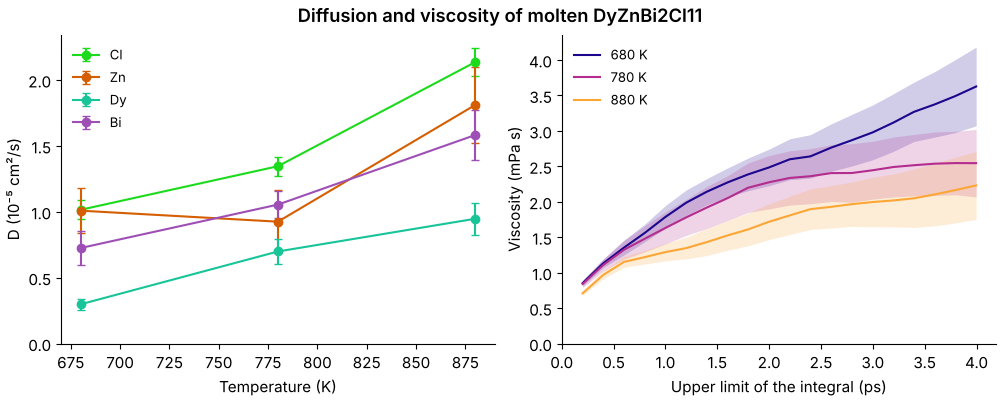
Each element's diffusion coefficient in molten DyZnBi2Cl11 against temperature (left), and the Green–Kubo integral of its shear stress with its standard error (right). Its noise grows with the limit, so a viscosity is read from the first stretch that rises by under 15%, if there is one, and leaves out any later drift.

Noise grows with the limit, so the value taken is the mean over the first stretch, from 0.6, 1, 1.4 or 2 ps to twice that, in which the integral rises by under 15%. Half that stretch's change is added to its error in quadrature. Failing such a stretch the last is used, and gives only a lower limit if the rise is larger than the error. At 680 K it is over 3.02 ± 0.69 mPa s, from 2 to 4 ps. At 780 K it is 2.44 ± 0.44 mPa s, from 2 to 4 ps. At 880 K it is over 1.99 ± 0.44 mPa s, from 2 to 4 ps.

## Core-level photoemission of DyZnBi2Cl11, polymorph F3

A core electron's binding energy is the cost of taking it out, and has two parts. The first is the depth of its level in the ground state, which follows the electrostatic potential at the atom. The second is the energy that the other electrons gain as they screen the hole. The second's change between crystals can outweigh the first's, so both are calculated. What the hole adds to the depth is E(hole) − E(ground) + the level in that supercell + the images' correction, or in a metal less the Fermi level in place of that correction. Softer PAW files move the zero of all levels, so a supercell's level differs from that in the crystal's own cell.

The depths come from the crystal's own cell, in r²SCAN at a cutoff of 500 eV, on the structure that r²SCAN+rVV10 relaxed. They are repeated in LAK, a meta-GGA of another design, for an error bar. A level includes exchange and correlation, and feels the potential over its own shell, so its shifts differ from shell to shell, and from those of the electrostatic potential at the core. The holes are made one at a time in supercells, in the same functional at 450 eV with the atoms held, and with softer PAW files for the atoms that only screen. They are made on sites that are picked to differ in depth and in neighbours, and each other site takes the screening of the one that is most like it in both.

Every energy with a hole holds a constant of that atom's PAW file, so the sums below aren't binding energies, and only their differences between crystals or sites have meaning. Each crystal's energies are counted from its own valence top, or from its Fermi level if it has no gap. A spectrometer counts from the Fermi level, whose place in a gap depends on the sample, so a measurement would shift all of one insulator's lines together, and their spacings are the safer test. Spin–orbit partners, multiplets and satellites aren't calculated.

Orderings of polymorph F3: F3-18, P1, 45 atoms, standing for orderings with 66% of the polymorph's weight at 300 K; F3-1, P1, 45 atoms, standing for orderings with 31% of the polymorph's weight at 300 K. The 4f shell of Dy is frozen in the core, without spin.

For reference, BiCl3, DyCl3 and ZnCl2 are relaxed in the same way and put through the same calculation. They made up the lowest mixture of competing phases at 0 K in the learned potential of the structure search. DFT may favour another mixture, so a sample that split could hold other phases, with other spectra.

### DyZnBi2Cl11, polymorph F3, ordering F3-18

Within 0.02 Å its space group is P1, and its cell of 45 atoms has these vectors in Å, which fix x, y and z: a₁ = (6.2803, 0.0255, -0.0086); a₂ = (2.4744, 10.8975, 0.0028); a₃ = (1.7648, 4.2870, 17.3002). Each atom's number in VASP's tables for this cell (a supercell has its own), its site and its fractional coordinates are:

(This output is printed above, under “Field gradients at the nuclei of DyZnBi2Cl11, polymorph F3”.)

(This table is printed above, under “Field gradients at the nuclei of DyZnBi2Cl11, polymorph F3”.)

The ground state in r²SCAN, on a 4×2×2 mesh, where the highest filled level is at -0.1087 and the lowest empty one at 3.6457 eV. Its core levels, by atom, are:

```
       N       E                     dE             d eps       ncg     rms          rms(c)
DAV:   8    -0.742078331038E+03   -0.61193E-05   -0.25612E-05  4224   0.794E-02
   1 F= -.74207833E+03 E0= -.74207833E+03  d E =-.465143E-44

the core state eigenenergies are
   1-  1s  -2776.5099  2s   -254.5255  2p   -193.4168
   2-  1s  -2776.6683  2s   -254.7023  2p   -193.5919
   3-  1s  -2776.0013  2s   -254.0102  2p   -192.9021
   4-  1s  -2776.2181  2s   -254.2718  2p   -193.1596
   5-  1s  -2776.2586  2s   -254.3143  2p   -193.2019
   6-  1s  -2776.6954  2s   -254.7270  2p   -193.6170
   7-  1s  -2775.9373  2s   -253.9850  2p   -192.8733
   8-  1s  -2776.2872  2s   -254.3240  2p   -193.2133
   9-  1s  -2776.6432  2s   -254.6479  2p   -193.5401
  10-  1s  -2776.1334  2s   -254.1531  2p   -193.0441
  11-  1s  -2776.7540  2s   -254.7958  2p   -193.6847
  12-  1s  -2776.7128  2s   -254.7340  2p   -193.6246
  13-  1s  -2776.1320  2s   -254.1786  2p   -193.0670
  14-  1s  -2776.2078  2s   -254.2509  2p   -193.1397
  15-  1s  -2776.6185  2s   -254.6472  2p   -193.5373
  16-  1s  -2776.4918  2s   -254.5447  2p   -193.4326
  17-  1s  -2776.1933  2s   -254.2445  2p   -193.1325
  18-  1s  -2776.2652  2s   -254.3270  2p   -193.2140
  19-  1s  -2776.6636  2s   -254.7066  2p   -193.5952
  20-  1s  -2776.7699  2s   -254.7847  2p   -193.6758
  21-  1s  -2776.1969  2s   -254.2321  2p   -193.1216
  22-  1s  -2776.2060  2s   -254.2349  2p   -193.1251
  23-  1s  -2776.1491  2s   -254.1894  2p   -193.0784
  24-  1s  -2776.5331  2s   -254.5535  2p   -193.4444
  25-  1s  -2776.8377  2s   -254.8541  2p   -193.7450
  26-  1s  -2776.3645  2s   -254.4153  2p   -193.3034
  27-  1s  -2776.3409  2s   -254.3737  2p   -193.2635
  28-  1s  -2776.3288  2s   -254.3837  2p   -193.2713
  29-  1s  -2776.7185  2s   -254.7530  2p   -193.6426
  30-  1s  -2776.6313  2s   -254.6634  2p   -193.5531
  31-  1s  -2776.7573  2s   -254.7788  2p   -193.6693
  32-  1s  -2776.7781  2s   -254.8211  2p   -193.7097
  33-  1s  -2776.6067  2s   -254.6631  2p   -193.5506
  34-  1s  -9583.3151  2s  -1173.4240  2p  -1020.3386  3s   -132.3629  3p    -85.7642
  35-  1s  -9583.4597  2s  -1173.5618  2p  -1020.4770  3s   -132.4959  3p    -85.8968
  36-  1s  -9583.3568  2s  -1173.4681  2p  -1020.3826  3s   -132.4015  3p    -85.8024
  37-  1s -53810.7113  2s  -8996.7180  2p  -7990.2917  3s  -2019.2375  3p  -1709.0629
       3d  -1311.1362  4s   -408.8616  4p   -305.8487  4d   -165.0413  4f    -10.4171
       5s    -50.2401
  38-  1s -53810.5797  2s  -8996.5920  2p  -7990.1651  3s  -2019.1210  3p  -1708.9464
       3d  -1311.0185  4s   -408.7602  4p   -305.7488  4d   -164.9437  4f    -10.3321
       5s    -50.1777
  39-  1s -53810.5218  2s  -8996.5333  2p  -7990.1064  3s  -2019.0609  3p  -1708.8862
       3d  -1310.9586  4s   -408.6980  4p   -305.6864  4d   -164.8810  4f    -10.2675
       5s    -50.1098
  40-  1s -90864.4029  2s -16367.9430  2p -14008.1247  3s  -3969.5583  3p  -3293.6908
       3d  -2617.3582  4s   -921.0284  4p   -698.4738  4d   -444.0425  4f   -163.9427
       5p    -98.3254
  41-  1s -90863.8598  2s -16367.4071  2p -14007.5883  3s  -3969.0286  3p  -3293.1612
       3d  -2616.8282  4s   -920.5061  4p   -697.9523  4d   -443.5217  4f   -163.4227
       5p    -97.8171
  42-  1s -90864.2447  2s -16367.7874  2p -14007.9689  3s  -3969.4056  3p  -3293.5381
       3d  -2617.2051  4s   -920.8800  4p   -698.3259  4d   -443.8950  4f   -163.7956
       5p    -98.1879
  43-  1s -90864.2416  2s -16367.7821  2p -14007.9638  3s  -3969.3981  3p  -3293.5306
       3d  -2617.1978  4s   -920.8698  4p   -698.3154  4d   -443.8843  4f   -163.7846
       5p    -98.1722
  44-  1s -90864.1730  2s -16367.7179  2p -14007.8992  3s  -3969.3381  3p  -3293.4707
       3d  -2617.1376  4s   -920.8150  4p   -698.2612  4d   -443.8305  4f   -163.7314
       5p    -98.1278
  45-  1s -90864.2510  2s -16367.7940  2p -14007.9756  3s  -3969.4112  3p  -3293.5437
       3d  -2617.2109  4s   -920.8845  4p   -698.3303  4d   -443.8994  4f   -163.7999
       5p    -98.1907
```

The ground state in LAK, on a 4×2×2 mesh, where the highest filled level is at -0.1107 and the lowest empty one at 3.8705 eV. Its core levels, by atom, are:

```
       N       E                     dE             d eps       ncg     rms          rms(c)
DAV:   9     0.470993771758E+03   -0.80659E-05   -0.19625E-05  4528   0.438E-02
   1 F= 0.47099377E+03 E0= 0.47099377E+03  d E =-.517548E-99

the core state eigenenergies are
   1-  1s  -2781.2939  2s   -257.1582  2p   -195.8987
   2-  1s  -2781.4746  2s   -257.3530  2p   -196.0924
   3-  1s  -2780.7942  2s   -256.6446  2p   -195.3860
   4-  1s  -2781.0093  2s   -256.9090  2p   -195.6468
   5-  1s  -2781.0313  2s   -256.9353  2p   -195.6728
   6-  1s  -2781.4796  2s   -257.3643  2p   -196.1032
   7-  1s  -2780.7182  2s   -256.6138  2p   -195.3519
   8-  1s  -2781.0899  2s   -256.9695  2p   -195.7088
   9-  1s  -2781.4269  2s   -257.2775  2p   -196.0190
  10-  1s  -2780.8967  2s   -256.7643  2p   -195.5046
  11-  1s  -2781.5244  2s   -257.4196  2p   -196.1577
  12-  1s  -2781.5039  2s   -257.3697  2p   -196.1100
  13-  1s  -2780.9325  2s   -256.8230  2p   -195.5615
  14-  1s  -2780.9937  2s   -256.8810  2p   -195.6197
  15-  1s  -2781.4045  2s   -257.2845  2p   -196.0237
  16-  1s  -2781.2710  2s   -257.1737  2p   -195.9113
  17-  1s  -2780.9921  2s   -256.8900  2p   -195.6279
  18-  1s  -2781.0447  2s   -256.9539  2p   -195.6910
  19-  1s  -2781.4467  2s   -257.3366  2p   -196.0752
  20-  1s  -2781.5567  2s   -257.4158  2p   -196.1567
  21-  1s  -2780.9836  2s   -256.8624  2p   -195.6018
  22-  1s  -2780.9765  2s   -256.8572  2p   -195.5964
  23-  1s  -2780.9370  2s   -256.8224  2p   -195.5613
  24-  1s  -2781.3232  2s   -257.1935  2p   -195.9335
  25-  1s  -2781.6487  2s   -257.5089  2p   -196.2497
  26-  1s  -2781.1684  2s   -257.0652  2p   -195.8032
  27-  1s  -2781.1006  2s   -256.9877  2p   -195.7264
  28-  1s  -2781.0973  2s   -257.0016  2p   -195.7391
  29-  1s  -2781.4880  2s   -257.3782  2p   -196.1166
  30-  1s  -2781.3979  2s   -257.2822  2p   -196.0211
  31-  1s  -2781.5682  2s   -257.4348  2p   -196.1752
  32-  1s  -2781.5371  2s   -257.4296  2p   -196.1680
  33-  1s  -2781.3856  2s   -257.2923  2p   -196.0295
  34-  1s  -9595.0141  2s  -1178.9375  2p  -1026.5699  3s   -134.9619  3p    -87.9958
  35-  1s  -9595.1656  2s  -1179.0823  2p  -1026.7154  3s   -135.0967  3p    -88.1301
  36-  1s  -9595.0497  2s  -1178.9756  2p  -1026.6079  3s   -134.9974  3p    -88.0313
  37-  1s -53841.0201  2s  -9014.5398  2p  -8009.6520  3s  -2026.5736  3p  -1716.7881
       3d  -1320.1239  4s   -412.6221  4p   -309.5741  4d   -168.5503  4f    -12.6000
       5s    -50.9137
  38-  1s -53840.8557  2s  -9014.3824  2p  -8009.4937  3s  -2026.4271  3p  -1716.6416
       3d  -1319.9760  4s   -412.4930  4p   -309.4467  4d   -168.4257  4f    -12.4894
       5s    -50.8317
  39-  1s -53840.7991  2s  -9014.3246  2p  -8009.4361  3s  -2026.3677  3p  -1716.5822
       3d  -1319.9168  4s   -412.4309  4p   -309.3843  4d   -168.3629  4f    -12.4245
       5s    -50.7624
  40-  1s -90899.6775  2s -16390.9861  2p -14033.5399  3s  -3980.1645  3p  -3304.9323
       3d  -2629.9812  4s   -926.1467  4p   -703.5268  4d   -449.2233  4f   -168.6653
       5p   -100.1891
  41-  1s -90899.0832  2s -16390.3982  2p -14032.9515  3s  -3979.5830  3p  -3304.3509
       3d  -2629.3994  4s   -925.5734  4p   -702.9542  4d   -448.6514  4f   -168.0944
       5p    -99.6356
  42-  1s -90899.5332  2s -16390.8447  2p -14033.3983  3s  -3980.0261  3p  -3304.7940
       3d  -2629.8425  4s   -926.0129  4p   -703.3936  4d   -449.0906  4f   -168.5330
       5p   -100.0681
  43-  1s -90899.5468  2s -16390.8564  2p -14033.4103  3s  -3980.0351  3p  -3304.8030
       3d  -2629.8518  4s   -926.0184  4p   -703.3987  4d   -449.0954  4f   -168.5374
       5p   -100.0651
  44-  1s -90899.4462  2s -16390.7596  2p -14033.3130  3s  -3979.9432  3p  -3304.7111
       3d  -2629.7595  4s   -925.9329  4p   -703.3138  4d   -449.0110  4f   -168.4538
       5p    -99.9951
  45-  1s -90899.5299  2s -16390.8418  2p -14033.3955  3s  -3980.0217  3p  -3304.7896
       3d  -2629.8383  4s   -926.0066  4p   -703.3873  4d   -449.0842  4f   -168.5264
       5p   -100.0578
```

A level's depth is the highest filled level less its own energy:

| Site | Shell | Depth in r²SCAN (eV) | Depth in LAK (eV) |
| --- | --- | --- | --- |
| Cl1 | 2p | 193.308 | 195.788 |
| Cl2 | 2p | 193.483 | 195.982 |
| Cl3 | 2p | 192.793 | 195.275 |
| Cl4 | 2p | 193.051 | 195.536 |
| Cl5 | 2p | 193.093 | 195.562 |
| Cl6 | 2p | 193.508 | 195.992 |
| Cl7 | 2p | 192.765 | 195.241 |
| Cl8 | 2p | 193.105 | 195.598 |
| Cl9 | 2p | 193.431 | 195.908 |
| Cl10 | 2p | 192.935 | 195.394 |
| Cl11 | 2p | 193.576 | 196.047 |
| Cl12 | 2p | 193.516 | 195.999 |
| Cl13 | 2p | 192.958 | 195.451 |
| Cl14 | 2p | 193.031 | 195.509 |
| Cl15 | 2p | 193.429 | 195.913 |
| Cl16 | 2p | 193.324 | 195.801 |
| Cl17 | 2p | 193.024 | 195.517 |
| Cl18 | 2p | 193.105 | 195.580 |
| Cl19 | 2p | 193.487 | 195.964 |
| Cl20 | 2p | 193.567 | 196.046 |
| Cl21 | 2p | 193.013 | 195.491 |
| Cl22 | 2p | 193.016 | 195.486 |
| Cl23 | 2p | 192.970 | 195.451 |
| Cl24 | 2p | 193.336 | 195.823 |
| Cl25 | 2p | 193.636 | 196.139 |
| Cl26 | 2p | 193.195 | 195.692 |
| Cl27 | 2p | 193.155 | 195.616 |
| Cl28 | 2p | 193.163 | 195.628 |
| Cl29 | 2p | 193.534 | 196.006 |
| Cl30 | 2p | 193.444 | 195.910 |
| Cl31 | 2p | 193.561 | 196.064 |
| Cl32 | 2p | 193.601 | 196.057 |
| Cl33 | 2p | 193.442 | 195.919 |
| Zn1 | 2p | 1020.230 | 1026.459 |
| Zn2 | 2p | 1020.368 | 1026.605 |
| Zn3 | 2p | 1020.274 | 1026.497 |
| Dy1 | 3d | 1311.027 | 1320.013 |
| Dy2 | 3d | 1310.910 | 1319.865 |
| Dy3 | 3d | 1310.850 | 1319.806 |
| Bi1 | 4f | 163.834 | 168.555 |
| Bi2 | 4f | 163.314 | 167.984 |
| Bi3 | 4f | 163.687 | 168.422 |
| Bi4 | 4f | 163.676 | 168.427 |
| Bi5 | 4f | 163.623 | 168.343 |
| Bi6 | 4f | 163.691 | 168.416 |

Its holes are made in a supercell of 90 atoms, in which a hole's images lie at least 11.5 Å away. The electron leaves the cell, whose charge a uniform background cancels.

The charge's images are screened by the electrons' permittivity, which r²SCAN gives, for independent particles and at zero frequency, as:

```
  frequency dependent      REAL DIELECTRIC FUNCTION (independent particle, no local field effects) density-density
     E(ev)        X           Y           Z
  ------------------------------------------------
    0.000000    4.090168    4.494480    4.202513
```

Only the diagonal is shown and used.

With it, Ewald's sum for a point charge in this supercell gives 0.340 eV, which the images have taken off the hole's energy and is added back.

A hole in Cl1's 2p shell, on a 2×2×1 mesh. The settings with the hole are below, and then the last cycles without it and with it.

```
ENCUT = 450
LREAL = Auto
NBANDS = 338
ISMEAR = 0
SIGMA = 0.03
METAGGA = R2SCAN
ICORELEVEL = 2
CLNT = 1
CLN = 2
CLL = 1
CLZ = 1
NELECT = 648.0

       N       E                     dE             d eps       ncg     rms          rms(c)
DAV:   7    -0.148596111292E+04   -0.16855E-03   -0.36123E-03  3616   0.235E-01    0.105E-01
DAV:   8    -0.148596107142E+04    0.41504E-04   -0.46635E-04  1928   0.148E-01
   1 F= -.14859611E+04 E0= -.14859611E+04  d E =-.208726E-24
the core state eigenenergies are
   1-  1s  -2776.0322  2s   -254.0483  2p   -192.9396

       N       E                     dE             d eps       ncg     rms          rms(c)
DAV:  18    -0.157393038917E+04   -0.15418E-03   -0.18664E-03  3136   0.854E-02    0.131E-01
DAV:  19    -0.157393043113E+04   -0.41965E-04   -0.10803E-04  1568   0.326E-02
   1 F= -.15739304E+04 E0= -.15739304E+04  d E =-.707208E-15
```

VASP's list of core levels for the supercell without the hole has it at -192.9396 eV. So the hole adds (-1573.930) − (-1485.961) + (-192.940) + 0.340 = -280.569 eV to the level's depth.

A hole in Cl7's 2p shell, on a 2×2×1 mesh. The settings with the hole are below, and then the last cycles without it and with it.

```
ENCUT = 450
LREAL = Auto
NBANDS = 338
ISMEAR = 0
SIGMA = 0.03
METAGGA = R2SCAN
ICORELEVEL = 2
CLNT = 1
CLN = 2
CLL = 1
CLZ = 1
NELECT = 648.0

       N       E                     dE             d eps       ncg     rms          rms(c)
DAV:   7    -0.148596193279E+04   -0.16779E-03   -0.37194E-03  3648   0.238E-01    0.107E-01
DAV:   8    -0.148596188996E+04    0.42832E-04   -0.47933E-04  1952   0.150E-01
   1 F= -.14859619E+04 E0= -.14859619E+04  d E =-.103365E-23
the core state eigenenergies are
   1-  1s  -2775.4592  2s   -253.5060  2p   -192.3944

       N       E                     dE             d eps       ncg     rms          rms(c)
DAV:  20    -0.157429512864E+04    0.11469E-03   -0.30775E-04  2080   0.657E-02    0.144E-01
DAV:  21    -0.157429510982E+04    0.18815E-04   -0.45441E-04  2332   0.508E-02
   1 F= -.15742951E+04 E0= -.15742951E+04  d E =-.496614E-21
```

VASP's list of core levels for the supercell without the hole has it at -192.3944 eV. So the hole adds (-1574.295) − (-1485.962) + (-192.394) + 0.340 = -280.388 eV to the level's depth.

A hole in Cl9's 2p shell, on a 2×2×1 mesh. The settings with the hole are below, and then the last cycles without it and with it.

```
ENCUT = 450
LREAL = Auto
NBANDS = 338
ISMEAR = 0
SIGMA = 0.03
METAGGA = R2SCAN
ICORELEVEL = 2
CLNT = 1
CLN = 2
CLL = 1
CLZ = 1
NELECT = 648.0

       N       E                     dE             d eps       ncg     rms          rms(c)
DAV:   7    -0.148595847562E+04   -0.17232E-03   -0.36706E-03  3608   0.236E-01    0.106E-01
DAV:   8    -0.148595843153E+04    0.44093E-04   -0.47461E-04  1944   0.149E-01
   1 F= -.14859584E+04 E0= -.14859584E+04  d E =-.954959E-24
the core state eigenenergies are
   1-  1s  -2776.1689  2s   -254.1739  2p   -193.0661

       N       E                     dE             d eps       ncg     rms          rms(c)
DAV:  17    -0.157354714185E+04   -0.25010E-03   -0.37671E-03  2920   0.111E-01    0.121E-01
DAV:  18    -0.157354707472E+04    0.67130E-04   -0.23845E-04  1768   0.615E-02
   1 F= -.15735471E+04 E0= -.15735471E+04  d E =-.689157E-15
```

VASP's list of core levels for the supercell without the hole has it at -193.0661 eV. So the hole adds (-1573.547) − (-1485.958) + (-193.066) + 0.340 = -280.315 eV to the level's depth.

A hole in Cl11's 2p shell, on a 2×2×1 mesh. The settings with the hole are below, and then the last cycles without it and with it.

```
ENCUT = 450
LREAL = Auto
NBANDS = 338
ISMEAR = 0
SIGMA = 0.03
METAGGA = R2SCAN
ICORELEVEL = 2
CLNT = 1
CLN = 2
CLL = 1
CLZ = 1
NELECT = 648.0

       N       E                     dE             d eps       ncg     rms          rms(c)
DAV:   7    -0.148596250818E+04   -0.16924E-03   -0.35814E-03  3592   0.234E-01    0.105E-01
DAV:   8    -0.148596246786E+04    0.40310E-04   -0.46239E-04  1912   0.148E-01
   1 F= -.14859625E+04 E0= -.14859625E+04  d E =-.206131E-23
the core state eigenenergies are
   1-  1s  -2776.2695  2s   -254.3121  2p   -193.2010

       N       E                     dE             d eps       ncg     rms          rms(c)
DAV:  18    -0.157360908857E+04   -0.14511E-03   -0.15017E-03  2808   0.735E-02    0.107E-01
DAV:  19    -0.157360909132E+04   -0.27491E-05   -0.49764E-05  1568   0.218E-02
   1 F= -.15736091E+04 E0= -.15736091E+04  d E =-.154497E-17
```

VASP's list of core levels for the supercell without the hole has it at -193.2010 eV. So the hole adds (-1573.609) − (-1485.962) + (-193.201) + 0.340 = -280.508 eV to the level's depth.

A hole in Cl19's 2p shell, on a 2×2×1 mesh. The settings with the hole are below, and then the last cycles without it and with it.

```
ENCUT = 450
LREAL = Auto
NBANDS = 338
ISMEAR = 0
SIGMA = 0.03
METAGGA = R2SCAN
ICORELEVEL = 2
CLNT = 1
CLN = 2
CLL = 1
CLZ = 1
NELECT = 648.0

       N       E                     dE             d eps       ncg     rms          rms(c)
DAV:   7    -0.148596048745E+04   -0.17354E-03   -0.35530E-03  3592   0.234E-01    0.104E-01
DAV:   8    -0.148596044470E+04    0.42751E-04   -0.46365E-04  1912   0.149E-01
   1 F= -.14859604E+04 E0= -.14859604E+04  d E =-.707034E-24
the core state eigenenergies are
   1-  1s  -2776.1897  2s   -254.2314  2p   -193.1201

       N       E                     dE             d eps       ncg     rms          rms(c)
DAV:  19    -0.157336561487E+04    0.27152E-03   -0.81757E-04  3104   0.695E-02    0.261E-01
DAV:  20    -0.157336556200E+04    0.52862E-04   -0.17745E-04  1728   0.387E-02
   1 F= -.15733656E+04 E0= -.15733656E+04  d E =-.103429E-17
```

VASP's list of core levels for the supercell without the hole has it at -193.1201 eV. So the hole adds (-1573.366) − (-1485.960) + (-193.120) + 0.340 = -280.186 eV to the level's depth.

A hole in Cl25's 2p shell, on a 2×2×1 mesh. The settings with the hole are below, and then the last cycles without it and with it.

```
ENCUT = 450
LREAL = Auto
NBANDS = 338
ISMEAR = 0
SIGMA = 0.03
METAGGA = R2SCAN
ICORELEVEL = 2
CLNT = 1
CLN = 2
CLL = 1
CLZ = 1
NELECT = 648.0

       N       E                     dE             d eps       ncg     rms          rms(c)
DAV:   7    -0.148595808075E+04   -0.18129E-03   -0.36386E-03  3648   0.238E-01    0.106E-01
DAV:   8    -0.148595803443E+04    0.46313E-04   -0.47414E-04  1928   0.151E-01
   1 F= -.14859580E+04 E0= -.14859580E+04  d E =-.488204E-23
the core state eigenenergies are
   1-  1s  -2776.3694  2s   -254.3840  2p   -193.2751

       N       E                     dE             d eps       ncg     rms          rms(c)
DAV:  18    -0.157310902496E+04    0.98016E-04   -0.47801E-04  2224   0.601E-02    0.165E-01
DAV:  19    -0.157310895432E+04    0.70642E-04   -0.36873E-04  2288   0.600E-02
   1 F= -.15731090E+04 E0= -.15731090E+04  d E =-.648605E-14
```

VASP's list of core levels for the supercell without the hole has it at -193.2751 eV. So the hole adds (-1573.109) − (-1485.958) + (-193.275) + 0.340 = -280.086 eV to the level's depth.

A hole in Cl26's 2p shell, on a 2×2×1 mesh. The settings with the hole are below, and then the last cycles without it and with it.

```
ENCUT = 450
LREAL = Auto
NBANDS = 338
ISMEAR = 0
SIGMA = 0.03
METAGGA = R2SCAN
ICORELEVEL = 2
CLNT = 1
CLN = 2
CLL = 1
CLZ = 1
NELECT = 648.0

       N       E                     dE             d eps       ncg     rms          rms(c)
DAV:   7    -0.148596090522E+04   -0.16663E-03   -0.36727E-03  3624   0.238E-01    0.106E-01
DAV:   8    -0.148596086437E+04    0.40844E-04   -0.47561E-04  1944   0.150E-01
   1 F= -.14859609E+04 E0= -.14859609E+04  d E =-.123737E-23
the core state eigenenergies are
   1-  1s  -2775.8832  2s   -253.9347  2p   -192.8228

       N       E                     dE             d eps       ncg     rms          rms(c)
DAV:  17    -0.157386504328E+04   -0.14785E-03   -0.34643E-03  3240   0.132E-01    0.206E-01
DAV:  18    -0.157386503847E+04    0.48084E-05   -0.78415E-04  2800   0.720E-02
   1 F= -.15738650E+04 E0= -.15738650E+04  d E =-.382997E-11
```

VASP's list of core levels for the supercell without the hole has it at -192.8228 eV. So the hole adds (-1573.865) − (-1485.961) + (-192.823) + 0.340 = -280.387 eV to the level's depth.

A hole in Cl33's 2p shell, on a 2×2×1 mesh. The settings with the hole are below, and then the last cycles without it and with it.

```
ENCUT = 450
LREAL = Auto
NBANDS = 338
ISMEAR = 0
SIGMA = 0.03
METAGGA = R2SCAN
ICORELEVEL = 2
CLNT = 1
CLN = 2
CLL = 1
CLZ = 1
NELECT = 648.0

       N       E                     dE             d eps       ncg     rms          rms(c)
DAV:   7    -0.148596237471E+04   -0.16941E-03   -0.36433E-03  3624   0.237E-01    0.105E-01
DAV:   8    -0.148596233258E+04    0.42126E-04   -0.47118E-04  1936   0.150E-01
   1 F= -.14859623E+04 E0= -.14859623E+04  d E =-.241543E-23
the core state eigenenergies are
   1-  1s  -2776.1231  2s   -254.1802  2p   -193.0677

       N       E                     dE             d eps       ncg     rms          rms(c)
DAV:  18    -0.157359494227E+04   -0.17238E-03   -0.15095E-03  3296   0.787E-02    0.197E-01
DAV:  19    -0.157359492694E+04    0.15333E-04   -0.16561E-04  1720   0.511E-02
   1 F= -.15735949E+04 E0= -.15735949E+04  d E =-.346027E-16
```

VASP's list of core levels for the supercell without the hole has it at -193.0677 eV. So the hole adds (-1573.595) − (-1485.962) + (-193.068) + 0.340 = -280.361 eV to the level's depth.

A hole in Zn1's 2p shell, on a 2×2×1 mesh. The settings with the hole are below, and then the last cycles without it and with it.

```
ENCUT = 450
LREAL = Auto
NBANDS = 338
ISMEAR = 0
SIGMA = 0.03
METAGGA = R2SCAN
ICORELEVEL = 2
CLNT = 2
CLN = 2
CLL = 1
CLZ = 1
NELECT = 648.0

       N       E                     dE             d eps       ncg     rms          rms(c)
DAV:   7    -0.148597265128E+04   -0.86729E-04   -0.34496E-03  4296   0.210E-01    0.905E-02
DAV:   8    -0.148597262503E+04    0.26254E-04   -0.38712E-04  2008   0.103E-01
   1 F= -.14859726E+04 E0= -.14859726E+04  d E =-.207237E-15
the core state eigenenergies are
  67-  1s  -9582.8529  2s  -1172.9539  2p  -1019.8705  3s   -131.8530  3p    -85.2532

       N       E                     dE             d eps       ncg     rms          rms(c)
DAV:  17    -0.179960480330E+04    0.52912E-04   -0.16854E-03  4232   0.147E-01    0.776E-02
DAV:  18    -0.179960485246E+04   -0.49164E-04   -0.74105E-04  2688   0.527E-02
   1 F= -.17996049E+04 E0= -.17996049E+04  d E =-.771660E-17
```

VASP's list of core levels for the supercell without the hole has it at -1019.8705 eV. So the hole adds (-1799.605) − (-1485.973) + (-1019.870) + 0.340 = -1333.163 eV to the level's depth.

A hole in Zn2's 2p shell, on a 2×2×1 mesh. The settings with the hole are below, and then the last cycles without it and with it.

```
ENCUT = 450
LREAL = Auto
NBANDS = 338
ISMEAR = 0
SIGMA = 0.03
METAGGA = R2SCAN
ICORELEVEL = 2
CLNT = 2
CLN = 2
CLL = 1
CLZ = 1
NELECT = 648.0

       N       E                     dE             d eps       ncg     rms          rms(c)
DAV:   7    -0.148597237516E+04   -0.11773E-04   -0.29228E-03  4416   0.210E-01    0.870E-02
DAV:   8    -0.148597236564E+04    0.95173E-05   -0.38655E-04  1912   0.914E-02
   1 F= -.14859724E+04 E0= -.14859724E+04  d E =-.127560E-15
the core state eigenenergies are
  67-  1s  -9582.9961  2s  -1173.0904  2p  -1020.0077  3s   -131.9860  3p    -85.3859

       N       E                     dE             d eps       ncg     rms          rms(c)
DAV:  17    -0.179944541577E+04    0.63290E-04   -0.19659E-03  3944   0.136E-01    0.128E-01
DAV:  18    -0.179944540524E+04    0.10539E-04   -0.60684E-04  2336   0.538E-02
   1 F= -.17994454E+04 E0= -.17994454E+04  d E =-.544815E-19
```

VASP's list of core levels for the supercell without the hole has it at -1020.0077 eV. So the hole adds (-1799.445) − (-1485.972) + (-1020.008) + 0.340 = -1333.141 eV to the level's depth.

A hole in Dy1's 3d shell, on a 2×2×1 mesh. The settings with the hole are below, and then the last cycles without it and with it.

```
ENCUT = 450
LREAL = Auto
NBANDS = 338
ISMEAR = 0
SIGMA = 0.03
METAGGA = R2SCAN
ICORELEVEL = 2
CLNT = 3
CLN = 3
CLL = 2
CLZ = 1
NELECT = 648.0

       N       E                     dE             d eps       ncg     rms          rms(c)
DAV:   7    -0.148596513601E+04   -0.17541E-03   -0.36396E-03  3624   0.237E-01    0.106E-01
DAV:   8    -0.148596509120E+04    0.44816E-04   -0.46645E-04  1920   0.149E-01
   1 F= -.14859651E+04 E0= -.14859651E+04  d E =-.155011E-23
the core state eigenenergies are
  73-  1s -53810.2222  2s  -8996.2287  2p  -7989.8025  3s  -2018.7482  3p  -1708.5736
       3d  -1310.6469  4s   -408.3720  4p   -305.3592  4d   -164.5518  4f     -9.9274
       5s    -49.7500

       N       E                     dE             d eps       ncg     rms          rms(c)
DAV:  16    -0.147628917797E+04   -0.41515E-03   -0.76118E-03  2896   0.145E-01    0.197E-01
DAV:  17    -0.147628923834E+04   -0.60370E-04   -0.82335E-04  3024   0.672E-02
   1 F= -.14762892E+04 E0= -.14762892E+04  d E =-.264636E-13
```

VASP's list of core levels for the supercell without the hole has it at -1310.6469 eV. So the hole adds (-1476.289) − (-1485.965) + (-1310.647) + 0.340 = -1300.631 eV to the level's depth.

A hole in Dy2's 3d shell, on a 2×2×1 mesh. The settings with the hole are below, and then the last cycles without it and with it.

```
ENCUT = 450
LREAL = Auto
NBANDS = 338
ISMEAR = 0
SIGMA = 0.03
METAGGA = R2SCAN
ICORELEVEL = 2
CLNT = 3
CLN = 3
CLL = 2
CLZ = 1
NELECT = 648.0

       N       E                     dE             d eps       ncg     rms          rms(c)
DAV:   7    -0.148596513604E+04   -0.17541E-03   -0.36396E-03  3624   0.237E-01    0.106E-01
DAV:   8    -0.148596509122E+04    0.44816E-04   -0.46645E-04  1920   0.149E-01
   1 F= -.14859651E+04 E0= -.14859651E+04  d E =-.155011E-23
the core state eigenenergies are
  73-  1s -53810.0902  2s  -8996.1024  2p  -7989.6755  3s  -2018.6313  3p  -1708.4566
       3d  -1310.5288  4s   -408.2704  4p   -305.2590  4d   -164.4539  4f     -9.8421
       5s    -49.6875

       N       E                     dE             d eps       ncg     rms          rms(c)
DAV:  19    -0.147634613496E+04    0.61490E-04   -0.12636E-03  3224   0.890E-02    0.935E-02
DAV:  20    -0.147634615199E+04   -0.17027E-04   -0.41575E-04  2248   0.460E-02
   1 F= -.14763462E+04 E0= -.14763462E+04  d E =-.715221E-15
```

VASP's list of core levels for the supercell without the hole has it at -1310.5288 eV. So the hole adds (-1476.346) − (-1485.965) + (-1310.529) + 0.340 = -1300.570 eV to the level's depth.

A hole in Dy3's 3d shell, on a 2×2×1 mesh. The settings with the hole are below, and then the last cycles without it and with it.

```
ENCUT = 450
LREAL = Auto
NBANDS = 338
ISMEAR = 0
SIGMA = 0.03
METAGGA = R2SCAN
ICORELEVEL = 2
CLNT = 3
CLN = 3
CLL = 2
CLZ = 1
NELECT = 648.0

       N       E                     dE             d eps       ncg     rms          rms(c)
DAV:   7    -0.148596513601E+04   -0.17541E-03   -0.36396E-03  3624   0.237E-01    0.106E-01
DAV:   8    -0.148596509120E+04    0.44816E-04   -0.46645E-04  1920   0.149E-01
   1 F= -.14859651E+04 E0= -.14859651E+04  d E =-.155011E-23
the core state eigenenergies are
  73-  1s -53810.0340  2s  -8996.0454  2p  -7989.6185  3s  -2018.5729  3p  -1708.3983
       3d  -1310.4706  4s   -408.2098  4p   -305.1982  4d   -164.3928  4f     -9.7792
       5s    -49.6212

       N       E                     dE             d eps       ncg     rms          rms(c)
DAV:  16    -0.147641798573E+04   -0.10422E-03   -0.35298E-03  2880   0.108E-01    0.148E-01
DAV:  17    -0.147641799101E+04   -0.52877E-05   -0.78545E-04  2800   0.614E-02
   1 F= -.14764180E+04 E0= -.14764180E+04  d E =-.215633E-14
```

VASP's list of core levels for the supercell without the hole has it at -1310.4706 eV. So the hole adds (-1476.418) − (-1485.965) + (-1310.471) + 0.340 = -1300.584 eV to the level's depth.

A hole in Bi1's 4f shell, on a 2×2×1 mesh. The settings with the hole are below, and then the last cycles without it and with it.

```
ENCUT = 450
LREAL = Auto
NBANDS = 344
ISMEAR = 0
SIGMA = 0.03
NELECT = 660.0
METAGGA = R2SCAN
ICORELEVEL = 2
CLNT = 4
CLN = 4
CLL = 3
CLZ = 1

       N       E                     dE             d eps       ncg     rms          rms(c)
DAV:   8    -0.148582195715E+04    0.10279E-04   -0.15854E-03  3608   0.214E-01    0.100E-01
DAV:   9    -0.148582192790E+04    0.29256E-04   -0.40248E-04  1872   0.528E-02
   1 F= -.14858219E+04 E0= -.14858219E+04  d E =-.792083-123
the core state eigenenergies are
  79-  1s -90863.9263  2s -16367.4698  2p -14007.6513  3s  -3969.0893  3p  -3293.2218
       3d  -2616.8887  4s   -920.5656  4p   -698.0117  4d   -443.5809  4f   -163.4815
       5p    -97.8720

       N       E                     dE             d eps       ncg     rms          rms(c)
DAV:  18    -0.178077394863E+04   -0.97281E-04   -0.12779E-03  2712   0.597E-02    0.750E-02
DAV:  19    -0.178077393649E+04    0.12139E-04   -0.83656E-05  1568   0.333E-02
   1 F= -.17807739E+04 E0= -.17807739E+04  d E =-.116287-105
```

VASP's list of core levels for the supercell without the hole has it at -163.4815 eV. So the hole adds (-1780.774) − (-1485.822) + (-163.482) + 0.340 = -458.094 eV to the level's depth.

A hole in Bi2's 4f shell, on a 2×2×1 mesh. The settings with the hole are below, and then the last cycles without it and with it.

```
ENCUT = 450
LREAL = Auto
NBANDS = 344
ISMEAR = 0
SIGMA = 0.03
NELECT = 660.0
METAGGA = R2SCAN
ICORELEVEL = 2
CLNT = 4
CLN = 4
CLL = 3
CLZ = 1

       N       E                     dE             d eps       ncg     rms          rms(c)
DAV:   8    -0.148583292705E+04    0.71124E-05   -0.15302E-03  3768   0.197E-01    0.969E-02
DAV:   9    -0.148583288485E+04    0.42201E-04   -0.32474E-04  1816   0.482E-02
   1 F= -.14858329E+04 E0= -.14858329E+04  d E =-.877719E-97
the core state eigenenergies are
  79-  1s -90863.3851  2s -16366.9358  2p -14007.1167  3s  -3968.5614  3p  -3292.6941
       3d  -2616.3606  4s   -920.0452  4p   -697.4921  4d   -443.0620  4f   -162.9633
       5p    -97.3656

       N       E                     dE             d eps       ncg     rms          rms(c)
DAV:  16    -0.178118297034E+04   -0.26510E-03   -0.46414E-03  3120   0.138E-01    0.996E-02
DAV:  17    -0.178118300806E+04   -0.37720E-04   -0.74718E-04  2752   0.766E-02
   1 F= -.17811830E+04 E0= -.17811830E+04  d E =-.342939E-97
```

VASP's list of core levels for the supercell without the hole has it at -162.9633 eV. So the hole adds (-1781.183) − (-1485.833) + (-162.963) + 0.340 = -457.974 eV to the level's depth.

A hole in Bi4's 4f shell, on a 2×2×1 mesh. The settings with the hole are below, and then the last cycles without it and with it.

```
ENCUT = 450
LREAL = Auto
NBANDS = 344
ISMEAR = 0
SIGMA = 0.03
NELECT = 660.0
METAGGA = R2SCAN
ICORELEVEL = 2
CLNT = 4
CLN = 4
CLL = 3
CLZ = 1

       N       E                     dE             d eps       ncg     rms          rms(c)
DAV:   8    -0.148581320605E+04    0.17531E-05   -0.14677E-03  3632   0.197E-01    0.932E-02
DAV:   9    -0.148581317764E+04    0.28408E-04   -0.37832E-04  1864   0.490E-02
   1 F= -.14858132E+04 E0= -.14858132E+04  d E =-.733304E-97
the core state eigenenergies are
  79-  1s -90863.7629  2s -16367.3069  2p -14007.4884  3s  -3968.9271  3p  -3293.0596
       3d  -2616.7264  4s   -920.4051  4p   -697.8514  4d   -443.4208  4f   -163.3215
       5p    -97.7171

       N       E                     dE             d eps       ncg     rms          rms(c)
DAV:  17    -0.178098288880E+04   -0.53591E-04   -0.21691E-03  4120   0.119E-01    0.856E-02
DAV:  18    -0.178098289638E+04   -0.75795E-05   -0.54391E-04  2760   0.609E-02
   1 F= -.17809829E+04 E0= -.17809829E+04  d E =-.835572-119
```

VASP's list of core levels for the supercell without the hole has it at -163.3215 eV. So the hole adds (-1780.983) − (-1485.813) + (-163.321) + 0.340 = -458.152 eV to the level's depth.

A hole in Bi5's 4f shell, on a 2×2×1 mesh. The settings with the hole are below, and then the last cycles without it and with it.

```
ENCUT = 450
LREAL = Auto
NBANDS = 344
ISMEAR = 0
SIGMA = 0.03
NELECT = 660.0
METAGGA = R2SCAN
ICORELEVEL = 2
CLNT = 4
CLN = 4
CLL = 3
CLZ = 1

       N       E                     dE             d eps       ncg     rms          rms(c)
DAV:   8    -0.148581915722E+04    0.66639E-05   -0.15348E-03  3744   0.202E-01    0.976E-02
DAV:   9    -0.148581912843E+04    0.28786E-04   -0.37696E-04  1808   0.480E-02
   1 F= -.14858191E+04 E0= -.14858191E+04  d E =-.113094-109
the core state eigenenergies are
  79-  1s -90863.6921  2s -16367.2404  2p -14007.4215  3s  -3968.8648  3p  -3292.9974
       3d  -2616.6639  4s   -920.3480  4p   -697.7948  4d   -443.3647  4f   -163.2660
       5p    -97.6703

       N       E                     dE             d eps       ncg     rms          rms(c)
DAV:  18    -0.178099715611E+04    0.12329E-03   -0.47471E-04  2408   0.665E-02    0.484E-02
DAV:  19    -0.178099715049E+04    0.56156E-05   -0.19272E-04  1624   0.445E-02
   1 F= -.17809972E+04 E0= -.17809972E+04  d E =-.152221E-80
```

VASP's list of core levels for the supercell without the hole has it at -163.2660 eV. So the hole adds (-1780.997) − (-1485.819) + (-163.266) + 0.340 = -458.104 eV to the level's depth.

A hole in Bi6's 4f shell, on a 2×2×1 mesh. The settings with the hole are below, and then the last cycles without it and with it.

```
ENCUT = 450
LREAL = Auto
NBANDS = 344
ISMEAR = 0
SIGMA = 0.03
NELECT = 660.0
METAGGA = R2SCAN
ICORELEVEL = 2
CLNT = 4
CLN = 4
CLL = 3
CLZ = 1

       N       E                     dE             d eps       ncg     rms          rms(c)
DAV:   8    -0.148581574466E+04   -0.50250E-05   -0.15712E-03  3880   0.192E-01    0.101E-01
DAV:   9    -0.148581570760E+04    0.37060E-04   -0.37156E-04  1816   0.499E-02
   1 F= -.14858157E+04 E0= -.14858157E+04  d E =-.110470-114
the core state eigenenergies are
  79-  1s -90863.7743  2s -16367.3207  2p -14007.5020  3s  -3968.9420  3p  -3293.0746
       3d  -2616.7413  4s   -920.4216  4p   -697.8681  4d   -443.4377  4f   -163.3386
       5p    -97.7372

       N       E                     dE             d eps       ncg     rms          rms(c)
DAV:  17    -0.178093573482E+04    0.20729E-03   -0.15269E-03  3680   0.162E-01    0.613E-02
DAV:  18    -0.178093576115E+04   -0.26330E-04   -0.79613E-04  2840   0.557E-02
   1 F= -.17809358E+04 E0= -.17809358E+04  d E =-.228751-135
```

VASP's list of core levels for the supercell without the hole has it at -163.3386 eV. So the hole adds (-1780.936) − (-1485.816) + (-163.339) + 0.340 = -458.119 eV to the level's depth.

| Site | Depth (eV) | Hole taken from | What it adds (eV) | Sum (eV) |
| --- | --- | --- | --- | --- |
| Cl1 | 193.308 | Cl1 | -280.569 | -87.261 |
| Cl2 | 193.483 | Cl26 | -280.387 | -86.904 |
| Cl3 | 192.793 | Cl7 | -280.388 | -87.595 |
| Cl4 | 193.051 | Cl26 | -280.387 | -87.337 |
| Cl5 | 193.093 | Cl33 | -280.361 | -87.268 |
| Cl6 | 193.508 | Cl1 | -280.569 | -87.061 |
| Cl7 | 192.765 | Cl7 | -280.388 | -87.623 |
| Cl8 | 193.105 | Cl26 | -280.387 | -87.283 |
| Cl9 | 193.431 | Cl9 | -280.315 | -86.884 |
| Cl10 | 192.935 | Cl1 | -280.569 | -87.634 |
| Cl11 | 193.576 | Cl11 | -280.508 | -86.932 |
| Cl12 | 193.516 | Cl25 | -280.086 | -86.571 |
| Cl13 | 192.958 | Cl7 | -280.388 | -87.430 |
| Cl14 | 193.031 | Cl26 | -280.387 | -87.356 |
| Cl15 | 193.429 | Cl1 | -280.569 | -87.141 |
| Cl16 | 193.324 | Cl26 | -280.387 | -87.064 |
| Cl17 | 193.024 | Cl26 | -280.387 | -87.364 |
| Cl18 | 193.105 | Cl33 | -280.361 | -87.255 |
| Cl19 | 193.487 | Cl19 | -280.186 | -86.699 |
| Cl20 | 193.567 | Cl25 | -280.086 | -86.519 |
| Cl21 | 193.013 | Cl26 | -280.387 | -87.375 |
| Cl22 | 193.016 | Cl1 | -280.569 | -87.553 |
| Cl23 | 192.970 | Cl7 | -280.388 | -87.418 |
| Cl24 | 193.336 | Cl1 | -280.569 | -87.234 |
| Cl25 | 193.636 | Cl25 | -280.086 | -86.450 |
| Cl26 | 193.195 | Cl26 | -280.387 | -87.193 |
| Cl27 | 193.155 | Cl1 | -280.569 | -87.415 |
| Cl28 | 193.163 | Cl33 | -280.361 | -87.198 |
| Cl29 | 193.534 | Cl1 | -280.569 | -87.035 |
| Cl30 | 193.444 | Cl9 | -280.315 | -86.871 |
| Cl31 | 193.561 | Cl25 | -280.086 | -86.526 |
| Cl32 | 193.601 | Cl19 | -280.186 | -86.585 |
| Cl33 | 193.442 | Cl33 | -280.361 | -86.919 |
| Zn1 | 1020.230 | Zn1 | -1333.163 | -312.933 |
| Zn2 | 1020.368 | Zn2 | -1333.141 | -312.773 |
| Zn3 | 1020.274 | Zn1 | -1333.163 | -312.889 |
| Dy1 | 1311.027 | Dy1 | -1300.631 | 10.396 |
| Dy2 | 1310.910 | Dy2 | -1300.570 | 10.340 |
| Dy3 | 1310.850 | Dy3 | -1300.584 | 10.266 |
| Bi1 | 163.834 | Bi1 | -458.094 | -294.260 |
| Bi2 | 163.314 | Bi2 | -457.974 | -294.660 |
| Bi3 | 163.687 | Bi6 | -458.119 | -294.432 |
| Bi4 | 163.676 | Bi4 | -458.152 | -294.476 |
| Bi5 | 163.623 | Bi5 | -458.104 | -294.482 |
| Bi6 | 163.691 | Bi6 | -458.119 | -294.428 |

### DyZnBi2Cl11, polymorph F3, ordering F3-1

Within 0.02 Å its space group is P1, and its cell of 45 atoms has these vectors in Å, which fix x, y and z: a₁ = (6.2788, 0.0334, -0.0106); a₂ = (2.4868, 10.9001, -0.0422); a₃ = (1.7497, 4.3379, 17.2618). Each atom's number in VASP's tables for this cell (a supercell has its own), its site and its fractional coordinates are:

(This output is printed above, under “Field gradients at the nuclei of DyZnBi2Cl11, polymorph F3”.)

(This table is printed above, under “Field gradients at the nuclei of DyZnBi2Cl11, polymorph F3”.)

The ground state in r²SCAN, on a 4×2×2 mesh, where the highest filled level is at -0.0174 and the lowest empty one at 3.6844 eV. Its core levels, by atom, are:

```
       N       E                     dE             d eps       ncg     rms          rms(c)
DAV:   8    -0.742137894460E+03   -0.19882E-05   -0.30727E-05  4600   0.420E-02
   1 F= -.74213789E+03 E0= -.74213789E+03  d E =-.172576E-35

the core state eigenenergies are
   1-  1s  -2776.3805  2s   -254.3973  2p   -193.2885
   2-  1s  -2776.7224  2s   -254.7555  2p   -193.6451
   3-  1s  -2775.9488  2s   -253.9583  2p   -192.8501
   4-  1s  -2776.2308  2s   -254.2829  2p   -193.1709
   5-  1s  -2776.2973  2s   -254.3516  2p   -193.2393
   6-  1s  -2776.6118  2s   -254.6422  2p   -193.5322
   7-  1s  -2776.0096  2s   -254.0690  2p   -192.9562
   8-  1s  -2776.3421  2s   -254.3784  2p   -193.2678
   9-  1s  -2776.6888  2s   -254.6925  2p   -193.5847
  10-  1s  -2776.1017  2s   -254.1229  2p   -193.0138
  11-  1s  -2776.7532  2s   -254.7940  2p   -193.6830
  12-  1s  -2776.6965  2s   -254.7150  2p   -193.6057
  13-  1s  -2776.2397  2s   -254.2843  2p   -193.1729
  14-  1s  -2776.3692  2s   -254.3908  2p   -193.2815
  15-  1s  -2776.4867  2s   -254.5322  2p   -193.4208
  16-  1s  -2776.5087  2s   -254.5622  2p   -193.4500
  17-  1s  -2776.2061  2s   -254.2434  2p   -193.1327
  18-  1s  -2776.2095  2s   -254.2713  2p   -193.1583
  19-  1s  -2776.6963  2s   -254.7397  2p   -193.6284
  20-  1s  -2776.7325  2s   -254.7468  2p   -193.6379
  21-  1s  -2776.1882  2s   -254.2036  2p   -193.0950
  22-  1s  -2776.1091  2s   -254.1547  2p   -193.0433
  23-  1s  -2776.2164  2s   -254.2386  2p   -193.1293
  24-  1s  -2776.5553  2s   -254.5773  2p   -193.4681
  25-  1s  -2776.7704  2s   -254.7887  2p   -193.6795
  26-  1s  -2776.0361  2s   -254.1132  2p   -192.9988
  27-  1s  -2776.4033  2s   -254.4435  2p   -193.3325
  28-  1s  -2776.3688  2s   -254.4090  2p   -193.2981
  29-  1s  -2776.7943  2s   -254.8389  2p   -193.7276
  30-  1s  -2776.7062  2s   -254.7388  2p   -193.6286
  31-  1s  -2776.7809  2s   -254.8023  2p   -193.6929
  32-  1s  -2776.6250  2s   -254.6563  2p   -193.5460
  33-  1s  -2776.5831  2s   -254.6390  2p   -193.5265
  34-  1s  -9583.3315  2s  -1173.4400  2p  -1020.3546  3s   -132.3786  3p    -85.7799
  35-  1s  -9583.3804  2s  -1173.4823  2p  -1020.3976  3s   -132.4177  3p    -85.8186
  36-  1s  -9583.3543  2s  -1173.4647  2p  -1020.3793  3s   -132.3988  3p    -85.7997
  37-  1s -53810.7245  2s  -8996.7305  2p  -7990.3044  3s  -2019.2485  3p  -1709.0739
       3d  -1311.1474  4s   -408.8701  4p   -305.8570  4d   -165.0492  4f    -10.4230
       5s    -50.2424
  38-  1s -53810.6343  2s  -8996.6465  2p  -7990.2196  3s  -2019.1749  3p  -1709.0002
       3d  -1311.0725  4s   -408.8132  4p   -305.8017  4d   -164.9965  4f    -10.3840
       5s    -50.2282
  39-  1s -53810.7160  2s  -8996.7220  2p  -7990.2959  3s  -2019.2399  3p  -1709.0652
       3d  -1311.1388  4s   -408.8611  4p   -305.8479  4d   -165.0402  4f    -10.4137
       5s    -50.2326
  40-  1s -90864.4363  2s -16367.9769  2p -14008.1585  3s  -3969.5927  3p  -3293.7251
       3d  -2617.3925  4s   -921.0634  4p   -698.5089  4d   -444.0776  4f   -163.9779
       5p    -98.3618
  41-  1s -90863.7488  2s -16367.2975  2p -14007.4785  3s  -3968.9199  3p  -3293.0525
       3d  -2616.7194  4s   -920.3987  4p   -697.8450  4d   -443.4146  4f   -163.3157
       5p    -97.7127
  42-  1s -90864.2187  2s -16367.7618  2p -14007.9433  3s  -3969.3810  3p  -3293.5135
       3d  -2617.1805  4s   -920.8564  4p   -698.3024  4d   -443.8716  4f   -163.7723
       5p    -98.1659
  43-  1s -90864.0046  2s -16367.5502  2p -14007.7316  3s  -3969.1697  3p  -3293.3022
       3d  -2616.9693  4s   -920.6457  4p   -698.0918  4d   -443.6612  4f   -163.5620
       5p    -97.9571
  44-  1s -90864.2493  2s -16367.7937  2p -14007.9751  3s  -3969.4135  3p  -3293.5460
       3d  -2617.2130  4s   -920.8898  4p   -698.3359  4d   -443.9052  4f   -163.8060
       5p    -98.2020
  45-  1s -90864.1739  2s -16367.7169  2p -14007.8985  3s  -3969.3340  3p  -3293.4665
       3d  -2617.1337  4s   -920.8072  4p   -698.2531  4d   -443.8221  4f   -163.7226
       5p    -98.1133
```

The ground state in LAK, on a 4×2×2 mesh, where the highest filled level is at -0.0097 and the lowest empty one at 3.8973 eV. Its core levels, by atom, are:

```
       N       E                     dE             d eps       ncg     rms          rms(c)
DAV:  10     0.470921821861E+03    0.53733E-05   -0.74643E-06  3752   0.213E-02
   1 F= 0.47092182E+03 E0= 0.47092182E+03  d E =-.245158E-41

the core state eigenenergies are
   1-  1s  -2781.1582  2s   -257.0244  2p   -195.7648
   2-  1s  -2781.5294  2s   -257.4073  2p   -196.1467
   3-  1s  -2780.7389  2s   -256.5905  2p   -195.3318
   4-  1s  -2781.0180  2s   -256.9164  2p   -195.6543
   5-  1s  -2781.0732  2s   -256.9754  2p   -195.7131
   6-  1s  -2781.3923  2s   -257.2754  2p   -196.0144
   7-  1s  -2780.8121  2s   -256.7154  2p   -195.4530
   8-  1s  -2781.1421  2s   -257.0221  2p   -195.7613
   9-  1s  -2781.4689  2s   -257.3193  2p   -196.0608
  10-  1s  -2780.8653  2s   -256.7346  2p   -195.4747
  11-  1s  -2781.5284  2s   -257.4218  2p   -196.1601
  12-  1s  -2781.4902  2s   -257.3540  2p   -196.0945
  13-  1s  -2781.0443  2s   -256.9332  2p   -195.6719
  14-  1s  -2781.1454  2s   -257.0163  2p   -195.7563
  15-  1s  -2781.2846  2s   -257.1767  2p   -195.9150
  16-  1s  -2781.2909  2s   -257.1940  2p   -195.9315
  17-  1s  -2780.9977  2s   -256.8834  2p   -195.6222
  18-  1s  -2780.9951  2s   -256.9032  2p   -195.6404
  19-  1s  -2781.4798  2s   -257.3706  2p   -196.1091
  20-  1s  -2781.5200  2s   -257.3790  2p   -196.1199
  21-  1s  -2780.9533  2s   -256.8172  2p   -195.5577
  22-  1s  -2780.8974  2s   -256.7899  2p   -195.5282
  23-  1s  -2780.9913  2s   -256.8635  2p   -195.6034
  24-  1s  -2781.3448  2s   -257.2169  2p   -195.9568
  25-  1s  -2781.5785  2s   -257.4417  2p   -196.1823
  26-  1s  -2780.8426  2s   -256.7605  2p   -195.4969
  27-  1s  -2781.1735  2s   -257.0656  2p   -195.8040
  28-  1s  -2781.1191  2s   -257.0136  2p   -195.7518
  29-  1s  -2781.5846  2s   -257.4813  2p   -196.2192
  30-  1s  -2781.4763  2s   -257.3607  2p   -196.0996
  31-  1s  -2781.5897  2s   -257.4571  2p   -196.1973
  32-  1s  -2781.3708  2s   -257.2546  2p   -195.9936
  33-  1s  -2781.3669  2s   -257.2724  2p   -196.0098
  34-  1s  -9595.0306  2s  -1178.9537  2p  -1026.5861  3s   -134.9784  3p    -88.0123
  35-  1s  -9595.0868  2s  -1179.0038  2p  -1026.6368  3s   -135.0206  3p    -88.0542
  36-  1s  -9595.0550  2s  -1178.9797  2p  -1026.6122  3s   -134.9999  3p    -88.0337
  37-  1s -53841.0305  2s  -9014.5495  2p  -8009.6618  3s  -2026.5818  3p  -1716.7963
       3d  -1320.1323  4s   -412.6279  4p   -309.5797  4d   -168.5555  4f    -12.6031
       5s    -50.9128
  38-  1s -53840.9134  2s  -9014.4398  2p  -8009.5512  3s  -2026.4838  3p  -1716.6983
       3d  -1320.0328  4s   -412.5485  4p   -309.5021  4d   -168.4809  4f    -12.5436
       5s    -50.8838
  39-  1s -53841.0233  2s  -9014.5429  2p  -8009.6552  3s  -2026.5759  3p  -1716.7904
       3d  -1320.1263  4s   -412.6230  4p   -309.5748  4d   -168.5508  4f    -12.5989
       5s    -50.9101
  40-  1s -90899.7091  2s -16391.0181  2p -14033.5719  3s  -3980.1971  3p  -3304.9650
       3d  -2630.0138  4s   -926.1802  4p   -703.5603  4d   -449.2569  4f   -168.6990
       5p   -100.2246
  41-  1s -90898.9696  2s -16390.2862  2p -14032.8393  3s  -3979.4720  3p  -3304.2399
       3d  -2629.2883  4s   -925.4638  4p   -702.8449  4d   -448.5423  4f   -167.9854
       5p    -99.5300
  42-  1s -90899.4945  2s -16390.8062  2p -14033.3598  3s  -3979.9888  3p  -3304.7567
       3d  -2629.8051  4s   -925.9770  4p   -703.3577  4d   -449.0548  4f   -168.4974
       5p   -100.0352
  43-  1s -90899.2690  2s -16390.5834  2p -14033.1370  3s  -3979.7662  3p  -3304.5341
       3d  -2629.5826  4s   -925.7549  4p   -703.1359  4d   -448.8331  4f   -168.2757
       5p    -99.8141
  44-  1s -90899.5299  2s -16390.8429  2p -14033.3964  3s  -3980.0259  3p  -3304.7939
       3d  -2629.8423  4s   -926.0149  4p   -703.3958  4d   -449.0930  4f   -168.5357
       5p   -100.0757
  45-  1s -90899.4551  2s -16390.7671  2p -14033.3208  3s  -3979.9469  3p  -3304.7148
       3d  -2629.7636  4s   -925.9318  4p   -703.3124  4d   -449.0094  4f   -168.4515
       5p    -99.9828
```

A level's depth is the highest filled level less its own energy:

| Site | Shell | Depth in r²SCAN (eV) | Depth in LAK (eV) |
| --- | --- | --- | --- |
| Cl1 | 2p | 193.271 | 195.755 |
| Cl2 | 2p | 193.628 | 196.137 |
| Cl3 | 2p | 192.833 | 195.322 |
| Cl4 | 2p | 193.153 | 195.645 |
| Cl5 | 2p | 193.222 | 195.703 |
| Cl6 | 2p | 193.515 | 196.005 |
| Cl7 | 2p | 192.939 | 195.443 |
| Cl8 | 2p | 193.250 | 195.752 |
| Cl9 | 2p | 193.567 | 196.051 |
| Cl10 | 2p | 192.996 | 195.465 |
| Cl11 | 2p | 193.666 | 196.150 |
| Cl12 | 2p | 193.588 | 196.085 |
| Cl13 | 2p | 193.155 | 195.662 |
| Cl14 | 2p | 193.264 | 195.747 |
| Cl15 | 2p | 193.403 | 195.905 |
| Cl16 | 2p | 193.433 | 195.922 |
| Cl17 | 2p | 193.115 | 195.612 |
| Cl18 | 2p | 193.141 | 195.631 |
| Cl19 | 2p | 193.611 | 196.099 |
| Cl20 | 2p | 193.620 | 196.110 |
| Cl21 | 2p | 193.078 | 195.548 |
| Cl22 | 2p | 193.026 | 195.518 |
| Cl23 | 2p | 193.112 | 195.594 |
| Cl24 | 2p | 193.451 | 195.947 |
| Cl25 | 2p | 193.662 | 196.173 |
| Cl26 | 2p | 192.981 | 195.487 |
| Cl27 | 2p | 193.315 | 195.794 |
| Cl28 | 2p | 193.281 | 195.742 |
| Cl29 | 2p | 193.710 | 196.209 |
| Cl30 | 2p | 193.611 | 196.090 |
| Cl31 | 2p | 193.675 | 196.188 |
| Cl32 | 2p | 193.529 | 195.984 |
| Cl33 | 2p | 193.509 | 196.000 |
| Zn1 | 2p | 1020.337 | 1026.576 |
| Zn2 | 2p | 1020.380 | 1026.627 |
| Zn3 | 2p | 1020.362 | 1026.602 |
| Dy1 | 3d | 1311.130 | 1320.123 |
| Dy2 | 3d | 1311.055 | 1320.023 |
| Dy3 | 3d | 1311.121 | 1320.117 |
| Bi1 | 4f | 163.960 | 168.689 |
| Bi2 | 4f | 163.298 | 167.976 |
| Bi3 | 4f | 163.755 | 168.488 |
| Bi4 | 4f | 163.545 | 168.266 |
| Bi5 | 4f | 163.789 | 168.526 |
| Bi6 | 4f | 163.705 | 168.442 |

Its holes are made in a supercell of 90 atoms, in which a hole's images lie at least 11.5 Å away. The electron leaves the cell, whose charge a uniform background cancels.

The charge's images are screened by the electrons' permittivity, which r²SCAN gives, for independent particles and at zero frequency, as:

```
  frequency dependent      REAL DIELECTRIC FUNCTION (independent particle, no local field effects) density-density
     E(ev)        X           Y           Z
  ------------------------------------------------
    0.000000    4.086538    4.481819    4.202033
```

Only the diagonal is shown and used.

With it, Ewald's sum for a point charge in this supercell gives 0.340 eV, which the images have taken off the hole's energy and is added back.

A hole in Cl1's 2p shell, on a 2×2×1 mesh. The settings with the hole are below, and then the last cycles without it and with it.

```
ENCUT = 450
LREAL = Auto
NBANDS = 338
ISMEAR = 0
SIGMA = 0.03
METAGGA = R2SCAN
ICORELEVEL = 2
CLNT = 1
CLN = 2
CLL = 1
CLZ = 1
NELECT = 648.0

       N       E                     dE             d eps       ncg     rms          rms(c)
DAV:   7    -0.148607704130E+04   -0.19335E-03   -0.32659E-03  3616   0.239E-01    0.979E-02
DAV:   8    -0.148607699982E+04    0.41479E-04   -0.43266E-04  1928   0.150E-01
   1 F= -.14860770E+04 E0= -.14860770E+04  d E =-.513596E-12
the core state eigenenergies are
   1-  1s  -2775.9003  2s   -253.9174  2p   -192.8086

       N       E                     dE             d eps       ncg     rms          rms(c)
DAV:  18    -0.157418444861E+04   -0.25275E-03   -0.33890E-03  3408   0.141E-01    0.199E-01
DAV:  19    -0.157418450300E+04   -0.54390E-04   -0.25933E-04  1808   0.420E-02
   1 F= -.15741845E+04 E0= -.15741845E+04  d E =-.270861E-15
```

VASP's list of core levels for the supercell without the hole has it at -192.8086 eV. So the hole adds (-1574.185) − (-1486.077) + (-192.809) + 0.340 = -280.576 eV to the level's depth.

A hole in Cl3's 2p shell, on a 2×2×1 mesh. The settings with the hole are below, and then the last cycles without it and with it.

```
ENCUT = 450
LREAL = Auto
NBANDS = 338
ISMEAR = 0
SIGMA = 0.03
METAGGA = R2SCAN
ICORELEVEL = 2
CLNT = 1
CLN = 2
CLL = 1
CLZ = 1
NELECT = 648.0

       N       E                     dE             d eps       ncg     rms          rms(c)
DAV:   7    -0.148607403865E+04   -0.19165E-03   -0.32430E-03  3624   0.238E-01    0.971E-02
DAV:   8    -0.148607399637E+04    0.42273E-04   -0.42595E-04  1928   0.148E-01
   1 F= -.14860740E+04 E0= -.14860740E+04  d E =-.456589E-12
the core state eigenenergies are
   1-  1s  -2775.4739  2s   -253.4857  2p   -192.3773

       N       E                     dE             d eps       ncg     rms          rms(c)
DAV:  15    -0.157435071222E+04    0.21317E-04   -0.10371E-03  3168   0.879E-02    0.254E-01
DAV:  16    -0.157435068716E+04    0.25061E-04   -0.94083E-05  1568   0.274E-02
   1 F= -.15743507E+04 E0= -.15743507E+04  d E =-.881078E-13
```

VASP's list of core levels for the supercell without the hole has it at -192.3773 eV. So the hole adds (-1574.351) − (-1486.074) + (-192.377) + 0.340 = -280.314 eV to the level's depth.

A hole in Cl12's 2p shell, on a 2×2×1 mesh. The settings with the hole are below, and then the last cycles without it and with it.

```
ENCUT = 450
LREAL = Auto
NBANDS = 338
ISMEAR = 0
SIGMA = 0.03
METAGGA = R2SCAN
ICORELEVEL = 2
CLNT = 1
CLN = 2
CLL = 1
CLZ = 1
NELECT = 648.0

       N       E                     dE             d eps       ncg     rms          rms(c)
DAV:   7    -0.148607191994E+04   -0.20838E-03   -0.32399E-03  3608   0.241E-01    0.981E-02
DAV:   8    -0.148607187009E+04    0.49854E-04   -0.43412E-04  1920   0.151E-01
   1 F= -.14860719E+04 E0= -.14860719E+04  d E =-.521838E-12
the core state eigenenergies are
   1-  1s  -2776.2198  2s   -254.2385  2p   -193.1293

       N       E                     dE             d eps       ncg     rms          rms(c)
DAV:  17    -0.157334371438E+04   -0.10253E-03   -0.30283E-03  3560   0.115E-01    0.174E-01
DAV:  18    -0.157334364171E+04    0.72665E-04   -0.55591E-04  2576   0.617E-02
   1 F= -.15733436E+04 E0= -.15733436E+04  d E =-.114131E-16
```

VASP's list of core levels for the supercell without the hole has it at -193.1293 eV. So the hole adds (-1573.344) − (-1486.072) + (-193.129) + 0.340 = -280.061 eV to the level's depth.

A hole in Cl17's 2p shell, on a 2×2×1 mesh. The settings with the hole are below, and then the last cycles without it and with it.

```
ENCUT = 450
LREAL = Auto
NBANDS = 338
ISMEAR = 0
SIGMA = 0.03
METAGGA = R2SCAN
ICORELEVEL = 2
CLNT = 1
CLN = 2
CLL = 1
CLZ = 1
NELECT = 648.0

       N       E                     dE             d eps       ncg     rms          rms(c)
DAV:   7    -0.148607646764E+04   -0.19345E-03   -0.31928E-03  3616   0.239E-01    0.968E-02
DAV:   8    -0.148607642648E+04    0.41162E-04   -0.42687E-04  1928   0.149E-01
   1 F= -.14860764E+04 E0= -.14860764E+04  d E =-.111444E-11
the core state eigenenergies are
   1-  1s  -2775.7270  2s   -253.7648  2p   -192.6541

       N       E                     dE             d eps       ncg     rms          rms(c)
DAV:  20    -0.157421251441E+04    0.18063E-03   -0.11598E-03  3264   0.893E-02    0.176E-01
DAV:  21    -0.157421252869E+04   -0.14287E-04   -0.29323E-04  1936   0.351E-02
   1 F= -.15742125E+04 E0= -.15742125E+04  d E =-.144530E-20
```

VASP's list of core levels for the supercell without the hole has it at -192.6541 eV. So the hole adds (-1574.213) − (-1486.076) + (-192.654) + 0.340 = -280.450 eV to the level's depth.

A hole in Cl18's 2p shell, on a 2×2×1 mesh. The settings with the hole are below, and then the last cycles without it and with it.

```
ENCUT = 450
LREAL = Auto
NBANDS = 338
ISMEAR = 0
SIGMA = 0.03
METAGGA = R2SCAN
ICORELEVEL = 2
CLNT = 1
CLN = 2
CLL = 1
CLZ = 1
NELECT = 648.0

       N       E                     dE             d eps       ncg     rms          rms(c)
DAV:   7    -0.148607838826E+04   -0.19969E-03   -0.32150E-03  3616   0.240E-01    0.979E-02
DAV:   8    -0.148607834294E+04    0.45315E-04   -0.43026E-04  1928   0.151E-01
   1 F= -.14860783E+04 E0= -.14860783E+04  d E =-.523194E-12
the core state eigenenergies are
   1-  1s  -2775.7305  2s   -253.7917  2p   -192.6787

       N       E                     dE             d eps       ncg     rms          rms(c)
DAV:  18    -0.157396319349E+04    0.38694E-03   -0.21037E-03  3544   0.106E-01    0.161E-01
DAV:  19    -0.157396318687E+04    0.66240E-05   -0.37018E-04  2064   0.466E-02
   1 F= -.15739632E+04 E0= -.15739632E+04  d E =-.713504E-15
```

VASP's list of core levels for the supercell without the hole has it at -192.6787 eV. So the hole adds (-1573.963) − (-1486.078) + (-192.679) + 0.340 = -280.223 eV to the level's depth.

A hole in Cl29's 2p shell, on a 2×2×1 mesh. The settings with the hole are below, and then the last cycles without it and with it.

```
ENCUT = 450
LREAL = Auto
NBANDS = 338
ISMEAR = 0
SIGMA = 0.03
METAGGA = R2SCAN
ICORELEVEL = 2
CLNT = 1
CLN = 2
CLL = 1
CLZ = 1
NELECT = 648.0

       N       E                     dE             d eps       ncg     rms          rms(c)
DAV:   7    -0.148607698638E+04   -0.18962E-03   -0.31940E-03  3624   0.236E-01    0.964E-02
DAV:   8    -0.148607694660E+04    0.39777E-04   -0.42314E-04  1928   0.147E-01
   1 F= -.14860769E+04 E0= -.14860769E+04  d E =-.686371E-12
the core state eigenenergies are
   1-  1s  -2776.3086  2s   -254.3550  2p   -193.2436

       N       E                     dE             d eps       ncg     rms          rms(c)
DAV:  18    -0.157364177969E+04    0.11062E-03   -0.19647E-03  3672   0.138E-01    0.178E-01
DAV:  19    -0.157364176518E+04    0.14506E-04   -0.25616E-04  1760   0.319E-02
   1 F= -.15736418E+04 E0= -.15736418E+04  d E =-.415628E-25
```

VASP's list of core levels for the supercell without the hole has it at -193.2436 eV. So the hole adds (-1573.642) − (-1486.077) + (-193.244) + 0.340 = -280.468 eV to the level's depth.

A hole in Cl30's 2p shell, on a 2×2×1 mesh. The settings with the hole are below, and then the last cycles without it and with it.

```
ENCUT = 450
LREAL = Auto
NBANDS = 338
ISMEAR = 0
SIGMA = 0.03
METAGGA = R2SCAN
ICORELEVEL = 2
CLNT = 1
CLN = 2
CLL = 1
CLZ = 1
NELECT = 648.0

       N       E                     dE             d eps       ncg     rms          rms(c)
DAV:   7    -0.148607624115E+04   -0.19929E-03   -0.32423E-03  3608   0.240E-01    0.976E-02
DAV:   8    -0.148607619632E+04    0.44830E-04   -0.43463E-04  1928   0.151E-01
   1 F= -.14860762E+04 E0= -.14860762E+04  d E =-.938241E-12
the core state eigenenergies are
   1-  1s  -2776.2305  2s   -254.2616  2p   -193.1514

       N       E                     dE             d eps       ncg     rms          rms(c)
DAV:  17    -0.157368962840E+04   -0.28836E-03   -0.45745E-03  2944   0.114E-01    0.131E-01
DAV:  18    -0.157368961864E+04    0.97555E-05   -0.40350E-04  2304   0.606E-02
   1 F= -.15736896E+04 E0= -.15736896E+04  d E =-.105612E-19
```

VASP's list of core levels for the supercell without the hole has it at -193.1514 eV. So the hole adds (-1573.690) − (-1486.076) + (-193.151) + 0.340 = -280.424 eV to the level's depth.

A hole in Cl33's 2p shell, on a 2×2×1 mesh. The settings with the hole are below, and then the last cycles without it and with it.

```
ENCUT = 450
LREAL = Auto
NBANDS = 338
ISMEAR = 0
SIGMA = 0.03
METAGGA = R2SCAN
ICORELEVEL = 2
CLNT = 1
CLN = 2
CLL = 1
CLZ = 1
NELECT = 648.0

       N       E                     dE             d eps       ncg     rms          rms(c)
DAV:   7    -0.148607748150E+04   -0.19227E-03   -0.32130E-03  3616   0.237E-01    0.968E-02
DAV:   8    -0.148607744027E+04    0.41232E-04   -0.42187E-04  1920   0.148E-01
   1 F= -.14860774E+04 E0= -.14860774E+04  d E =-.756769E-12
the core state eigenenergies are
   1-  1s  -2776.0992  2s   -254.1555  2p   -193.0431

       N       E                     dE             d eps       ncg     rms          rms(c)
DAV:  18    -0.157369979156E+04   -0.10989E-03   -0.17081E-03  3040   0.802E-02    0.170E-01
DAV:  19    -0.157369980370E+04   -0.12137E-04   -0.13970E-04  1664   0.357E-02
   1 F= -.15736998E+04 E0= -.15736998E+04  d E =-.137709E-19
```

VASP's list of core levels for the supercell without the hole has it at -193.0431 eV. So the hole adds (-1573.700) − (-1486.077) + (-193.043) + 0.340 = -280.325 eV to the level's depth.

A hole in Zn3's 2p shell, on a 2×2×1 mesh. The settings with the hole are below, and then the last cycles without it and with it.

```
ENCUT = 450
LREAL = Auto
NBANDS = 338
ISMEAR = 0
SIGMA = 0.03
METAGGA = R2SCAN
ICORELEVEL = 2
CLNT = 2
CLN = 2
CLL = 1
CLZ = 1
NELECT = 648.0

       N       E                     dE             d eps       ncg     rms          rms(c)
DAV:   7    -0.148608794488E+04   -0.96373E-04   -0.28519E-03  4344   0.208E-01    0.804E-02
DAV:   8    -0.148608791216E+04    0.32717E-04   -0.30621E-04  1928   0.949E-02
   1 F= -.14860879E+04 E0= -.14860879E+04  d E =-.783316E-11
the core state eigenenergies are
  67-  1s  -9582.8905  2s  -1172.9932  2p  -1019.9098  3s   -131.8880  3p    -85.2879

       N       E                     dE             d eps       ncg     rms          rms(c)
DAV:  16    -0.179967442576E+04    0.26058E-04   -0.19680E-03  3824   0.153E-01    0.740E-02
DAV:  17    -0.179967436243E+04    0.63334E-04   -0.79032E-04  2592   0.846E-02
   1 F= -.17996744E+04 E0= -.17996744E+04  d E =-.979969E-16
```

VASP's list of core levels for the supercell without the hole has it at -1019.9098 eV. So the hole adds (-1799.674) − (-1486.088) + (-1019.910) + 0.340 = -1333.156 eV to the level's depth.

A hole in Dy2's 3d shell, on a 2×2×1 mesh. The settings with the hole are below, and then the last cycles without it and with it.

```
ENCUT = 450
LREAL = Auto
NBANDS = 338
ISMEAR = 0
SIGMA = 0.03
METAGGA = R2SCAN
ICORELEVEL = 2
CLNT = 3
CLN = 3
CLL = 2
CLZ = 1
NELECT = 648.0

       N       E                     dE             d eps       ncg     rms          rms(c)
DAV:   7    -0.148608083058E+04   -0.19923E-03   -0.32427E-03  3616   0.241E-01    0.982E-02
DAV:   8    -0.148608078488E+04    0.45696E-04   -0.42977E-04  1920   0.150E-01
   1 F= -.14860808E+04 E0= -.14860808E+04  d E =-.307054E-12
the core state eigenenergies are
  73-  1s -53810.1454  2s  -8996.1574  2p  -7989.7305  3s  -2018.6857  3p  -1708.5111
       3d  -1310.5833  4s   -408.3238  4p   -305.3123  4d   -164.5071  4f     -9.8944
       5s    -49.7382

       N       E                     dE             d eps       ncg     rms          rms(c)
DAV:  16    -0.147640342420E+04   -0.45084E-04   -0.22839E-03  2944   0.967E-02    0.125E-01
DAV:  17    -0.147640339609E+04    0.28108E-04   -0.19501E-04  1744   0.368E-02
   1 F= -.14764034E+04 E0= -.14764034E+04  d E =-.236441E-20
```

VASP's list of core levels for the supercell without the hole has it at -1310.5833 eV. So the hole adds (-1476.403) − (-1486.081) + (-1310.583) + 0.340 = -1300.566 eV to the level's depth.

A hole in Dy3's 3d shell, on a 2×2×1 mesh. The settings with the hole are below, and then the last cycles without it and with it.

```
ENCUT = 450
LREAL = Auto
NBANDS = 338
ISMEAR = 0
SIGMA = 0.03
METAGGA = R2SCAN
ICORELEVEL = 2
CLNT = 3
CLN = 3
CLL = 2
CLZ = 1
NELECT = 648.0

       N       E                     dE             d eps       ncg     rms          rms(c)
DAV:   7    -0.148608083058E+04   -0.19923E-03   -0.32427E-03  3616   0.241E-01    0.982E-02
DAV:   8    -0.148608078488E+04    0.45696E-04   -0.42977E-04  1920   0.150E-01
   1 F= -.14860808E+04 E0= -.14860808E+04  d E =-.307054E-12
the core state eigenenergies are
  73-  1s -53810.2289  2s  -8996.2347  2p  -7989.8086  3s  -2018.7523  3p  -1708.5777
       3d  -1310.6513  4s   -408.3732  4p   -305.3600  4d   -164.5522  4f     -9.9254
       5s    -49.7437

       N       E                     dE             d eps       ncg     rms          rms(c)
DAV:  16    -0.147639456725E+04   -0.45975E-04   -0.22246E-03  3224   0.942E-02    0.135E-01
DAV:  17    -0.147639458645E+04   -0.19197E-04   -0.43461E-04  2184   0.493E-02
   1 F= -.14763946E+04 E0= -.14763946E+04  d E =-.221762E-26
```

VASP's list of core levels for the supercell without the hole has it at -1310.6513 eV. So the hole adds (-1476.395) − (-1486.081) + (-1310.651) + 0.340 = -1300.625 eV to the level's depth.

A hole in Bi1's 4f shell, on a 2×2×1 mesh. The settings with the hole are below, and then the last cycles without it and with it.

```
ENCUT = 450
LREAL = Auto
NBANDS = 344
ISMEAR = 0
SIGMA = 0.03
NELECT = 660.0
METAGGA = R2SCAN
ICORELEVEL = 2
CLNT = 4
CLN = 4
CLL = 3
CLZ = 1

       N       E                     dE             d eps       ncg     rms          rms(c)
DAV:   8    -0.148593745193E+04    0.10240E-04   -0.14709E-03  3400   0.216E-01    0.866E-02
DAV:   9    -0.148593743234E+04    0.19589E-04   -0.38683E-04  1832   0.528E-02
   1 F= -.14859374E+04 E0= -.14859374E+04  d E =-.107497E-58
the core state eigenenergies are
  79-  1s -90863.9595  2s -16367.5036  2p -14007.6850  3s  -3969.1235  3p  -3293.2561
       3d  -2616.9229  4s   -920.6005  4p   -698.0466  4d   -443.6159  4f   -163.5166
       5p    -97.9084

       N       E                     dE             d eps       ncg     rms          rms(c)
DAV:  19    -0.178084657763E+04   -0.81306E-04   -0.10620E-03  2952   0.621E-02    0.609E-02
DAV:  20    -0.178084657513E+04    0.25041E-05   -0.51208E-05  1568   0.251E-02
   1 F= -.17808466E+04 E0= -.17808466E+04  d E =-.448617E-77
```

VASP's list of core levels for the supercell without the hole has it at -163.5166 eV. So the hole adds (-1780.847) − (-1485.937) + (-163.517) + 0.340 = -458.085 eV to the level's depth.

A hole in Bi2's 4f shell, on a 2×2×1 mesh. The settings with the hole are below, and then the last cycles without it and with it.

```
ENCUT = 450
LREAL = Auto
NBANDS = 344
ISMEAR = 0
SIGMA = 0.03
NELECT = 660.0
METAGGA = R2SCAN
ICORELEVEL = 2
CLNT = 4
CLN = 4
CLL = 3
CLZ = 1

       N       E                     dE             d eps       ncg     rms          rms(c)
DAV:   8    -0.148594820005E+04    0.13430E-04   -0.17374E-03  3904   0.228E-01    0.896E-02
DAV:   9    -0.148594818900E+04    0.11052E-04   -0.45035E-04  1872   0.528E-02
   1 F= -.14859482E+04 E0= -.14859482E+04  d E =-.276229-104
the core state eigenenergies are
  79-  1s -90863.2722  2s -16366.8244  2p -14007.0052  3s  -3968.4509  3p  -3292.5835
       3d  -2616.2500  4s   -919.9359  4p   -697.3829  4d   -442.9530  4f   -162.8545
       5p    -97.2592

       N       E                     dE             d eps       ncg     rms          rms(c)
DAV:  16    -0.178141624071E+04   -0.28462E-03   -0.52875E-03  3520   0.182E-01    0.171E-01
DAV:  17    -0.178141626880E+04   -0.28091E-04   -0.87930E-04  2664   0.712E-02
   1 F= -.17814163E+04 E0= -.17814163E+04  d E =-.143938-119
```

VASP's list of core levels for the supercell without the hole has it at -162.8545 eV. So the hole adds (-1781.416) − (-1485.948) + (-162.855) + 0.340 = -457.982 eV to the level's depth.

A hole in Bi3's 4f shell, on a 2×2×1 mesh. The settings with the hole are below, and then the last cycles without it and with it.

```
ENCUT = 450
LREAL = Auto
NBANDS = 344
ISMEAR = 0
SIGMA = 0.03
NELECT = 660.0
METAGGA = R2SCAN
ICORELEVEL = 2
CLNT = 4
CLN = 4
CLL = 3
CLZ = 1

       N       E                     dE             d eps       ncg     rms          rms(c)
DAV:   8    -0.148593459741E+04   -0.12856E-04   -0.14639E-03  3504   0.208E-01    0.853E-02
DAV:   9    -0.148593458078E+04    0.16631E-04   -0.37335E-04  1824   0.534E-02
   1 F= -.14859346E+04 E0= -.14859346E+04  d E =-.855866E-62
the core state eigenenergies are
  79-  1s -90863.7392  2s -16367.2859  2p -14007.4671  3s  -3968.9092  3p  -3293.0418
       3d  -2616.7083  4s   -920.3910  4p   -697.8376  4d   -443.4074  4f   -163.3085
       5p    -97.7101

       N       E                     dE             d eps       ncg     rms          rms(c)
DAV:  17    -0.178107623378E+04   -0.10621E-03   -0.21366E-03  3008   0.896E-02    0.103E-01
DAV:  18    -0.178107616025E+04    0.73535E-04   -0.12142E-04  1640   0.537E-02
   1 F= -.17810762E+04 E0= -.17810762E+04  d E =-.177673-104
```

VASP's list of core levels for the supercell without the hole has it at -163.3085 eV. So the hole adds (-1781.076) − (-1485.935) + (-163.309) + 0.340 = -458.110 eV to the level's depth.

A hole in Bi6's 4f shell, on a 2×2×1 mesh. The settings with the hole are below, and then the last cycles without it and with it.

```
ENCUT = 450
LREAL = Auto
NBANDS = 344
ISMEAR = 0
SIGMA = 0.03
NELECT = 660.0
METAGGA = R2SCAN
ICORELEVEL = 2
CLNT = 4
CLN = 4
CLL = 3
CLZ = 1

       N       E                     dE             d eps       ncg     rms          rms(c)
DAV:   8    -0.148593059657E+04    0.87482E-06   -0.16251E-03  3752   0.215E-01    0.858E-02
DAV:   9    -0.148593058294E+04    0.13624E-04   -0.42444E-04  1872   0.539E-02
   1 F= -.14859306E+04 E0= -.14859306E+04  d E =-.109929E-60
the core state eigenenergies are
  79-  1s -90863.6948  2s -16367.2412  2p -14007.4226  3s  -3968.8625  3p  -3292.9950
       3d  -2616.6618  4s   -920.3420  4p   -697.7885  4d   -443.3581  4f   -163.2590
       5p    -97.6575

       N       E                     dE             d eps       ncg     rms          rms(c)
DAV:  15    -0.178114168419E+04    0.10155E-03   -0.33669E-04  1944   0.597E-02    0.288E-01
DAV:  16    -0.178114167075E+04    0.13442E-04   -0.90522E-05  1568   0.340E-02
   1 F= -.17811417E+04 E0= -.17811417E+04  d E =-.994670-141
```

VASP's list of core levels for the supercell without the hole has it at -163.2590 eV. So the hole adds (-1781.142) − (-1485.931) + (-163.259) + 0.340 = -458.130 eV to the level's depth.

| Site | Depth (eV) | Hole taken from | What it adds (eV) | Sum (eV) |
| --- | --- | --- | --- | --- |
| Cl1 | 193.271 | Cl1 | -280.576 | -87.305 |
| Cl2 | 193.628 | Cl29 | -280.468 | -86.840 |
| Cl3 | 192.833 | Cl3 | -280.314 | -87.481 |
| Cl4 | 193.153 | Cl17 | -280.450 | -87.296 |
| Cl5 | 193.222 | Cl33 | -280.325 | -87.103 |
| Cl6 | 193.515 | Cl1 | -280.576 | -87.061 |
| Cl7 | 192.939 | Cl18 | -280.223 | -87.284 |
| Cl8 | 193.250 | Cl17 | -280.450 | -87.199 |
| Cl9 | 193.567 | Cl30 | -280.424 | -86.857 |
| Cl10 | 192.996 | Cl1 | -280.576 | -87.579 |
| Cl11 | 193.666 | Cl29 | -280.468 | -86.802 |
| Cl12 | 193.588 | Cl12 | -280.061 | -86.472 |
| Cl13 | 193.155 | Cl17 | -280.450 | -87.294 |
| Cl14 | 193.264 | Cl1 | -280.576 | -87.312 |
| Cl15 | 193.403 | Cl17 | -280.450 | -87.046 |
| Cl16 | 193.433 | Cl29 | -280.468 | -87.035 |
| Cl17 | 193.115 | Cl17 | -280.450 | -87.335 |
| Cl18 | 193.141 | Cl18 | -280.223 | -87.082 |
| Cl19 | 193.611 | Cl29 | -280.468 | -86.857 |
| Cl20 | 193.620 | Cl12 | -280.061 | -86.440 |
| Cl21 | 193.078 | Cl1 | -280.576 | -87.498 |
| Cl22 | 193.026 | Cl17 | -280.450 | -87.424 |
| Cl23 | 193.112 | Cl1 | -280.576 | -87.464 |
| Cl24 | 193.451 | Cl1 | -280.576 | -87.125 |
| Cl25 | 193.662 | Cl12 | -280.061 | -86.399 |
| Cl26 | 192.981 | Cl18 | -280.223 | -87.242 |
| Cl27 | 193.315 | Cl17 | -280.450 | -87.135 |
| Cl28 | 193.281 | Cl1 | -280.576 | -87.295 |
| Cl29 | 193.710 | Cl29 | -280.468 | -86.758 |
| Cl30 | 193.611 | Cl30 | -280.424 | -86.813 |
| Cl31 | 193.675 | Cl12 | -280.061 | -86.385 |
| Cl32 | 193.529 | Cl30 | -280.424 | -86.896 |
| Cl33 | 193.509 | Cl33 | -280.325 | -86.816 |
| Zn1 | 1020.337 | Zn3 | -1333.156 | -312.819 |
| Zn2 | 1020.380 | Zn3 | -1333.156 | -312.776 |
| Zn3 | 1020.362 | Zn3 | -1333.156 | -312.794 |
| Dy1 | 1311.130 | Dy3 | -1300.625 | 10.505 |
| Dy2 | 1311.055 | Dy2 | -1300.566 | 10.490 |
| Dy3 | 1311.121 | Dy3 | -1300.625 | 10.497 |
| Bi1 | 163.960 | Bi1 | -458.085 | -294.125 |
| Bi2 | 163.298 | Bi2 | -457.982 | -294.684 |
| Bi3 | 163.755 | Bi3 | -458.110 | -294.355 |
| Bi4 | 163.545 | Bi6 | -458.130 | -294.585 |
| Bi5 | 163.789 | Bi6 | -458.130 | -294.341 |
| Bi6 | 163.705 | Bi6 | -458.130 | -294.425 |

### BiCl3, a competing phase

Within 0.02 Å its space group is Pnma, and its cell of 16 atoms has these vectors in Å, which fix x, y and z: a₁ = (0.0000, 0.0000, 6.2556); a₂ = (7.5126, 0.0000, 0.0000); a₃ = (0.0000, 8.8469, 0.0000). Each atom's number in VASP's tables for this cell (a supercell has its own), its site and its fractional coordinates are:

(This output is printed above, under “Field gradients at the nuclei of DyZnBi2Cl11, polymorph F3”.)

(This table is printed above, under “Field gradients at the nuclei of DyZnBi2Cl11, polymorph F3”.)

The ground state in r²SCAN, on a 4×3×3 mesh, where the highest filled level is at 0.2830 and the lowest empty one at 3.9786 eV. Its core levels, by atom, are:

```
       N       E                     dE             d eps       ncg     rms          rms(c)
DAV:   8    -0.323918553209E+03   -0.50360E-06   -0.20609E-06  1200   0.196E-02
   1 F= -.32391855E+03 E0= -.32391855E+03  d E =-.711894E-36

the core state eigenenergies are
   1-  1s  -2775.9538  2s   -253.9878  2p   -192.8774
   2-  1s  -2775.9538  2s   -253.9878  2p   -192.8774
   3-  1s  -2775.9538  2s   -253.9878  2p   -192.8774
   4-  1s  -2775.9538  2s   -253.9878  2p   -192.8774
   5-  1s  -2775.9409  2s   -253.9779  2p   -192.8673
   6-  1s  -2775.9409  2s   -253.9779  2p   -192.8673
   7-  1s  -2775.9409  2s   -253.9779  2p   -192.8673
   8-  1s  -2775.9409  2s   -253.9779  2p   -192.8673
   9-  1s  -2775.9538  2s   -253.9878  2p   -192.8774
  10-  1s  -2775.9538  2s   -253.9878  2p   -192.8774
  11-  1s  -2775.9538  2s   -253.9878  2p   -192.8774
  12-  1s  -2775.9538  2s   -253.9878  2p   -192.8774
  13-  1s -90863.7379  2s -16367.2805  2p -14007.4619  3s  -3968.8978  3p  -3293.0303
       3d  -2616.6976  4s   -920.3699  4p   -697.8155  4d   -443.3843  4f   -163.2847
       5p    -97.6689
  14-  1s -90863.7379  2s -16367.2805  2p -14007.4619  3s  -3968.8978  3p  -3293.0303
       3d  -2616.6976  4s   -920.3699  4p   -697.8155  4d   -443.3843  4f   -163.2847
       5p    -97.6689
  15-  1s -90863.7379  2s -16367.2805  2p -14007.4619  3s  -3968.8978  3p  -3293.0303
       3d  -2616.6976  4s   -920.3699  4p   -697.8155  4d   -443.3843  4f   -163.2847
       5p    -97.6689
  16-  1s -90863.7379  2s -16367.2805  2p -14007.4619  3s  -3968.8978  3p  -3293.0303
       3d  -2616.6976  4s   -920.3699  4p   -697.8155  4d   -443.3843  4f   -163.2847
       5p    -97.6689
```

The ground state in LAK, on a 4×3×3 mesh, where the highest filled level is at 0.2998 and the lowest empty one at 4.2961 eV. Its core levels, by atom, are:

```
       N       E                     dE             d eps       ncg     rms          rms(c)
DAV:   8     0.203546128471E+03   -0.18995E-05   -0.60138E-06  1312   0.181E-02
   1 F= 0.20354613E+03 E0= 0.20354613E+03  d E =-.548993E-40

the core state eigenenergies are
   1-  1s  -2780.6745  2s   -256.5622  2p   -195.3008
   2-  1s  -2780.6745  2s   -256.5622  2p   -195.3008
   3-  1s  -2780.6745  2s   -256.5622  2p   -195.3008
   4-  1s  -2780.6745  2s   -256.5622  2p   -195.3008
   5-  1s  -2780.6875  2s   -256.5752  2p   -195.3138
   6-  1s  -2780.6875  2s   -256.5752  2p   -195.3138
   7-  1s  -2780.6875  2s   -256.5752  2p   -195.3138
   8-  1s  -2780.6875  2s   -256.5752  2p   -195.3138
   9-  1s  -2780.6745  2s   -256.5622  2p   -195.3008
  10-  1s  -2780.6745  2s   -256.5622  2p   -195.3008
  11-  1s  -2780.6745  2s   -256.5622  2p   -195.3008
  12-  1s  -2780.6745  2s   -256.5622  2p   -195.3008
  13-  1s -90898.9439  2s -16390.2539  2p -14032.8074  3s  -3979.4348  3p  -3304.2027
       3d  -2629.2514  4s   -925.4201  4p   -702.8003  4d   -448.4970  4f   -167.9395
       5p    -99.4670
  14-  1s -90898.9439  2s -16390.2539  2p -14032.8074  3s  -3979.4348  3p  -3304.2027
       3d  -2629.2514  4s   -925.4201  4p   -702.8003  4d   -448.4970  4f   -167.9395
       5p    -99.4670
  15-  1s -90898.9439  2s -16390.2539  2p -14032.8074  3s  -3979.4348  3p  -3304.2027
       3d  -2629.2514  4s   -925.4201  4p   -702.8003  4d   -448.4970  4f   -167.9395
       5p    -99.4670
  16-  1s -90898.9439  2s -16390.2539  2p -14032.8074  3s  -3979.4348  3p  -3304.2027
       3d  -2629.2514  4s   -925.4201  4p   -702.8003  4d   -448.4970  4f   -167.9395
       5p    -99.4670
```

A level's depth is the highest filled level less its own energy:

| Site | Shell | Depth in r²SCAN (eV) | Depth in LAK (eV) |
| --- | --- | --- | --- |
| Cl1 | 2p | 193.160 | 195.601 |
| Cl2 | 2p | 193.150 | 195.614 |
| Bi1 | 4f | 163.568 | 168.239 |

Its holes are made in a supercell of 32 atoms, in which a hole's images lie at least 9.8 Å away. The electron leaves the cell, whose charge a uniform background cancels.

The charge's images are screened by the electrons' permittivity, which r²SCAN gives, for independent particles and at zero frequency, as:

```
  frequency dependent      REAL DIELECTRIC FUNCTION (independent particle, no local field effects) density-density
     E(ev)        X           Y           Z          XY          YZ          ZX
  --------------------------------------------------------------------------------------------------------------
    0.000000    5.099039    5.223020    4.874110    0.000000    0.000000   -0.000000
```

With it, Ewald's sum for a point charge in this supercell gives 0.436 eV, which the images have taken off the hole's energy and is added back.

A hole in Cl1's 2p shell, on a 2×2×2 mesh. The settings with the hole are below, and then the last cycles without it and with it.

```
ENCUT = 450
LREAL = Auto
NBANDS = 112
ISMEAR = 0
SIGMA = 0.03
METAGGA = R2SCAN
ICORELEVEL = 2
CLNT = 1
CLN = 2
CLL = 1
CLZ = 1
NELECT = 208.0

       N       E                     dE             d eps       ncg     rms          rms(c)
DAV:   6    -0.648918528722E+03    0.32156E-04   -0.48088E-04  2192   0.530E-02    0.416E-02
DAV:   7    -0.648918542251E+03   -0.13529E-04   -0.39853E-05  1080   0.191E-02
   1 F= -.64891854E+03 E0= -.64891854E+03  d E =-.152663E-13
the core state eigenenergies are
   1-  1s  -2774.9974  2s   -253.0308  2p   -191.9206

       N       E                     dE             d eps       ncg     rms          rms(c)
DAV:  14    -0.738111023961E+03   -0.87000E-04   -0.11767E-04  1408   0.384E-02    0.524E-02
DAV:  15    -0.738111054900E+03   -0.30938E-04   -0.13540E-04  1720   0.371E-02
   1 F= -.73811105E+03 E0= -.73811105E+03  d E =-.109116E-10
```

VASP's list of core levels for the supercell without the hole has it at -191.9206 eV. So the hole adds (-738.111) − (-648.919) + (-191.921) + 0.436 = -280.677 eV to the level's depth.

A hole in Cl2's 2p shell, on a 2×2×2 mesh. The settings with the hole are below, and then the last cycles without it and with it.

```
ENCUT = 450
LREAL = Auto
NBANDS = 112
ISMEAR = 0
SIGMA = 0.03
METAGGA = R2SCAN
ICORELEVEL = 2
CLNT = 1
CLN = 2
CLL = 1
CLZ = 1
NELECT = 208.0

       N       E                     dE             d eps       ncg     rms          rms(c)
DAV:   6    -0.648916983431E+03    0.32086E-04   -0.49038E-04  1680   0.525E-02    0.408E-02
DAV:   7    -0.648916996761E+03   -0.13329E-04   -0.41143E-05   816   0.192E-02
   1 F= -.64891700E+03 E0= -.64891700E+03  d E =-.146538E-13
the core state eigenenergies are
   1-  1s  -2774.9833  2s   -253.0211  2p   -191.9104

       N       E                     dE             d eps       ncg     rms          rms(c)
DAV:  15    -0.738029813121E+03   -0.76004E-04   -0.82532E-05   888   0.266E-02    0.299E-02
DAV:  16    -0.738029806719E+03    0.64020E-05   -0.23901E-05   856   0.195E-02
   1 F= -.73802981E+03 E0= -.73802981E+03  d E =-.625802E-20
```

VASP's list of core levels for the supercell without the hole has it at -191.9104 eV. So the hole adds (-738.030) − (-648.917) + (-191.910) + 0.436 = -280.587 eV to the level's depth.

A hole in Bi1's 4f shell, on a 2×2×2 mesh. The settings with the hole are below, and then the last cycles without it and with it.

```
ENCUT = 450
LREAL = Auto
NBANDS = 118
ISMEAR = 0
SIGMA = 0.03
NELECT = 220.0
METAGGA = R2SCAN
ICORELEVEL = 2
CLNT = 2
CLN = 4
CLL = 3
CLZ = 1

       N       E                     dE             d eps       ncg     rms          rms(c)
DAV:   6    -0.648786319600E+03    0.61061E-04   -0.69096E-04  1912   0.597E-02    0.265E-02
DAV:   7    -0.648786329226E+03   -0.96262E-05   -0.62687E-05  1050   0.306E-02
   1 F= -.64878633E+03 E0= -.64878633E+03  d E =-.126795E-76
the core state eigenenergies are
  25-  1s -90862.8385  2s -16366.3846  2p -14006.5658  3s  -3968.0061  3p  -3292.1386
       3d  -2615.8055  4s   -919.4845  4p   -696.9308  4d   -442.5002  4f   -162.4010
       5p    -96.7930

       N       E                     dE             d eps       ncg     rms          rms(c)
DAV:  11    -0.945014641527E+03   -0.36094E-04   -0.42098E-04  1612   0.647E-02    0.688E-02
DAV:  12    -0.945014648420E+03   -0.68924E-05   -0.51529E-05   870   0.369E-02
   1 F= -.94501465E+03 E0= -.94501465E+03  d E =-.269956-149
```

VASP's list of core levels for the supercell without the hole has it at -162.4010 eV. So the hole adds (-945.015) − (-648.786) + (-162.401) + 0.436 = -458.193 eV to the level's depth.

| Site | Depth (eV) | Hole taken from | What it adds (eV) | Sum (eV) |
| --- | --- | --- | --- | --- |
| Cl1 | 193.160 | Cl1 | -280.677 | -87.517 |
| Cl2 | 193.150 | Cl2 | -280.587 | -87.437 |
| Bi1 | 163.568 | Bi1 | -458.193 | -294.626 |

### DyCl3, a competing phase

Within 0.02 Å its space group is Cmcm, and its cell of 8 atoms has these vectors in Å, which fix x, y and z: a₁ = (-3.7747, 0.0000, 0.0000); a₂ = (-1.8873, 5.8844, 0.0000); a₃ = (0.0000, 0.0000, -8.4671). Each atom's number in VASP's tables for this cell (a supercell has its own), its site and its fractional coordinates are:

```
  1 Cl1   0.91488 0.17024 0.75000
  2 Cl1   0.08512 0.82975 0.25000
  3 Cl2   0.35256 0.29488 0.43340
  4 Cl2   0.64744 0.70512 0.56660
  5 Cl2   0.64744 0.70512 0.93340
  6 Cl2   0.35256 0.29488 0.06660
  7 Dy1   0.25694 0.48613 0.75000
  8 Dy1   0.74306 0.51387 0.25000
```

(This table is printed above, under “Field gradients at the nuclei of DyZnBi2Cl11, polymorph F3”.)

The ground state in r²SCAN, on a 7×4×3 mesh, where the highest filled level is at 0.8279 and the lowest empty one at 4.8500 eV. Its core levels, by atom, are:

```
       N       E                     dE             d eps       ncg     rms          rms(c)
DAV:   8    -0.121047214571E+03   -0.51435E-06   -0.10442E-06  1696   0.641E-03
   1 F= -.12104721E+03 E0= -.12104721E+03  d E =-.159640E-13

the core state eigenenergies are
   1-  1s  -2775.2598  2s   -253.3359  2p   -192.2216
   2-  1s  -2775.2598  2s   -253.3359  2p   -192.2216
   3-  1s  -2775.5788  2s   -253.6489  2p   -192.5351
   4-  1s  -2775.5788  2s   -253.6489  2p   -192.5351
   5-  1s  -2775.5788  2s   -253.6489  2p   -192.5351
   6-  1s  -2775.5788  2s   -253.6489  2p   -192.5351
   7-  1s -53809.8781  2s  -8995.8856  2p  -7989.4593  3s  -2018.4067  3p  -1708.2321
       3d  -1310.3053  4s   -408.0331  4p   -305.0205  4d   -164.2135  4f     -9.5918
       5s    -49.4186
   8-  1s -53809.8781  2s  -8995.8856  2p  -7989.4593  3s  -2018.4067  3p  -1708.2321
       3d  -1310.3053  4s   -408.0331  4p   -305.0205  4d   -164.2135  4f     -9.5918
       5s    -49.4186
```

The ground state in LAK, on a 7×4×3 mesh, where the highest filled level is at 0.7991 and the lowest empty one at 5.0152 eV. Its core levels, by atom, are:

```
       N       E                     dE             d eps       ncg     rms          rms(c)
DAV:  10     0.865581103910E+02   -0.10811E-05   -0.85951E-07  1668   0.704E-03
   1 F= 0.86558110E+02 E0= 0.86558110E+02  d E =-.216869E-13

the core state eigenenergies are
   1-  1s  -2780.0603  2s   -255.9768  2p   -194.7134
   2-  1s  -2780.0603  2s   -255.9768  2p   -194.7134
   3-  1s  -2780.3581  2s   -256.2743  2p   -195.0109
   4-  1s  -2780.3581  2s   -256.2743  2p   -195.0109
   5-  1s  -2780.3581  2s   -256.2743  2p   -195.0109
   6-  1s  -2780.3581  2s   -256.2743  2p   -195.0109
   7-  1s -53840.1672  2s  -9013.6887  2p  -8008.8007  3s  -2025.7253  3p  -1715.9398
       3d  -1319.2752  4s   -411.7781  4p   -308.7305  4d   -167.7074  4f    -11.7607
       5s    -50.0819
   8-  1s -53840.1672  2s  -9013.6887  2p  -8008.8007  3s  -2025.7253  3p  -1715.9398
       3d  -1319.2752  4s   -411.7781  4p   -308.7305  4d   -167.7074  4f    -11.7607
       5s    -50.0819
```

A level's depth is the highest filled level less its own energy:

| Site | Shell | Depth in r²SCAN (eV) | Depth in LAK (eV) |
| --- | --- | --- | --- |
| Cl1 | 2p | 193.049 | 195.513 |
| Cl2 | 2p | 193.363 | 195.810 |
| Dy1 | 3d | 1311.133 | 1320.074 |

Its holes are made in a supercell of 40 atoms, in which a hole's images lie at least 10.5 Å away. The electron leaves the cell, whose charge a uniform background cancels.

The charge's images are screened by the electrons' permittivity, which r²SCAN gives, for independent particles and at zero frequency, as:

```
  frequency dependent      REAL DIELECTRIC FUNCTION (independent particle, no local field effects) density-density
     E(ev)        X           Y           Z          XY          YZ          ZX
  --------------------------------------------------------------------------------------------------------------
    0.000000    4.083679    3.706259    3.921556    0.000000   -0.000000    0.000000
```

With it, Ewald's sum for a point charge in this supercell gives 0.544 eV, which the images have taken off the hole's energy and is added back.

A hole in Cl1's 2p shell, on a 2×2×2 mesh. The settings with the hole are below, and then the last cycles without it and with it.

```
ENCUT = 450
LREAL = Auto
NBANDS = 158
ISMEAR = 0
SIGMA = 0.03
METAGGA = R2SCAN
ICORELEVEL = 2
CLNT = 1
CLN = 2
CLL = 1
CLZ = 1
NELECT = 300.0

       N       E                     dE             d eps       ncg     rms          rms(c)
DAV:   6    -0.605259006878E+03   -0.46779E-04   -0.12106E-03  2064   0.891E-02    0.556E-02
DAV:   7    -0.605259010955E+03   -0.40766E-05   -0.41533E-05  1176   0.250E-02
   1 F= -.60525901E+03 E0= -.60525901E+03  d E =-.868714E-16
the core state eigenenergies are
   1-  1s  -2775.0401  2s   -253.1159  2p   -192.0016

       N       E                     dE             d eps       ncg     rms          rms(c)
DAV:  14    -0.693852299281E+03    0.18198E-03   -0.82297E-04  2384   0.697E-02    0.240E-01
DAV:  15    -0.693852309723E+03   -0.10442E-04   -0.19872E-04  1832   0.362E-02
   1 F= -.69385231E+03 E0= -.69385231E+03  d E =-.123517E-10
```

VASP's list of core levels for the supercell without the hole has it at -192.0016 eV. So the hole adds (-693.852) − (-605.259) + (-192.002) + 0.544 = -280.051 eV to the level's depth.

A hole in Cl2's 2p shell, on a 2×2×2 mesh. The settings with the hole are below, and then the last cycles without it and with it.

```
ENCUT = 450
LREAL = Auto
NBANDS = 158
ISMEAR = 0
SIGMA = 0.03
METAGGA = R2SCAN
ICORELEVEL = 2
CLNT = 1
CLN = 2
CLL = 1
CLZ = 1
NELECT = 300.0

       N       E                     dE             d eps       ncg     rms          rms(c)
DAV:   6    -0.605260016716E+03   -0.48928E-04   -0.11414E-03  2752   0.867E-02    0.551E-02
DAV:   7    -0.605260021442E+03   -0.47260E-05   -0.37937E-05  1576   0.242E-02
   1 F= -.60526002E+03 E0= -.60526002E+03  d E =-.469340E-16
the core state eigenenergies are
   1-  1s  -2775.3545  2s   -253.4250  2p   -192.3112

       N       E                     dE             d eps       ncg     rms          rms(c)
DAV:  16    -0.693605667688E+03    0.77422E-04   -0.47093E-04  2976   0.575E-02    0.127E-01
DAV:  17    -0.693605703974E+03   -0.36286E-04   -0.87510E-05  1832   0.291E-02
   1 F= -.69360570E+03 E0= -.69360570E+03  d E =-.326048E-15
```

VASP's list of core levels for the supercell without the hole has it at -192.3112 eV. So the hole adds (-693.606) − (-605.260) + (-192.311) + 0.544 = -280.113 eV to the level's depth.

A hole in Dy1's 3d shell, on a 2×2×2 mesh. The settings with the hole are below, and then the last cycles without it and with it.

```
ENCUT = 450
LREAL = Auto
NBANDS = 158
ISMEAR = 0
SIGMA = 0.03
METAGGA = R2SCAN
ICORELEVEL = 2
CLNT = 2
CLN = 3
CLL = 2
CLZ = 1
NELECT = 300.0

       N       E                     dE             d eps       ncg     rms          rms(c)
DAV:   6    -0.605262404550E+03   -0.55608E-04   -0.11874E-03  2064   0.885E-02    0.566E-02
DAV:   7    -0.605262407047E+03   -0.24969E-05   -0.38612E-05  1168   0.241E-02
   1 F= -.60526241E+03 E0= -.60526241E+03  d E =-.947428E-16
the core state eigenenergies are
  31-  1s -53809.6429  2s  -8995.6503  2p  -7989.2240  3s  -2018.1714  3p  -1707.9968
       3d  -1310.0699  4s   -407.7978  4p   -304.7851  4d   -163.9781  4f     -9.3564
       5s    -49.1831

       N       E                     dE             d eps       ncg     rms          rms(c)
DAV:  10    -0.596286420719E+03   -0.22325E-04   -0.58541E-04  2072   0.691E-02    0.222E-01
DAV:  11    -0.596286390958E+03    0.29761E-04   -0.18951E-04  1688   0.417E-02
   1 F= -.59628639E+03 E0= -.59628639E+03  d E =-.686253E-25
```

VASP's list of core levels for the supercell without the hole has it at -1310.0699 eV. So the hole adds (-596.286) − (-605.262) + (-1310.070) + 0.544 = -1300.550 eV to the level's depth.

| Site | Depth (eV) | Hole taken from | What it adds (eV) | Sum (eV) |
| --- | --- | --- | --- | --- |
| Cl1 | 193.049 | Cl1 | -280.051 | -87.002 |
| Cl2 | 193.363 | Cl2 | -280.113 | -86.750 |
| Dy1 | 1311.133 | Dy1 | -1300.550 | 10.583 |

### ZnCl2, a competing phase

Within 0.02 Å its space group is P42/nmc, and its cell of 6 atoms has these vectors in Å, which fix x, y and z: a₁ = (3.6577, 0.0000, 0.0000); a₂ = (0.0000, 3.6577, 0.0000); a₃ = (0.0000, 0.0000, 10.5682). Each atom's number in VASP's tables for this cell (a supercell has its own), its site and its fractional coordinates are:

```
  1 Cl1   0.00000 0.50000 0.12787
  2 Cl1   0.50000 0.00000 0.37213
  3 Cl1   0.50000 0.00000 0.87213
  4 Cl1   0.00000 0.50000 0.62787
  5 Zn1   0.50000 0.50000 0.00000
  6 Zn1   0.00000 0.00000 0.50000
```

| Site | Atoms in the cell | Neighbours (within 1.2 times either atom's nearest, as they are or scaled by covalent radii, with no atom but hydrogen between; a cation among anions lists only those) |
| --- | --- | --- |
| Cl1 | 4 | 2 Zn at 2.27 Å |
| Zn1 | 2 | 4 Cl at 2.27 Å |

The ground state in r²SCAN, on a 6×6×2 mesh, where the highest filled level is at -0.2977 and the lowest empty one at 4.1858 eV. Its core levels, by atom, are:

```
       N       E                     dE             d eps       ncg     rms          rms(c)
DAV:  10    -0.501169228959E+02    0.38739E-06   -0.54008E-08  1856   0.307E-03
   1 F= -.50116923E+02 E0= -.50116923E+02  d E =-.311530E-11

the core state eigenenergies are
   1-  1s  -2776.7091  2s   -254.7270  2p   -193.6178
   2-  1s  -2776.7091  2s   -254.7270  2p   -193.6178
   3-  1s  -2776.7091  2s   -254.7270  2p   -193.6178
   4-  1s  -2776.7091  2s   -254.7270  2p   -193.6178
   5-  1s  -9583.3221  2s  -1173.4284  2p  -1020.3433  3s   -132.3629  3p    -85.7638
   6-  1s  -9583.3221  2s  -1173.4284  2p  -1020.3433  3s   -132.3629  3p    -85.7638
```

The ground state in LAK, on a 6×6×2 mesh, where the highest filled level is at -0.3194 and the lowest empty one at 4.4051 eV. Its core levels, by atom, are:

```
       N       E                     dE             d eps       ncg     rms          rms(c)
DAV:  11     0.230589977000E+02   -0.30269E-06   -0.98589E-08  1600   0.682E-03
   1 F= 0.23058998E+02 E0= 0.23058998E+02  d E =-.112539E-16

the core state eigenenergies are
   1-  1s  -2781.5347  2s   -257.3964  2p   -196.1371
   2-  1s  -2781.5347  2s   -257.3964  2p   -196.1371
   3-  1s  -2781.5347  2s   -257.3964  2p   -196.1371
   4-  1s  -2781.5347  2s   -257.3964  2p   -196.1371
   5-  1s  -9595.0471  2s  -1178.9679  2p  -1026.6007  3s   -134.9862  3p    -88.0198
   6-  1s  -9595.0471  2s  -1178.9679  2p  -1026.6007  3s   -134.9862  3p    -88.0198
```

A level's depth is the highest filled level less its own energy:

| Site | Shell | Depth in r²SCAN (eV) | Depth in LAK (eV) |
| --- | --- | --- | --- |
| Cl1 | 2p | 193.320 | 195.818 |
| Zn1 | 2p | 1020.046 | 1026.281 |

Its holes are made in a supercell of 48 atoms, in which a hole's images lie at least 10.3 Å away. The electron leaves the cell, whose charge a uniform background cancels.

The charge's images are screened by the electrons' permittivity, which r²SCAN gives, for independent particles and at zero frequency, as:

```
  frequency dependent      REAL DIELECTRIC FUNCTION (independent particle, no local field effects) density-density
     E(ev)        X           Y           Z          XY          YZ          ZX
  --------------------------------------------------------------------------------------------------------------
    0.000000    3.294220    3.294220    3.288456   -0.000000   -0.000000   -0.000000
```

With it, Ewald's sum for a point charge in this supercell gives 0.601 eV, which the images have taken off the hole's energy and is added back.

A hole in Cl1's 2p shell, on a 2×2×2 mesh. The settings with the hole are below, and then the last cycles without it and with it.

```
ENCUT = 450
LREAL = Auto
NBANDS = 216
ISMEAR = 0
SIGMA = 0.03
METAGGA = R2SCAN
ICORELEVEL = 2
CLNT = 1
CLN = 2
CLL = 1
CLZ = 1
NELECT = 416.0

       N       E                     dE             d eps       ncg     rms          rms(c)
DAV:   7    -0.401025880886E+03   -0.24640E-03   -0.92953E-04  4088   0.195E-01    0.495E-02
DAV:   8    -0.401025847482E+03    0.33404E-04   -0.15508E-04  2536   0.171E-01
   1 F= -.40102585E+03 E0= -.40102585E+03  d E =-.301814E-21
the core state eigenenergies are
   1-  1s  -2777.1810  2s   -255.1988  2p   -194.0896

       N       E                     dE             d eps       ncg     rms          rms(c)
DAV:  13    -0.487485314180E+03   -0.21691E-03   -0.33402E-03  4312   0.247E-01    0.124E-01
DAV:  14    -0.487485319034E+03   -0.48540E-05   -0.24809E-04  3112   0.980E-02
   1 F= -.48748532E+03 E0= -.48748532E+03  d E =-.196608E-16
```

VASP's list of core levels for the supercell without the hole has it at -194.0896 eV. So the hole adds (-487.485) − (-401.026) + (-194.090) + 0.601 = -279.948 eV to the level's depth.

A hole in Zn1's 2p shell, on a 2×2×2 mesh. The settings with the hole are below, and then the last cycles without it and with it.

```
ENCUT = 450
LREAL = Auto
NBANDS = 216
ISMEAR = 0
SIGMA = 0.03
METAGGA = R2SCAN
ICORELEVEL = 2
CLNT = 2
CLN = 2
CLL = 1
CLZ = 1
NELECT = 416.0

       N       E                     dE             d eps       ncg     rms          rms(c)
DAV:   7    -0.401039691800E+03   -0.71651E-04   -0.51295E-04  3312   0.204E-01    0.355E-02
DAV:   8    -0.401039728589E+03   -0.36790E-04   -0.66568E-05  1920   0.953E-02
   1 F= -.40103973E+03 E0= -.40103973E+03  d E =-.333948E-20
the core state eigenenergies are
  33-  1s  -9583.7854  2s  -1173.8837  2p  -1020.8006  3s   -132.7773  3p    -86.1771

       N       E                     dE             d eps       ncg     rms          rms(c)
DAV:  19    -0.713857058839E+03   -0.89292E-04   -0.98470E-04  3560   0.824E-02    0.138E-01
DAV:  20    -0.713857043224E+03    0.15615E-04   -0.17089E-05  1920   0.313E-02
   1 F= -.71385704E+03 E0= -.71385704E+03  d E =-.152036E-12
```

VASP's list of core levels for the supercell without the hole has it at -1020.8006 eV. So the hole adds (-713.857) − (-401.040) + (-1020.801) + 0.601 = -1333.017 eV to the level's depth.

| Site | Depth (eV) | Hole taken from | What it adds (eV) | Sum (eV) |
| --- | --- | --- | --- | --- |
| Cl1 | 193.320 | Cl1 | -279.948 | -86.628 |
| Zn1 | 1020.046 | Zn1 | -1333.017 | -312.971 |

### Shifts

The mean of Cl's sums in BiCl3, weighted by atoms, is -87.490 eV. So Cl1's line lies at -87.261 − (-87.490) = +0.23 eV from it. The column without the hole is the same difference of the depths alone, and the error bar is how much that changes in LAK.

| Element | Reference | Mean of its sums (eV) |
| --- | --- | --- |
| Cl | BiCl3 | -87.490 |
| Zn | ZnCl2 | -312.971 |
| Dy | DyCl3 | 10.583 |
| Bi | BiCl3 | -294.626 |

| Line | Phase | Site | Atoms | Reference | Shift (eV) | That shell's level, without the hole (eV) | Own hole |
| --- | --- | --- | --- | --- | --- | --- | --- |
| Cl 2p | F3-18 | Cl1 | 1 | BiCl3 | +0.23 ± 0.03 | +0.15 | yes |
| Cl 2p | F3-18 | Cl2 | 1 | BiCl3 | +0.59 ± 0.05 | +0.33 | no |
| Cl 2p | F3-18 | Cl3 | 1 | BiCl3 | -0.10 ± 0.03 | -0.36 | no |
| Cl 2p | F3-18 | Cl4 | 1 | BiCl3 | +0.15 ± 0.04 | -0.11 | no |
| Cl 2p | F3-18 | Cl5 | 1 | BiCl3 | +0.22 ± 0.02 | -0.06 | no |
| Cl 2p | F3-18 | Cl6 | 1 | BiCl3 | +0.43 ± 0.04 | +0.35 | no |
| Cl 2p | F3-18 | Cl7 | 1 | BiCl3 | -0.13 ± 0.03 | -0.39 | yes |
| Cl 2p | F3-18 | Cl8 | 1 | BiCl3 | +0.21 ± 0.05 | -0.05 | no |
| Cl 2p | F3-18 | Cl9 | 1 | BiCl3 | +0.61 ± 0.03 | +0.27 | yes |
| Cl 2p | F3-18 | Cl10 | 1 | BiCl3 | -0.14 ± 0.01 | -0.22 | no |
| Cl 2p | F3-18 | Cl11 | 1 | BiCl3 | +0.56 ± 0.02 | +0.42 | yes |
| Cl 2p | F3-18 | Cl12 | 1 | BiCl3 | +0.92 ± 0.04 | +0.36 | no |
| Cl 2p | F3-18 | Cl13 | 1 | BiCl3 | +0.06 ± 0.04 | -0.20 | no |
| Cl 2p | F3-18 | Cl14 | 1 | BiCl3 | +0.13 ± 0.03 | -0.13 | no |
| Cl 2p | F3-18 | Cl15 | 1 | BiCl3 | +0.35 ± 0.04 | +0.27 | no |
| Cl 2p | F3-18 | Cl16 | 1 | BiCl3 | +0.43 ± 0.03 | +0.17 | no |
| Cl 2p | F3-18 | Cl17 | 1 | BiCl3 | +0.13 ± 0.05 | -0.13 | no |
| Cl 2p | F3-18 | Cl18 | 1 | BiCl3 | +0.23 ± 0.03 | -0.05 | no |
| Cl 2p | F3-18 | Cl19 | 1 | BiCl3 | +0.79 ± 0.03 | +0.33 | yes |
| Cl 2p | F3-18 | Cl20 | 1 | BiCl3 | +0.97 ± 0.03 | +0.41 | no |
| Cl 2p | F3-18 | Cl21 | 1 | BiCl3 | +0.12 ± 0.03 | -0.14 | no |
| Cl 2p | F3-18 | Cl22 | 1 | BiCl3 | -0.06 ± 0.02 | -0.14 | no |
| Cl 2p | F3-18 | Cl23 | 1 | BiCl3 | +0.07 ± 0.03 | -0.19 | no |
| Cl 2p | F3-18 | Cl24 | 1 | BiCl3 | +0.26 ± 0.04 | +0.18 | no |
| Cl 2p | F3-18 | Cl25 | 1 | BiCl3 | +1.04 ± 0.05 | +0.48 | yes |
| Cl 2p | F3-18 | Cl26 | 1 | BiCl3 | +0.30 ± 0.05 | +0.04 | yes |
| Cl 2p | F3-18 | Cl27 | 1 | BiCl3 | +0.08 ± 0.01 | +0.00 | no |
| Cl 2p | F3-18 | Cl28 | 1 | BiCl3 | +0.29 ± 0.02 | +0.01 | no |
| Cl 2p | F3-18 | Cl29 | 1 | BiCl3 | +0.45 ± 0.02 | +0.38 | no |
| Cl 2p | F3-18 | Cl30 | 1 | BiCl3 | +0.62 ± 0.02 | +0.29 | no |
| Cl 2p | F3-18 | Cl31 | 1 | BiCl3 | +0.96 ± 0.06 | +0.40 | no |
| Cl 2p | F3-18 | Cl32 | 1 | BiCl3 | +0.91 ± 0.01 | +0.44 | no |
| Cl 2p | F3-18 | Cl33 | 1 | BiCl3 | +0.57 ± 0.03 | +0.28 | yes |
| Cl 2p | F3-1 | Cl1 | 1 | BiCl3 | +0.19 ± 0.04 | +0.11 | yes |
| Cl 2p | F3-1 | Cl2 | 1 | BiCl3 | +0.65 ± 0.06 | +0.47 | no |
| Cl 2p | F3-1 | Cl3 | 1 | BiCl3 | +0.01 ± 0.04 | -0.32 | yes |
| Cl 2p | F3-1 | Cl4 | 1 | BiCl3 | +0.19 ± 0.04 | +0.00 | no |
| Cl 2p | F3-1 | Cl5 | 1 | BiCl3 | +0.39 ± 0.03 | +0.06 | no |
| Cl 2p | F3-1 | Cl6 | 1 | BiCl3 | +0.43 ± 0.04 | +0.36 | no |
| Cl 2p | F3-1 | Cl7 | 1 | BiCl3 | +0.21 ± 0.06 | -0.22 | no |
| Cl 2p | F3-1 | Cl8 | 1 | BiCl3 | +0.29 ± 0.05 | +0.09 | no |
| Cl 2p | F3-1 | Cl9 | 1 | BiCl3 | +0.63 ± 0.04 | +0.41 | no |
| Cl 2p | F3-1 | Cl10 | 1 | BiCl3 | -0.09 ± 0.02 | -0.16 | no |
| Cl 2p | F3-1 | Cl11 | 1 | BiCl3 | +0.69 ± 0.04 | +0.51 | no |
| Cl 2p | F3-1 | Cl12 | 1 | BiCl3 | +1.02 ± 0.05 | +0.43 | yes |
| Cl 2p | F3-1 | Cl13 | 1 | BiCl3 | +0.20 ± 0.06 | +0.00 | no |
| Cl 2p | F3-1 | Cl14 | 1 | BiCl3 | +0.18 ± 0.03 | +0.11 | no |
| Cl 2p | F3-1 | Cl15 | 1 | BiCl3 | +0.44 ± 0.05 | +0.25 | no |
| Cl 2p | F3-1 | Cl16 | 1 | BiCl3 | +0.45 ± 0.04 | +0.28 | no |
| Cl 2p | F3-1 | Cl17 | 1 | BiCl3 | +0.16 ± 0.05 | -0.04 | yes |
| Cl 2p | F3-1 | Cl18 | 1 | BiCl3 | +0.41 ± 0.04 | -0.02 | yes |
| Cl 2p | F3-1 | Cl19 | 1 | BiCl3 | +0.63 ± 0.04 | +0.45 | no |
| Cl 2p | F3-1 | Cl20 | 1 | BiCl3 | +1.05 ± 0.04 | +0.46 | no |
| Cl 2p | F3-1 | Cl21 | 1 | BiCl3 | -0.01 ± 0.02 | -0.08 | no |
| Cl 2p | F3-1 | Cl22 | 1 | BiCl3 | +0.07 ± 0.04 | -0.13 | no |
| Cl 2p | F3-1 | Cl23 | 1 | BiCl3 | +0.03 ± 0.03 | -0.05 | no |
| Cl 2p | F3-1 | Cl24 | 1 | BiCl3 | +0.37 ± 0.05 | +0.29 | no |
| Cl 2p | F3-1 | Cl25 | 1 | BiCl3 | +1.09 ± 0.06 | +0.51 | no |
| Cl 2p | F3-1 | Cl26 | 1 | BiCl3 | +0.25 ± 0.06 | -0.18 | no |
| Cl 2p | F3-1 | Cl27 | 1 | BiCl3 | +0.36 ± 0.03 | +0.16 | no |
| Cl 2p | F3-1 | Cl28 | 1 | BiCl3 | +0.20 ± 0.01 | +0.12 | no |
| Cl 2p | F3-1 | Cl29 | 1 | BiCl3 | +0.73 ± 0.05 | +0.55 | yes |
| Cl 2p | F3-1 | Cl30 | 1 | BiCl3 | +0.68 ± 0.03 | +0.45 | yes |
| Cl 2p | F3-1 | Cl31 | 1 | BiCl3 | +1.10 ± 0.06 | +0.52 | no |
| Cl 2p | F3-1 | Cl32 | 1 | BiCl3 | +0.59 ± 0.01 | +0.37 | no |
| Cl 2p | F3-1 | Cl33 | 1 | BiCl3 | +0.67 ± 0.04 | +0.35 | yes |
| Cl 2p | BiCl3 | Cl1 | 8 | BiCl3 | -0.03 ± 0.01 | +0.00 | yes |
| Cl 2p | BiCl3 | Cl2 | 4 | BiCl3 | +0.05 ± 0.02 | -0.01 | yes |
| Cl 2p | DyCl3 | Cl1 | 2 | BiCl3 | +0.49 ± 0.02 | -0.11 | yes |
| Cl 2p | DyCl3 | Cl2 | 4 | BiCl3 | +0.74 ± <0.01 | +0.21 | yes |
| Cl 2p | ZnCl2 | Cl1 | 4 | BiCl3 | +0.86 ± 0.05 | +0.16 | yes |
| Zn 2p | F3-18 | Zn1 | 1 | ZnCl2 | +0.04 ± 0.01 | +0.18 | yes |
| Zn 2p | F3-18 | Zn2 | 1 | ZnCl2 | +0.20 ± <0.01 | +0.32 | yes |
| Zn 2p | F3-18 | Zn3 | 1 | ZnCl2 | +0.08 ± 0.01 | +0.23 | no |
| Zn 2p | F3-1 | Zn1 | 1 | ZnCl2 | +0.15 ± <0.01 | +0.29 | no |
| Zn 2p | F3-1 | Zn2 | 1 | ZnCl2 | +0.20 ± 0.01 | +0.33 | no |
| Zn 2p | F3-1 | Zn3 | 1 | ZnCl2 | +0.18 ± <0.01 | +0.32 | yes |
| Dy 3d | F3-18 | Dy1 | 1 | DyCl3 | -0.19 ± 0.04 | -0.11 | yes |
| Dy 3d | F3-18 | Dy2 | 1 | DyCl3 | -0.24 ± 0.01 | -0.22 | yes |
| Dy 3d | F3-18 | Dy3 | 1 | DyCl3 | -0.32 ± 0.02 | -0.28 | yes |
| Dy 3d | F3-1 | Dy1 | 1 | DyCl3 | -0.08 ± 0.05 | +0.00 | no |
| Dy 3d | F3-1 | Dy2 | 1 | DyCl3 | -0.09 ± 0.03 | -0.08 | yes |
| Dy 3d | F3-1 | Dy3 | 1 | DyCl3 | -0.09 ± 0.05 | -0.01 | yes |
| Bi 4f | F3-18 | Bi1 | 1 | BiCl3 | +0.37 ± 0.05 | +0.27 | yes |
| Bi 4f | F3-18 | Bi2 | 1 | BiCl3 | -0.03 ± <0.01 | -0.25 | yes |
| Bi 4f | F3-18 | Bi3 | 1 | BiCl3 | +0.19 ± 0.06 | +0.12 | no |
| Bi 4f | F3-18 | Bi4 | 1 | BiCl3 | +0.15 ± 0.08 | +0.11 | yes |
| Bi 4f | F3-18 | Bi5 | 1 | BiCl3 | +0.14 ± 0.05 | +0.06 | yes |
| Bi 4f | F3-18 | Bi6 | 1 | BiCl3 | +0.20 ± 0.05 | +0.12 | yes |
| Bi 4f | F3-1 | Bi1 | 1 | BiCl3 | +0.50 ± 0.06 | +0.39 | yes |
| Bi 4f | F3-1 | Bi2 | 1 | BiCl3 | -0.06 ± 0.01 | -0.27 | yes |
| Bi 4f | F3-1 | Bi3 | 1 | BiCl3 | +0.27 ± 0.06 | +0.19 | yes |
| Bi 4f | F3-1 | Bi4 | 1 | BiCl3 | +0.04 ± 0.05 | -0.02 | no |
| Bi 4f | F3-1 | Bi5 | 1 | BiCl3 | +0.28 ± 0.07 | +0.22 | no |
| Bi 4f | F3-1 | Bi6 | 1 | BiCl3 | +0.20 ± 0.06 | +0.14 | yes |

The spacing of two elements' lines needs no valence top, and no correction for images while both holes stay compact, so its change from a competing phase is the surer mark. Its error bar is how much the same change, taken from the depths alone, differs in LAK.

| Lines | Phase | Competing phase | Difference of the mean sums (eV) | The same in the competing phase (eV) | Change (eV) |
| --- | --- | --- | --- | --- | --- |
| Zn 2p − Cl 2p | F3-18 | ZnCl2 | -225.745 | -226.343 | +0.60 ± 0.01 |
| Zn 2p − Cl 2p | F3-1 | ZnCl2 | -225.738 | -226.343 | +0.61 ± 0.01 |
| Dy 3d − Cl 2p | F3-18 | DyCl3 | 97.454 | 97.417 | +0.04 ± <0.01 |
| Dy 3d − Cl 2p | F3-1 | DyCl3 | 97.556 | 97.417 | +0.14 ± 0.01 |
| Bi 4f − Cl 2p | F3-18 | BiCl3 | -207.337 | -207.136 | -0.20 ± 0.02 |
| Bi 4f − Cl 2p | F3-1 | BiCl3 | -207.360 | -207.136 | -0.22 ± 0.01 |

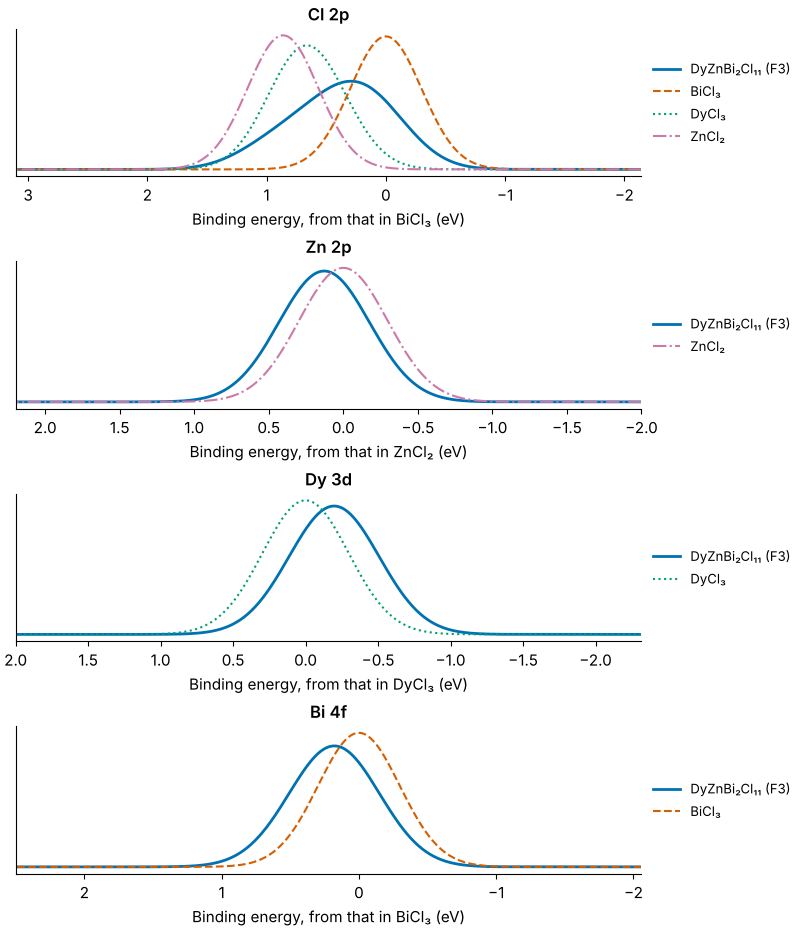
The core-level photoemission lines of DyZnBi2Cl11 (F3) and of its competing phases, with a core hole, in r²SCAN. Each crystal's energies are counted from its own valence top, or Fermi level if it has no gap, so unless both are metals, an offset between two crystals' lines includes the difference between those zeros. Each panel's zero is the mean line of the phase that its axis names. Lines are drawn 0.7 eV wide, without spin–orbit partners or satellites.

### Wall times

Each is the whole time from the start to the converged result. Like runs can differ several times over from one machine to another.

```
VASP, r²SCAN, core levels, DyZnBi2Cl11 (F3-18), 45 atoms, 500 eV, 4×2×2 k-points: 29.3 min on 16 virtual CPU cores (AMD EPYC)
VASP, LAK, core levels, DyZnBi2Cl11 (F3-18), 45 atoms, 500 eV, 4×2×2 k-points: 20.9 min on 16 virtual CPU cores (Intel(R) Xeon(R) Processor)
VASP, r²SCAN, permittivity, DyZnBi2Cl11 (F3-18), 45 atoms, 450 eV, 4×2×2 k-points: 14.5 min on 16 virtual CPU cores (AMD EPYC)
VASP, r²SCAN, ground state and a hole in Cl1's 2p, DyZnBi2Cl11 (F3-18), 90 atoms, 450 eV, 2×2×1 k-points: 21.4 min on 16 virtual CPU cores (AMD EPYC)
VASP, r²SCAN, ground state and a hole in Cl7's 2p, DyZnBi2Cl11 (F3-18), 90 atoms, 450 eV, 2×2×1 k-points: 32.2 min on 16 virtual CPU cores (Intel(R) Xeon(R) Processor @ 2.80GHz)
VASP, r²SCAN, ground state and a hole in Cl9's 2p, DyZnBi2Cl11 (F3-18), 90 atoms, 450 eV, 2×2×1 k-points: 43.5 min on 16 virtual CPU cores (Intel(R) Xeon(R) Processor)
VASP, r²SCAN, ground state and a hole in Cl11's 2p, DyZnBi2Cl11 (F3-18), 90 atoms, 450 eV, 2×2×1 k-points: 20.0 min on 16 virtual CPU cores (Intel(R) Xeon(R) Processor)
VASP, r²SCAN, ground state and a hole in Cl19's 2p, DyZnBi2Cl11 (F3-18), 90 atoms, 450 eV, 2×2×1 k-points: 26.3 min on 16 virtual CPU cores (Intel(R) Xeon(R) Processor @ 2.80GHz)
VASP, r²SCAN, ground state and a hole in Cl25's 2p, DyZnBi2Cl11 (F3-18), 90 atoms, 450 eV, 2×2×1 k-points: 25.7 min on 16 virtual CPU cores (Intel(R) Xeon(R) Processor @ 2.80GHz)
VASP, r²SCAN, ground state and a hole in Cl26's 2p, DyZnBi2Cl11 (F3-18), 90 atoms, 450 eV, 2×2×1 k-points: 34.5 min on 16 virtual CPU cores (Intel(R) Xeon(R) Processor)
VASP, r²SCAN, ground state and a hole in Cl33's 2p, DyZnBi2Cl11 (F3-18), 90 atoms, 450 eV, 2×2×1 k-points: 24.6 min on 16 virtual CPU cores (Intel(R) Xeon(R) Processor)
VASP, r²SCAN, ground state and a hole in Zn1's 2p, DyZnBi2Cl11 (F3-18), 90 atoms, 450 eV, 2×2×1 k-points: 26.2 min on 16 virtual CPU cores (Intel(R) Xeon(R) Processor)
VASP, r²SCAN, ground state and a hole in Zn2's 2p, DyZnBi2Cl11 (F3-18), 90 atoms, 450 eV, 2×2×1 k-points: 14.3 min on 16 virtual CPU cores (Intel(R) Xeon(R) Processor)
VASP, r²SCAN, ground state and a hole in Dy1's 3d, DyZnBi2Cl11 (F3-18), 90 atoms, 450 eV, 2×2×1 k-points: 21.4 min on 16 virtual CPU cores (AMD EPYC)
VASP, r²SCAN, ground state and a hole in Dy2's 3d, DyZnBi2Cl11 (F3-18), 90 atoms, 450 eV, 2×2×1 k-points: 36.2 min on 16 virtual CPU cores (Intel(R) Xeon(R) Processor @ 2.80GHz)
VASP, r²SCAN, ground state and a hole in Dy3's 3d, DyZnBi2Cl11 (F3-18), 90 atoms, 450 eV, 2×2×1 k-points: 6.4 min on 16 virtual CPU cores (AMD EPYC)
VASP, r²SCAN, ground state and a hole in Bi1's 4f, DyZnBi2Cl11 (F3-18), 90 atoms, 450 eV, 2×2×1 k-points: 20.3 min on 16 virtual CPU cores (AMD EPYC)
VASP, r²SCAN, ground state and a hole in Bi2's 4f, DyZnBi2Cl11 (F3-18), 90 atoms, 450 eV, 2×2×1 k-points: 24.6 min on 16 virtual CPU cores (Intel(R) Xeon(R) Processor @ 2.80GHz)
VASP, r²SCAN, ground state and a hole in Bi4's 4f, DyZnBi2Cl11 (F3-18), 90 atoms, 450 eV, 2×2×1 k-points: 24.4 min on 16 virtual CPU cores (AMD EPYC)
VASP, r²SCAN, ground state and a hole in Bi5's 4f, DyZnBi2Cl11 (F3-18), 90 atoms, 450 eV, 2×2×1 k-points: 28.5 min on 16 virtual CPU cores (AMD EPYC)
VASP, r²SCAN, ground state and a hole in Bi6's 4f, DyZnBi2Cl11 (F3-18), 90 atoms, 450 eV, 2×2×1 k-points: 19.9 min on 16 virtual CPU cores (Intel(R) Xeon(R) Processor)
VASP, r²SCAN, core levels, DyZnBi2Cl11 (F3-1), 45 atoms, 500 eV, 4×2×2 k-points: 17.7 min on 16 virtual CPU cores (Intel(R) Xeon(R) Processor)
VASP, LAK, core levels, DyZnBi2Cl11 (F3-1), 45 atoms, 500 eV, 4×2×2 k-points: 30.7 min on 16 virtual CPU cores (Intel(R) Xeon(R) Processor)
VASP, r²SCAN, permittivity, DyZnBi2Cl11 (F3-1), 45 atoms, 450 eV, 4×2×2 k-points: 39.8 min on 16 virtual CPU cores (Intel(R) Xeon(R) Processor @ 2.80GHz)
VASP, r²SCAN, ground state and a hole in Cl1's 2p, DyZnBi2Cl11 (F3-1), 90 atoms, 450 eV, 2×2×1 k-points: 23.1 min on 16 virtual CPU cores (Intel(R) Xeon(R) Processor)
VASP, r²SCAN, ground state and a hole in Cl3's 2p, DyZnBi2Cl11 (F3-1), 90 atoms, 450 eV, 2×2×1 k-points: 11.7 min on 16 virtual CPU cores (AMD EPYC)
VASP, r²SCAN, ground state and a hole in Cl12's 2p, DyZnBi2Cl11 (F3-1), 90 atoms, 450 eV, 2×2×1 k-points: 25.7 min on 16 virtual CPU cores (Intel(R) Xeon(R) Processor)
VASP, r²SCAN, ground state and a hole in Cl17's 2p, DyZnBi2Cl11 (F3-1), 90 atoms, 450 eV, 2×2×1 k-points: 15.6 min on 16 virtual CPU cores (AMD EPYC)
VASP, r²SCAN, ground state and a hole in Cl18's 2p, DyZnBi2Cl11 (F3-1), 90 atoms, 450 eV, 2×2×1 k-points: 11.3 min on 16 virtual CPU cores (AMD EPYC)
VASP, r²SCAN, ground state and a hole in Cl29's 2p, DyZnBi2Cl11 (F3-1), 90 atoms, 450 eV, 2×2×1 k-points: 22.5 min on 16 virtual CPU cores (AMD EPYC)
VASP, r²SCAN, ground state and a hole in Cl30's 2p, DyZnBi2Cl11 (F3-1), 90 atoms, 450 eV, 2×2×1 k-points: 27.6 min on 16 virtual CPU cores (Intel(R) Xeon(R) Processor)
VASP, r²SCAN, ground state and a hole in Cl33's 2p, DyZnBi2Cl11 (F3-1), 90 atoms, 450 eV, 2×2×1 k-points: 23.0 min on 16 virtual CPU cores (Intel(R) Xeon(R) Processor)
VASP, r²SCAN, ground state and a hole in Zn3's 2p, DyZnBi2Cl11 (F3-1), 90 atoms, 450 eV, 2×2×1 k-points: 25.7 min on 16 virtual CPU cores (Intel(R) Xeon(R) Processor @ 2.80GHz)
VASP, r²SCAN, ground state and a hole in Dy2's 3d, DyZnBi2Cl11 (F3-1), 90 atoms, 450 eV, 2×2×1 k-points: 31.8 min on 16 virtual CPU cores (AMD EPYC)
VASP, r²SCAN, ground state and a hole in Dy3's 3d, DyZnBi2Cl11 (F3-1), 90 atoms, 450 eV, 2×2×1 k-points: 22.6 min on 16 virtual CPU cores (AMD EPYC)
VASP, r²SCAN, ground state and a hole in Bi1's 4f, DyZnBi2Cl11 (F3-1), 90 atoms, 450 eV, 2×2×1 k-points: 11.1 min on 16 virtual CPU cores (AMD EPYC)
VASP, r²SCAN, ground state and a hole in Bi2's 4f, DyZnBi2Cl11 (F3-1), 90 atoms, 450 eV, 2×2×1 k-points: 24.6 min on 16 virtual CPU cores (AMD EPYC)
VASP, r²SCAN, ground state and a hole in Bi3's 4f, DyZnBi2Cl11 (F3-1), 90 atoms, 450 eV, 2×2×1 k-points: 21.6 min on 16 virtual CPU cores (AMD EPYC)
VASP, r²SCAN, ground state and a hole in Bi6's 4f, DyZnBi2Cl11 (F3-1), 90 atoms, 450 eV, 2×2×1 k-points: 23.5 min on 16 virtual CPU cores (AMD EPYC)
VASP, r²SCAN, core levels, BiCl3, 16 atoms, 500 eV, 4×3×3 k-points: 1.8 min on 16 virtual CPU cores (AMD EPYC)
VASP, LAK, core levels, BiCl3, 16 atoms, 500 eV, 4×3×3 k-points: 2.0 min on 16 virtual CPU cores (AMD EPYC)
VASP, r²SCAN, permittivity, BiCl3, 16 atoms, 450 eV, 4×3×3 k-points: 3.5 min on 16 virtual CPU cores (AMD EPYC)
VASP, r²SCAN, ground state and a hole in Cl1's 2p, BiCl3, 32 atoms, 450 eV, 2×2×2 k-points: 4.0 min on 16 virtual CPU cores (AMD EPYC)
VASP, r²SCAN, ground state and a hole in Cl2's 2p, BiCl3, 32 atoms, 450 eV, 2×2×2 k-points: 4.9 min on 16 virtual CPU cores (Intel(R) Xeon(R) Processor @ 2.80GHz)
VASP, r²SCAN, ground state and a hole in Bi1's 4f, BiCl3, 32 atoms, 450 eV, 2×2×2 k-points: 3.4 min on 16 virtual CPU cores (Intel(R) Xeon(R) Processor)
VASP, r²SCAN, core levels, DyCl3, 8 atoms, 500 eV, 7×4×3 k-points: 0.73 min on 16 virtual CPU cores (AMD EPYC)
VASP, LAK, core levels, DyCl3, 8 atoms, 500 eV, 7×4×3 k-points: 0.85 min on 16 virtual CPU cores (Intel(R) Xeon(R) Processor @ 2.80GHz)
VASP, r²SCAN, permittivity, DyCl3, 8 atoms, 450 eV, 6×4×3 k-points: 0.58 min on 16 virtual CPU cores (AMD EPYC)
VASP, r²SCAN, ground state and a hole in Cl1's 2p, DyCl3, 40 atoms, 450 eV, 2×2×2 k-points: 5.4 min on 16 virtual CPU cores (AMD EPYC)
VASP, r²SCAN, ground state and a hole in Cl2's 2p, DyCl3, 40 atoms, 450 eV, 2×2×2 k-points: 12.2 min on 16 virtual CPU cores (AMD EPYC)
VASP, r²SCAN, ground state and a hole in Dy1's 3d, DyCl3, 40 atoms, 450 eV, 2×2×2 k-points: 4.7 min on 16 virtual CPU cores (AMD EPYC)
VASP, r²SCAN, core levels, ZnCl2, 6 atoms, 500 eV, 6×6×2 k-points: 1.4 min on 16 virtual CPU cores (AMD EPYC)
VASP, LAK, core levels, ZnCl2, 6 atoms, 500 eV, 6×6×2 k-points: 1.4 min on 16 virtual CPU cores (AMD EPYC)
VASP, r²SCAN, permittivity, ZnCl2, 6 atoms, 450 eV, 6×6×2 k-points: 0.68 min on 16 virtual CPU cores (AMD EPYC)
VASP, r²SCAN, ground state and a hole in Cl1's 2p, ZnCl2, 48 atoms, 450 eV, 2×2×2 k-points: 9.8 min on 16 virtual CPU cores (Intel(R) Xeon(R) Processor)
VASP, r²SCAN, ground state and a hole in Zn1's 2p, ZnCl2, 48 atoms, 450 eV, 2×2×2 k-points: 10.3 min on 16 virtual CPU cores (Intel(R) Xeon(R) Processor)
```

Further known sources of error: a numerical error that none of the above covers.

## Valence photoemission of DyZnBi2Cl11, polymorph F3

An X-ray ejects a valence electron from close to a nucleus, where its orbital is much as in the free atom. So the spectrum is the density of filled states, with each element's s, p, d and f parts weighted by that atomic shell's cross-section: I(E) = Σ (σ/s) × D(E), with s the share that is explained below. The weights fall at different rates as the photons harden, so two photon energies tell the orbitals apart.

The states are from r²SCAN, at a cutoff of 500 eV, on the structure that r²SCAN+rVV10 relaxed, and are repeated in LAK, a meta-GGA of another design, for an error bar. Their energies are Kohn–Sham levels, which put localised bands at too small a binding energy. Spin–orbit splitting, satellites, lifetimes and the angle of emission are left out. Spectra are broadened to 0.6 eV at half height.

A cross-section is for a whole electron, while D(E) counts only the part of each state that lies inside the atoms' spheres. So each cross-section is divided by the share of the free atom's orbital that lies inside the same sphere. That is rough where the share is small, as for a cation's empty outer shells.

Nothing bound by more than 34 eV is shown. The line of Dy 4f is missing too, since that shell is frozen, though it would lie among these bands and could be the tallest.

Orderings of polymorph F3: F3-18, P1, 45 atoms, standing for orderings with 66% of the polymorph's weight at 300 K; F3-1, P1, 45 atoms, standing for orderings with 31% of the polymorph's weight at 300 K. The 4f shell of Dy is frozen in the core, without spin.

For reference, BiCl3, DyCl3 and ZnCl2 are relaxed in the same way and put through the same calculation. They made up the lowest mixture of competing phases at 0 K in the learned potential of the structure search. DFT may favour another mixture, so a sample that split could hold other phases, with other spectra.

The cross-sections are calculated for free atoms in their ground configurations, in the Hartree–Fock–Slater model, without relativity. For each electron of a shell l they are σ = (4π²αω/3)[l R(l − 1)² + (l + 1) R(l + 1)²]/(2l + 1), with R the radial dipole integral to the continuum. Each orbital is given the cross-section of the element's outermost shell of that kind. Where the filled s or p shell beneath is in the valence too, states within 6 eV of that deep band's peak are given the deep shell's cross-section instead. A d or f part with no such shell in the valence is mostly the neighbours' tails, and gets no weight.

| Shell | Level in the free atom (eV) | Barns per electron at 1.5 keV | Barns per electron at 6 keV | Radius set for the sphere (Å) | Share inside it |
| --- | --- | --- | --- | --- | --- |
| Cl 3s | -24.7 | 1230 | 44.4 | 1.1 | 0.851 |
| Cl 3p | -12.3 | 378 | 3.89 | 1.1 | 0.719 |
| Zn 4s | -8.4 | 408 | 22.3 | 1.22 | 0.432 |
| Zn 4p | -3.8 | 107 | 2.31 | 1.22 | 0.129 |
| Zn 3d | -17.1 | 1080 | 5.15 | 1.22 | 0.985 |
| Dy 6s | -5.0 | 167 | 12.3 | 1.45 | 0.133 |
| Dy 6p | -2.9 | 72.3 | 4.29 | 1.45 | 0.0329 |
| Dy 5p | -28.9 | 1870 | 111 | 1.45 | 0.968 |
| Dy 5d | -4.3 | 709 | 17.2 | 1.45 | 0.621 |
| Bi 6s | -14.2 | 660 | 51.4 | 1.45 | 0.723 |
| Bi 6p | -7.0 | 434 | 31.8 | 1.45 | 0.48 |
| Bi 5d | -37.7 | 4270 | 174 | 1.45 | 0.995 |

### DyZnBi2Cl11, polymorph F3, ordering F3-18

In r²SCAN, on a 5×3×2 mesh, the highest filled level is at 0.4695 eV. The settings and the last cycles are below, and then, as a sample of VASP's projections, those of the highest filled band at the first k-point. The atoms are 33 Cl, 3 Zn, 3 Dy, 6 Bi, in that order.

```
ENCUT = 500
ISMEAR = 0
SIGMA = 0.03
METAGGA = R2SCAN
LORBIT = 1
RWIGS = 1.1 1.22 1.45 1.45

       N       E                     dE             d eps       ncg     rms          rms(c)
DAV:   6    -0.742292081132E+03   -0.47736E-04   -0.95316E-04 10768   0.203E-01    0.755E-02
DAV:   7    -0.742292092694E+03   -0.11562E-04   -0.12258E-04  5720   0.177E-01
   1 F= -.74229209E+03 E0= -.74229209E+03  d E =-.176183E-58

band   198 # energy    0.46826164 # occ.  2.00000000
ion      s     py     pz     px    dxy    dyz    dz2    dxz  x2-y2  fy3x2   fxyz   fyz2    fz3   fxz2   fzx2    fx3    tot
    1  0.000  0.004  0.001  0.000  0.000  0.000  0.000  0.000  0.000  0.000  0.000  0.000  0.000  0.000  0.000  0.000  0.005
    2  0.000  0.001  0.004  0.001  0.000  0.000  0.000  0.000  0.000  0.000  0.000  0.000  0.000  0.000  0.000  0.000  0.006
    3  0.000  0.002  0.001  0.002  0.000  0.000  0.000  0.000  0.000  0.000  0.000  0.000  0.000  0.000  0.000  0.000  0.005
    4  0.000  0.000  0.025  0.002  0.000  0.000  0.000  0.000  0.000  0.000  0.000  0.000  0.000  0.000  0.000  0.000  0.028
    5  0.000  0.000  0.021  0.065  0.000  0.000  0.000  0.000  0.000  0.000  0.000  0.000  0.000  0.000  0.000  0.000  0.087
    6  0.000  0.000  0.001  0.002  0.000  0.000  0.000  0.000  0.000  0.000  0.000  0.000  0.000  0.000  0.000  0.000  0.004
    7  0.000  0.010  0.069  0.101  0.000  0.000  0.000  0.000  0.000  0.000  0.000  0.000  0.000  0.000  0.000  0.000  0.179
    8  0.000  0.000  0.008  0.000  0.000  0.000  0.000  0.000  0.000  0.000  0.000  0.000  0.000  0.000  0.000  0.000  0.008
    9  0.000  0.000  0.001  0.000  0.000  0.000  0.000  0.000  0.000  0.000  0.000  0.000  0.000  0.000  0.000  0.000  0.001
   10  0.000  0.004  0.001  0.003  0.000  0.000  0.000  0.000  0.000  0.000  0.000  0.000  0.000  0.000  0.000  0.000  0.009
   11  0.000  0.000  0.004  0.000  0.000  0.000  0.000  0.000  0.000  0.000  0.000  0.000  0.000  0.000  0.000  0.000  0.004
   12  0.000  0.000  0.001  0.000  0.000  0.000  0.000  0.000  0.000  0.000  0.000  0.000  0.000  0.000  0.000  0.000  0.002
   13  0.000  0.003  0.005  0.024  0.000  0.000  0.000  0.000  0.000  0.000  0.000  0.000  0.000  0.000  0.000  0.000  0.032
   14  0.000  0.000  0.005  0.000  0.000  0.000  0.000  0.000  0.000  0.000  0.000  0.000  0.000  0.000  0.000  0.000  0.005
   15  0.000  0.000  0.001  0.001  0.000  0.000  0.000  0.000  0.000  0.000  0.000  0.000  0.000  0.000  0.000  0.000  0.002
   16  0.000  0.006  0.010  0.001  0.000  0.000  0.000  0.000  0.000  0.000  0.000  0.000  0.000  0.000  0.000  0.000  0.018
   17  0.000  0.002  0.003  0.000  0.000  0.000  0.000  0.000  0.000  0.000  0.000  0.000  0.000  0.000  0.000  0.000  0.005
   18  0.000  0.005  0.009  0.002  0.000  0.000  0.000  0.000  0.000  0.000  0.000  0.000  0.000  0.000  0.000  0.000  0.017
   19  0.000  0.002  0.000  0.001  0.000  0.000  0.000  0.000  0.000  0.000  0.000  0.000  0.000  0.000  0.000  0.000  0.004
   20  0.000  0.000  0.002  0.000  0.000  0.000  0.000  0.000  0.000  0.000  0.000  0.000  0.000  0.000  0.000  0.000  0.002
   21  0.000  0.000  0.002  0.001  0.000  0.000  0.000  0.000  0.000  0.000  0.000  0.000  0.000  0.000  0.000  0.000  0.003
   22  0.000  0.001  0.000  0.003  0.000  0.000  0.000  0.000  0.000  0.000  0.000  0.000  0.000  0.000  0.000  0.000  0.004
   23  0.000  0.001  0.008  0.009  0.000  0.000  0.000  0.000  0.000  0.000  0.000  0.000  0.000  0.000  0.000  0.000  0.018
   24  0.000  0.024  0.006  0.000  0.000  0.000  0.000  0.000  0.000  0.000  0.000  0.000  0.000  0.000  0.000  0.000  0.031
   25  0.000  0.000  0.001  0.000  0.000  0.000  0.000  0.000  0.000  0.000  0.000  0.000  0.000  0.000  0.000  0.000  0.001
   26  0.000  0.001  0.037  0.004  0.000  0.000  0.000  0.000  0.000  0.000  0.000  0.000  0.000  0.000  0.000  0.000  0.042
   27  0.000  0.044  0.017  0.001  0.000  0.000  0.000  0.000  0.000  0.000  0.000  0.000  0.000  0.000  0.000  0.000  0.062
   28  0.000  0.003  0.021  0.002  0.000  0.000  0.000  0.000  0.000  0.000  0.000  0.000  0.000  0.000  0.000  0.000  0.026
   29  0.000  0.000  0.004  0.003  0.000  0.000  0.000  0.000  0.000  0.000  0.000  0.000  0.000  0.000  0.000  0.000  0.007
   30  0.000  0.003  0.001  0.005  0.000  0.000  0.000  0.000  0.000  0.000  0.000  0.000  0.000  0.000  0.000  0.000  0.009
   31  0.000  0.000  0.001  0.001  0.000  0.000  0.000  0.000  0.000  0.000  0.000  0.000  0.000  0.000  0.000  0.000  0.002
   32  0.000  0.001  0.002  0.001  0.000  0.000  0.000  0.000  0.000  0.000  0.000  0.000  0.000  0.000  0.000  0.000  0.004
   33  0.000  0.002  0.021  0.003  0.000  0.000  0.000  0.000  0.000  0.000  0.000  0.000  0.000  0.000  0.000  0.000  0.026
   34  0.000  0.000  0.000  0.000  0.000  0.000  0.000  0.000  0.000  0.000  0.000  0.000  0.000  0.000  0.000  0.000  0.001
   35  0.000  0.000  0.000  0.000  0.000  0.000  0.000  0.000  0.000  0.000  0.000  0.000  0.000  0.000  0.000  0.000  0.000
   36  0.000  0.000  0.000  0.000  0.000  0.000  0.000  0.000  0.000  0.000  0.000  0.000  0.000  0.000  0.000  0.000  0.000
   37  0.000  0.000  0.000  0.000  0.000  0.000  0.000  0.000  0.000  0.000  0.000  0.000  0.000  0.000  0.000  0.000  0.001
   38  0.000  0.000  0.000  0.000  0.000  0.000  0.000  0.000  0.000  0.000  0.000  0.000  0.000  0.000  0.000  0.000  0.001
   39  0.000  0.000  0.000  0.000  0.000  0.000  0.000  0.000  0.000  0.000  0.000  0.000  0.000  0.000  0.000  0.000  0.001
   40  0.001  0.000  0.000  0.000  0.000  0.000  0.000  0.000  0.000  0.000  0.000  0.000  0.000  0.000  0.000  0.000  0.001
   41  0.000  0.000  0.000  0.000  0.000  0.000  0.000  0.000  0.000  0.000  0.000  0.000  0.000  0.000  0.000  0.000  0.000
   42  0.001  0.000  0.000  0.000  0.000  0.000  0.000  0.000  0.000  0.000  0.000  0.000  0.000  0.000  0.000  0.000  0.002
   43  0.000  0.000  0.001  0.000  0.000  0.000  0.000  0.000  0.000  0.000  0.000  0.000  0.000  0.000  0.000  0.000  0.002
   44  0.014  0.000  0.003  0.000  0.000  0.000  0.000  0.000  0.000  0.000  0.000  0.000  0.000  0.000  0.000  0.000  0.017
   45  0.006  0.000  0.000  0.000  0.000  0.000  0.000  0.000  0.000  0.000  0.000  0.000  0.000  0.000  0.000  0.000  0.006
tot    0.023  0.121  0.300  0.239  0.001  0.001  0.001  0.001  0.001  0.000  0.000  0.000  0.000  0.001  0.000  0.000  0.690
```

In LAK, on a 5×3×2 mesh, the highest filled level is at 0.4643 eV. The settings and the last cycles are below, and then, as a sample of VASP's projections, those of the highest filled band at the first k-point. The atoms are 33 Cl, 3 Zn, 3 Dy, 6 Bi, in that order.

```
ENCUT = 500
ISMEAR = 0
SIGMA = 0.03
METAGGA = LAK
LORBIT = 1
RWIGS = 1.1 1.22 1.45 1.45

       N       E                     dE             d eps       ncg     rms          rms(c)
DAV:   7     0.471077066106E+03   -0.14184E-03   -0.67004E-04 11224   0.170E-01    0.607E-02
DAV:   8     0.471077046516E+03   -0.19590E-04   -0.30022E-05  5264   0.686E-02
   1 F= 0.47107705E+03 E0= 0.47107705E+03  d E =-.523516E-81

band   198 # energy    0.45363630 # occ.  2.00000000
ion      s     py     pz     px    dxy    dyz    dz2    dxz  x2-y2  fy3x2   fxyz   fyz2    fz3   fxz2   fzx2    fx3    tot
    1  0.000  0.006  0.001  0.000  0.000  0.000  0.000  0.000  0.000  0.000  0.000  0.000  0.000  0.000  0.000  0.000  0.006
    2  0.000  0.001  0.004  0.001  0.000  0.000  0.000  0.000  0.000  0.000  0.000  0.000  0.000  0.000  0.000  0.000  0.006
    3  0.000  0.002  0.002  0.003  0.000  0.000  0.000  0.000  0.000  0.000  0.000  0.000  0.000  0.000  0.000  0.000  0.008
    4  0.000  0.000  0.024  0.002  0.000  0.000  0.000  0.000  0.000  0.000  0.000  0.000  0.000  0.000  0.000  0.000  0.027
    5  0.000  0.000  0.020  0.064  0.000  0.000  0.000  0.000  0.000  0.000  0.000  0.000  0.000  0.000  0.000  0.000  0.084
    6  0.000  0.000  0.001  0.002  0.000  0.000  0.000  0.000  0.000  0.000  0.000  0.000  0.000  0.000  0.000  0.000  0.004
    7  0.000  0.010  0.067  0.100  0.000  0.000  0.000  0.000  0.000  0.000  0.000  0.000  0.000  0.000  0.000  0.000  0.177
    8  0.000  0.000  0.008  0.000  0.000  0.000  0.000  0.000  0.000  0.000  0.000  0.000  0.000  0.000  0.000  0.000  0.008
    9  0.000  0.000  0.001  0.000  0.000  0.000  0.000  0.000  0.000  0.000  0.000  0.000  0.000  0.000  0.000  0.000  0.001
   10  0.000  0.007  0.001  0.004  0.000  0.000  0.000  0.000  0.000  0.000  0.000  0.000  0.000  0.000  0.000  0.000  0.012
   11  0.000  0.000  0.004  0.000  0.000  0.000  0.000  0.000  0.000  0.000  0.000  0.000  0.000  0.000  0.000  0.000  0.004
   12  0.000  0.000  0.001  0.000  0.000  0.000  0.000  0.000  0.000  0.000  0.000  0.000  0.000  0.000  0.000  0.000  0.002
   13  0.000  0.003  0.005  0.022  0.000  0.000  0.000  0.000  0.000  0.000  0.000  0.000  0.000  0.000  0.000  0.000  0.031
   14  0.000  0.000  0.006  0.000  0.000  0.000  0.000  0.000  0.000  0.000  0.000  0.000  0.000  0.000  0.000  0.000  0.007
   15  0.000  0.000  0.001  0.000  0.000  0.000  0.000  0.000  0.000  0.000  0.000  0.000  0.000  0.000  0.000  0.000  0.002
   16  0.000  0.006  0.010  0.001  0.000  0.000  0.000  0.000  0.000  0.000  0.000  0.000  0.000  0.000  0.000  0.000  0.017
   17  0.000  0.002  0.002  0.001  0.000  0.000  0.000  0.000  0.000  0.000  0.000  0.000  0.000  0.000  0.000  0.000  0.005
   18  0.000  0.005  0.009  0.002  0.000  0.000  0.000  0.000  0.000  0.000  0.000  0.000  0.000  0.000  0.000  0.000  0.016
   19  0.000  0.002  0.000  0.001  0.000  0.000  0.000  0.000  0.000  0.000  0.000  0.000  0.000  0.000  0.000  0.000  0.004
   20  0.000  0.000  0.002  0.000  0.000  0.000  0.000  0.000  0.000  0.000  0.000  0.000  0.000  0.000  0.000  0.000  0.002
   21  0.000  0.000  0.002  0.002  0.000  0.000  0.000  0.000  0.000  0.000  0.000  0.000  0.000  0.000  0.000  0.000  0.004
   22  0.000  0.000  0.000  0.003  0.000  0.000  0.000  0.000  0.000  0.000  0.000  0.000  0.000  0.000  0.000  0.000  0.004
   23  0.000  0.001  0.008  0.010  0.000  0.000  0.000  0.000  0.000  0.000  0.000  0.000  0.000  0.000  0.000  0.000  0.019
   24  0.000  0.023  0.007  0.000  0.000  0.000  0.000  0.000  0.000  0.000  0.000  0.000  0.000  0.000  0.000  0.000  0.030
   25  0.000  0.000  0.002  0.000  0.000  0.000  0.000  0.000  0.000  0.000  0.000  0.000  0.000  0.000  0.000  0.000  0.002
   26  0.000  0.001  0.037  0.004  0.000  0.000  0.000  0.000  0.000  0.000  0.000  0.000  0.000  0.000  0.000  0.000  0.041
   27  0.000  0.043  0.017  0.001  0.000  0.000  0.000  0.000  0.000  0.000  0.000  0.000  0.000  0.000  0.000  0.000  0.061
   28  0.000  0.003  0.021  0.002  0.000  0.000  0.000  0.000  0.000  0.000  0.000  0.000  0.000  0.000  0.000  0.000  0.026
   29  0.000  0.000  0.004  0.003  0.000  0.000  0.000  0.000  0.000  0.000  0.000  0.000  0.000  0.000  0.000  0.000  0.007
   30  0.000  0.002  0.001  0.005  0.000  0.000  0.000  0.000  0.000  0.000  0.000  0.000  0.000  0.000  0.000  0.000  0.008
   31  0.000  0.000  0.002  0.001  0.000  0.000  0.000  0.000  0.000  0.000  0.000  0.000  0.000  0.000  0.000  0.000  0.003
   32  0.000  0.001  0.002  0.001  0.000  0.000  0.000  0.000  0.000  0.000  0.000  0.000  0.000  0.000  0.000  0.000  0.004
   33  0.000  0.001  0.021  0.003  0.000  0.000  0.000  0.000  0.000  0.000  0.000  0.000  0.000  0.000  0.000  0.000  0.025
   34  0.000  0.000  0.000  0.000  0.000  0.000  0.000  0.000  0.000  0.000  0.000  0.000  0.000  0.000  0.000  0.000  0.001
   35  0.000  0.000  0.000  0.000  0.000  0.000  0.000  0.000  0.000  0.000  0.000  0.000  0.000  0.000  0.000  0.000  0.000
   36  0.000  0.000  0.000  0.000  0.000  0.000  0.000  0.000  0.000  0.000  0.000  0.000  0.000  0.000  0.000  0.000  0.000
   37  0.000  0.000  0.000  0.000  0.000  0.000  0.000  0.000  0.000  0.000  0.000  0.000  0.000  0.000  0.000  0.000  0.001
   38  0.000  0.000  0.000  0.000  0.000  0.000  0.000  0.000  0.000  0.000  0.000  0.000  0.000  0.000  0.000  0.000  0.001
   39  0.000  0.000  0.000  0.000  0.000  0.000  0.000  0.000  0.000  0.000  0.000  0.000  0.000  0.000  0.000  0.000  0.001
   40  0.001  0.000  0.000  0.000  0.000  0.000  0.000  0.000  0.000  0.000  0.000  0.000  0.000  0.000  0.000  0.000  0.001
   41  0.000  0.000  0.000  0.000  0.000  0.000  0.000  0.000  0.000  0.000  0.000  0.000  0.000  0.000  0.000  0.000  0.001
   42  0.001  0.000  0.000  0.000  0.000  0.000  0.000  0.000  0.000  0.000  0.000  0.000  0.000  0.000  0.000  0.000  0.001
   43  0.000  0.000  0.001  0.000  0.000  0.000  0.000  0.000  0.000  0.000  0.000  0.000  0.000  0.000  0.000  0.000  0.001
   44  0.013  0.000  0.003  0.000  0.000  0.000  0.000  0.000  0.000  0.000  0.000  0.000  0.000  0.000  0.000  0.000  0.017
   45  0.007  0.000  0.000  0.000  0.000  0.000  0.000  0.000  0.000  0.000  0.000  0.000  0.000  0.000  0.000  0.000  0.007
tot    0.023  0.122  0.298  0.239  0.001  0.001  0.001  0.002  0.001  0.000  0.000  0.000  0.000  0.001  0.000  0.000  0.688
```

The filled states of r²SCAN, per eV and atom, summed from VASP's projections with a Gaussian of standard deviation 0.15 eV, and the two spectra in barns per eV and atom, are below. Rows with next to no filled states are left out.

| Binding energy (eV) | Cl s | Cl p | Zn s | Zn p | Zn d | Dy s | Dy p | Dy d | Bi s | Bi p | Bi d | At 1.5 keV | At 6 keV |
| --- | --- | --- | --- | --- | --- | --- | --- | --- | --- | --- | --- | --- | --- |
| -0.4 | 0.000 | 0.002 | 0.000 | 0.000 | 0.000 | 0.000 | 0.000 | 0.000 | 0.000 | 0.000 | 0.000 | 17.5 | 0.305 |
| -0.2 | 0.000 | 0.038 | 0.000 | 0.000 | 0.000 | 0.000 | 0.000 | 0.000 | 0.002 | 0.000 | 0.000 | 73.3 | 1.25 |
| 0.0 | 0.000 | 0.261 | 0.000 | 0.000 | 0.001 | 0.000 | 0.000 | 0.001 | 0.014 | 0.003 | 0.001 | 196 | 3.23 |
| 0.2 | 0.001 | 0.654 | 0.000 | 0.000 | 0.004 | 0.000 | 0.001 | 0.003 | 0.029 | 0.005 | 0.001 | 357 | 5.69 |
| 0.4 | 0.001 | 0.885 | 0.000 | 0.001 | 0.010 | 0.000 | 0.001 | 0.005 | 0.032 | 0.005 | 0.002 | 491 | 7.49 |
| 0.6 | 0.002 | 0.966 | 0.000 | 0.003 | 0.019 | 0.000 | 0.002 | 0.006 | 0.022 | 0.005 | 0.003 | 571 | 8.33 |
| 0.8 | 0.002 | 1.021 | 0.000 | 0.004 | 0.027 | 0.000 | 0.003 | 0.008 | 0.014 | 0.006 | 0.005 | 609 | 8.68 |
| 1.0 | 0.003 | 1.004 | 0.000 | 0.005 | 0.028 | 0.000 | 0.003 | 0.010 | 0.009 | 0.007 | 0.007 | 616 | 8.8 |
| 1.2 | 0.003 | 0.949 | 0.000 | 0.006 | 0.026 | 0.000 | 0.003 | 0.012 | 0.007 | 0.009 | 0.008 | 594 | 8.68 |
| 1.4 | 0.003 | 0.845 | 0.001 | 0.006 | 0.024 | 0.000 | 0.004 | 0.014 | 0.006 | 0.010 | 0.007 | 553 | 8.34 |
| 1.6 | 0.004 | 0.754 | 0.001 | 0.007 | 0.021 | 0.001 | 0.005 | 0.017 | 0.005 | 0.012 | 0.006 | 504 | 7.88 |
| 1.8 | 0.004 | 0.670 | 0.001 | 0.008 | 0.021 | 0.001 | 0.005 | 0.018 | 0.004 | 0.014 | 0.005 | 452 | 7.32 |
| 2.0 | 0.004 | 0.561 | 0.001 | 0.008 | 0.021 | 0.001 | 0.004 | 0.016 | 0.003 | 0.016 | 0.004 | 398 | 6.68 |
| 2.2 | 0.004 | 0.467 | 0.001 | 0.008 | 0.020 | 0.001 | 0.004 | 0.014 | 0.002 | 0.019 | 0.003 | 349 | 6.18 |
| 2.4 | 0.005 | 0.416 | 0.001 | 0.008 | 0.017 | 0.002 | 0.003 | 0.012 | 0.002 | 0.024 | 0.002 | 317 | 6.01 |
| 2.6 | 0.006 | 0.389 | 0.001 | 0.008 | 0.015 | 0.003 | 0.003 | 0.009 | 0.001 | 0.030 | 0.002 | 301 | 6.19 |
| 2.8 | 0.007 | 0.381 | 0.001 | 0.007 | 0.013 | 0.005 | 0.002 | 0.007 | 0.001 | 0.038 | 0.002 | 299 | 6.68 |
| 3.0 | 0.008 | 0.392 | 0.002 | 0.004 | 0.011 | 0.006 | 0.002 | 0.006 | 0.001 | 0.052 | 0.002 | 301 | 7.24 |
| 3.2 | 0.008 | 0.384 | 0.002 | 0.003 | 0.010 | 0.005 | 0.002 | 0.006 | 0.001 | 0.061 | 0.002 | 290 | 7.37 |
| 3.4 | 0.008 | 0.324 | 0.003 | 0.002 | 0.009 | 0.003 | 0.001 | 0.006 | 0.001 | 0.058 | 0.001 | 257 | 6.76 |
| 3.6 | 0.008 | 0.230 | 0.006 | 0.001 | 0.010 | 0.002 | 0.001 | 0.004 | 0.001 | 0.044 | 0.001 | 210 | 5.65 |
| 3.8 | 0.008 | 0.182 | 0.009 | 0.001 | 0.011 | 0.001 | 0.000 | 0.002 | 0.000 | 0.036 | 0.001 | 163 | 4.4 |
| 4.0 | 0.005 | 0.105 | 0.011 | 0.001 | 0.012 | 0.000 | 0.000 | 0.001 | 0.000 | 0.018 | 0.000 | 124 | 3.24 |
| 4.2 | 0.004 | 0.081 | 0.024 | 0.001 | 0.024 | 0.000 | 0.000 | 0.000 | 0.000 | 0.004 | 0.000 | 97.5 | 2.36 |
| 4.4 | 0.003 | 0.062 | 0.022 | 0.001 | 0.020 | 0.000 | 0.000 | 0.000 | 0.000 | 0.001 | 0.000 | 74 | 1.6 |
| 4.6 | 0.001 | 0.014 | 0.005 | 0.000 | 0.005 | 0.000 | 0.000 | 0.000 | 0.000 | 0.000 | 0.000 | 76.7 | 0.985 |
| 4.8 | 0.000 | 0.002 | 0.000 | 0.000 | 0.045 | 0.000 | 0.000 | 0.000 | 0.000 | 0.000 | 0.000 | 194 | 1.18 |
| 5.0 | 0.001 | 0.011 | 0.001 | 0.000 | 0.381 | 0.000 | 0.000 | 0.000 | 0.000 | 0.000 | 0.000 | 466 | 2.47 |
| 5.2 | 0.004 | 0.037 | 0.002 | 0.000 | 0.850 | 0.000 | 0.000 | 0.000 | 0.000 | 0.001 | 0.000 | 732 | 3.88 |
| 5.4 | 0.004 | 0.056 | 0.003 | 0.001 | 0.793 | 0.000 | 0.000 | 0.000 | 0.000 | 0.001 | 0.000 | 767 | 4.12 |
| 5.6 | 0.001 | 0.053 | 0.003 | 0.002 | 0.512 | 0.000 | 0.000 | 0.000 | 0.000 | 0.000 | 0.000 | 575 | 3.14 |
| 5.8 | 0.000 | 0.029 | 0.003 | 0.001 | 0.227 | 0.000 | 0.000 | 0.000 | 0.000 | 0.000 | 0.000 | 316 | 1.75 |
| 6.0 | 0.000 | 0.005 | 0.001 | 0.000 | 0.036 | 0.000 | 0.000 | 0.000 | 0.000 | 0.000 | 0.000 | 122 | 0.684 |
| 6.2 | 0.000 | 0.000 | 0.000 | 0.000 | 0.001 | 0.000 | 0.000 | 0.000 | 0.000 | 0.000 | 0.000 | 30.2 | 0.172 |
| 8.4 | 0.001 | 0.000 | 0.000 | 0.000 | 0.000 | 0.000 | 0.000 | 0.000 | 0.004 | 0.000 | 0.000 | 25.3 | 1.63 |
| 8.6 | 0.011 | 0.004 | 0.000 | 0.000 | 0.000 | 0.000 | 0.000 | 0.000 | 0.045 | 0.000 | 0.000 | 67.1 | 4.33 |
| 8.8 | 0.025 | 0.009 | 0.000 | 0.000 | 0.000 | 0.000 | 0.000 | 0.000 | 0.105 | 0.000 | 0.000 | 116 | 7.5 |
| 9.0 | 0.026 | 0.010 | 0.000 | 0.000 | 0.000 | 0.000 | 0.000 | 0.000 | 0.117 | 0.000 | 0.000 | 153 | 10 |
| 9.2 | 0.027 | 0.013 | 0.000 | 0.000 | 0.000 | 0.000 | 0.000 | 0.000 | 0.151 | 0.000 | 0.000 | 180 | 12 |
| 9.4 | 0.029 | 0.016 | 0.000 | 0.000 | 0.000 | 0.000 | 0.000 | 0.000 | 0.191 | 0.000 | 0.000 | 184 | 12.4 |
| 9.6 | 0.018 | 0.012 | 0.000 | 0.000 | 0.000 | 0.000 | 0.000 | 0.000 | 0.147 | 0.000 | 0.000 | 141 | 9.6 |
| 9.8 | 0.004 | 0.003 | 0.000 | 0.000 | 0.000 | 0.000 | 0.000 | 0.000 | 0.037 | 0.000 | 0.000 | 71.5 | 4.9 |
| 10.0 | 0.000 | 0.000 | 0.000 | 0.000 | 0.000 | 0.000 | 0.000 | 0.000 | 0.002 | 0.000 | 0.000 | 22.2 | 1.52 |
| 13.0 | 0.009 | 0.000 | 0.000 | 0.000 | 0.000 | 0.000 | 0.000 | 0.000 | 0.000 | 0.000 | 0.000 | 93.6 | 3.42 |
| 13.2 | 0.116 | 0.000 | 0.000 | 0.000 | 0.000 | 0.000 | 0.001 | 0.000 | 0.001 | 0.001 | 0.001 | 312 | 11.4 |
| 13.4 | 0.445 | 0.001 | 0.000 | 0.000 | 0.000 | 0.000 | 0.003 | 0.001 | 0.002 | 0.002 | 0.003 | 683 | 24.9 |
| 13.6 | 0.821 | 0.001 | 0.000 | 0.000 | 0.000 | 0.000 | 0.005 | 0.002 | 0.003 | 0.003 | 0.004 | 1040 | 38 |
| 13.8 | 0.885 | 0.001 | 0.000 | 0.000 | 0.001 | 0.000 | 0.005 | 0.003 | 0.005 | 0.004 | 0.004 | 1200 | 43.6 |
| 14.0 | 0.772 | 0.002 | 0.000 | 0.001 | 0.002 | 0.000 | 0.004 | 0.002 | 0.007 | 0.005 | 0.003 | 1160 | 42.2 |
| 14.2 | 0.700 | 0.002 | 0.001 | 0.004 | 0.005 | 0.000 | 0.003 | 0.001 | 0.011 | 0.004 | 0.001 | 1040 | 38.1 |
| 14.4 | 0.632 | 0.002 | 0.003 | 0.004 | 0.005 | 0.001 | 0.002 | 0.000 | 0.014 | 0.003 | 0.000 | 878 | 32.2 |
| 14.6 | 0.422 | 0.002 | 0.004 | 0.002 | 0.002 | 0.001 | 0.001 | 0.000 | 0.015 | 0.002 | 0.000 | 659 | 24.4 |
| 14.8 | 0.265 | 0.002 | 0.004 | 0.001 | 0.001 | 0.000 | 0.001 | 0.000 | 0.017 | 0.001 | 0.000 | 436 | 16.4 |
| 15.0 | 0.151 | 0.001 | 0.002 | 0.000 | 0.000 | 0.000 | 0.000 | 0.000 | 0.015 | 0.001 | 0.000 | 252 | 9.6 |
| 15.2 | 0.048 | 0.000 | 0.000 | 0.000 | 0.000 | 0.000 | 0.000 | 0.000 | 0.006 | 0.000 | 0.000 | 116 | 4.48 |
| 15.4 | 0.005 | 0.000 | 0.000 | 0.000 | 0.000 | 0.000 | 0.000 | 0.000 | 0.001 | 0.000 | 0.000 | 37.5 | 1.46 |
| 22.0 | 0.000 | 0.000 | 0.000 | 0.000 | 0.000 | 0.000 | 0.009 | 0.000 | 0.000 | 0.000 | 0.010 | 585 | 27.5 |
| 22.2 | 0.001 | 0.000 | 0.000 | 0.000 | 0.000 | 0.000 | 0.191 | 0.000 | 0.000 | 0.000 | 0.167 | 2000 | 92.9 |
| 22.4 | 0.005 | 0.002 | 0.000 | 0.000 | 0.000 | 0.000 | 0.816 | 0.000 | 0.000 | 0.000 | 0.634 | 4550 | 205 |
| 22.6 | 0.005 | 0.002 | 0.000 | 0.000 | 0.000 | 0.000 | 0.720 | 0.000 | 0.000 | 0.000 | 1.501 | 7340 | 318 |
| 22.8 | 0.003 | 0.001 | 0.000 | 0.000 | 0.000 | 0.000 | 0.135 | 0.000 | 0.000 | 0.000 | 2.683 | 8150 | 342 |
| 23.0 | 0.001 | 0.000 | 0.000 | 0.000 | 0.000 | 0.000 | 0.008 | 0.000 | 0.000 | 0.000 | 1.340 | 5750 | 237 |
| 23.2 | 0.000 | 0.000 | 0.000 | 0.000 | 0.000 | 0.000 | 0.000 | 0.000 | 0.000 | 0.000 | 0.168 | 2420 | 99 |
| 23.4 | 0.000 | 0.000 | 0.000 | 0.000 | 0.000 | 0.000 | 0.000 | 0.000 | 0.000 | 0.000 | 0.005 | 590 | 24.1 |

The peaks at 1.5 keV are below. A peak's place in LAK is the energy that has the same share of the electrons above it.

| Phase | Binding energy (eV) | In LAK (eV) | Height (b/eV per atom) | Made of |
| --- | --- | --- | --- | --- |
| F3-18 | 0.9 ± <0.1 | 0.9 | 616 | Cl p 84% |
| F3-18 | 5.3 ± 0.1 | 5.2 | 784 | Zn d 96% |
| F3-18 | 9.3 ± <0.1 | 9.3 | 187 | Bi s 76%, Cl s 20% |
| F3-18 | 13.8 ± 0.2 | 14.0 | 1200 | Cl s 97% |
| F3-18 | 22.8 ± 0.3 | 23.1 | 8150 | Bi d 93% |

### DyZnBi2Cl11, polymorph F3, ordering F3-1

In r²SCAN, on a 5×3×2 mesh, the highest filled level is at 0.5667 eV. The settings and the last cycles are below, and then, as a sample of VASP's projections, those of the highest filled band at the first k-point. The atoms are 33 Cl, 3 Zn, 3 Dy, 6 Bi, in that order.

```
ENCUT = 500
ISMEAR = 0
SIGMA = 0.03
METAGGA = R2SCAN
LORBIT = 1
RWIGS = 1.1 1.22 1.45 1.45

       N       E                     dE             d eps       ncg     rms          rms(c)
DAV:   6    -0.742352954239E+03   -0.37519E-04   -0.95815E-04 10728   0.148E-01    0.764E-02
DAV:   7    -0.742352966069E+03   -0.11830E-04   -0.11298E-04  5760   0.157E-01
   1 F= -.74235297E+03 E0= -.74235297E+03  d E =-.956965E-35

band   198 # energy    0.55561327 # occ.  2.00000000
ion      s     py     pz     px    dxy    dyz    dz2    dxz  x2-y2  fy3x2   fxyz   fyz2    fz3   fxz2   fzx2    fx3    tot
    1  0.000  0.025  0.002  0.011  0.000  0.000  0.000  0.000  0.000  0.000  0.000  0.000  0.000  0.000  0.000  0.000  0.039
    2  0.000  0.000  0.000  0.000  0.000  0.000  0.000  0.000  0.000  0.000  0.000  0.000  0.000  0.000  0.000  0.000  0.001
    3  0.000  0.001  0.011  0.002  0.000  0.000  0.000  0.000  0.000  0.000  0.000  0.000  0.000  0.000  0.000  0.000  0.013
    4  0.000  0.006  0.008  0.000  0.000  0.000  0.000  0.000  0.000  0.000  0.000  0.000  0.000  0.000  0.000  0.000  0.015
    5  0.000  0.000  0.002  0.000  0.000  0.000  0.000  0.000  0.000  0.000  0.000  0.000  0.000  0.000  0.000  0.000  0.002
    6  0.000  0.017  0.005  0.001  0.000  0.000  0.000  0.000  0.000  0.000  0.000  0.000  0.000  0.000  0.000  0.000  0.023
    7  0.000  0.000  0.006  0.000  0.000  0.000  0.000  0.000  0.000  0.000  0.000  0.000  0.000  0.000  0.000  0.000  0.006
    8  0.000  0.000  0.001  0.000  0.000  0.000  0.000  0.000  0.000  0.000  0.000  0.000  0.000  0.000  0.000  0.000  0.001
    9  0.000  0.000  0.000  0.001  0.000  0.000  0.000  0.000  0.000  0.000  0.000  0.000  0.000  0.000  0.000  0.000  0.001
   10  0.000  0.035  0.002  0.005  0.000  0.000  0.000  0.000  0.000  0.000  0.000  0.000  0.000  0.000  0.000  0.000  0.042
   11  0.000  0.001  0.004  0.000  0.000  0.000  0.000  0.000  0.000  0.000  0.000  0.000  0.000  0.000  0.000  0.000  0.005
   12  0.000  0.000  0.002  0.000  0.000  0.000  0.000  0.000  0.000  0.000  0.000  0.000  0.000  0.000  0.000  0.000  0.002
   13  0.000  0.000  0.005  0.001  0.000  0.000  0.000  0.000  0.000  0.000  0.000  0.000  0.000  0.000  0.000  0.000  0.007
   14  0.000  0.038  0.008  0.018  0.000  0.000  0.000  0.000  0.000  0.000  0.000  0.000  0.000  0.000  0.000  0.000  0.064
   15  0.000  0.001  0.033  0.007  0.000  0.000  0.000  0.000  0.000  0.000  0.000  0.000  0.000  0.000  0.000  0.000  0.041
   16  0.000  0.000  0.008  0.000  0.000  0.000  0.000  0.000  0.000  0.000  0.000  0.000  0.000  0.000  0.000  0.000  0.009
   17  0.000  0.026  0.023  0.055  0.000  0.000  0.000  0.000  0.000  0.000  0.000  0.000  0.000  0.000  0.000  0.000  0.104
   18  0.000  0.001  0.002  0.001  0.000  0.000  0.000  0.000  0.000  0.000  0.000  0.000  0.000  0.000  0.000  0.000  0.004
   19  0.000  0.001  0.001  0.000  0.000  0.000  0.000  0.000  0.000  0.000  0.000  0.000  0.000  0.000  0.000  0.000  0.002
   20  0.000  0.000  0.001  0.000  0.000  0.000  0.000  0.000  0.000  0.000  0.000  0.000  0.000  0.000  0.000  0.000  0.001
   21  0.000  0.029  0.000  0.017  0.000  0.000  0.000  0.000  0.000  0.000  0.000  0.000  0.000  0.000  0.000  0.000  0.047
   22  0.000  0.000  0.057  0.052  0.000  0.000  0.000  0.000  0.000  0.000  0.000  0.000  0.000  0.000  0.000  0.000  0.110
   23  0.000  0.009  0.001  0.015  0.000  0.000  0.000  0.000  0.000  0.000  0.000  0.000  0.000  0.000  0.000  0.000  0.025
   24  0.000  0.002  0.005  0.000  0.000  0.000  0.000  0.000  0.000  0.000  0.000  0.000  0.000  0.000  0.000  0.000  0.007
   25  0.000  0.000  0.001  0.000  0.000  0.000  0.000  0.000  0.000  0.000  0.000  0.000  0.000  0.000  0.000  0.000  0.001
   26  0.000  0.000  0.006  0.002  0.000  0.000  0.000  0.000  0.000  0.000  0.000  0.000  0.000  0.000  0.000  0.000  0.008
   27  0.000  0.000  0.005  0.000  0.000  0.000  0.000  0.000  0.000  0.000  0.000  0.000  0.000  0.000  0.000  0.000  0.005
   28  0.000  0.000  0.018  0.002  0.000  0.000  0.000  0.000  0.000  0.000  0.000  0.000  0.000  0.000  0.000  0.000  0.021
   29  0.000  0.000  0.009  0.000  0.000  0.000  0.000  0.000  0.000  0.000  0.000  0.000  0.000  0.000  0.000  0.000  0.010
   30  0.000  0.001  0.000  0.002  0.000  0.000  0.000  0.000  0.000  0.000  0.000  0.000  0.000  0.000  0.000  0.000  0.002
   31  0.000  0.000  0.002  0.000  0.000  0.000  0.000  0.000  0.000  0.000  0.000  0.000  0.000  0.000  0.000  0.000  0.002
   32  0.000  0.000  0.000  0.002  0.000  0.000  0.000  0.000  0.000  0.000  0.000  0.000  0.000  0.000  0.000  0.000  0.003
   33  0.000  0.001  0.009  0.003  0.000  0.000  0.000  0.000  0.000  0.000  0.000  0.000  0.000  0.000  0.000  0.000  0.013
   34  0.000  0.000  0.000  0.000  0.000  0.000  0.000  0.000  0.000  0.000  0.000  0.000  0.000  0.000  0.000  0.000  0.000
   35  0.000  0.000  0.000  0.000  0.000  0.000  0.000  0.000  0.000  0.000  0.000  0.000  0.000  0.000  0.000  0.000  0.000
   36  0.000  0.000  0.000  0.000  0.000  0.000  0.000  0.000  0.000  0.000  0.000  0.000  0.000  0.000  0.000  0.000  0.001
   37  0.000  0.000  0.000  0.000  0.000  0.000  0.000  0.000  0.000  0.000  0.000  0.000  0.000  0.000  0.000  0.000  0.000
   38  0.000  0.000  0.000  0.000  0.000  0.000  0.000  0.000  0.000  0.000  0.000  0.000  0.000  0.000  0.000  0.000  0.000
   39  0.000  0.000  0.000  0.000  0.000  0.000  0.000  0.000  0.000  0.000  0.000  0.000  0.000  0.000  0.000  0.000  0.001
   40  0.000  0.000  0.000  0.000  0.000  0.000  0.000  0.000  0.000  0.000  0.000  0.000  0.000  0.000  0.000  0.000  0.000
   41  0.017  0.000  0.005  0.000  0.000  0.000  0.000  0.000  0.000  0.000  0.000  0.000  0.000  0.000  0.000  0.000  0.023
   42  0.002  0.000  0.000  0.000  0.000  0.000  0.000  0.000  0.000  0.000  0.000  0.000  0.000  0.000  0.000  0.000  0.003
   43  0.021  0.000  0.001  0.000  0.000  0.000  0.000  0.000  0.000  0.000  0.000  0.000  0.000  0.000  0.000  0.000  0.024
   44  0.002  0.000  0.002  0.000  0.000  0.000  0.000  0.000  0.000  0.000  0.000  0.000  0.000  0.000  0.000  0.000  0.005
   45  0.008  0.000  0.000  0.000  0.000  0.000  0.000  0.000  0.000  0.000  0.000  0.000  0.000  0.000  0.000  0.000  0.008
tot    0.052  0.196  0.247  0.199  0.001  0.000  0.001  0.001  0.000  0.000  0.000  0.000  0.000  0.000  0.000  0.001  0.699
```

In LAK, on a 5×3×2 mesh, the highest filled level is at 0.5721 eV. The settings and the last cycles are below, and then, as a sample of VASP's projections, those of the highest filled band at the first k-point. The atoms are 33 Cl, 3 Zn, 3 Dy, 6 Bi, in that order.

```
ENCUT = 500
ISMEAR = 0
SIGMA = 0.03
METAGGA = LAK
LORBIT = 1
RWIGS = 1.1 1.22 1.45 1.45

       N       E                     dE             d eps       ncg     rms          rms(c)
DAV:   7     0.471005956285E+03   -0.14311E-03   -0.65904E-04 10912   0.197E-01    0.553E-02
DAV:   8     0.471005925273E+03   -0.31013E-04   -0.36981E-05  5232   0.605E-02
   1 F= 0.47100593E+03 E0= 0.47100593E+03  d E =-.418169E-69

band   198 # energy    0.55090883 # occ.  2.00000000
ion      s     py     pz     px    dxy    dyz    dz2    dxz  x2-y2  fy3x2   fxyz   fyz2    fz3   fxz2   fzx2    fx3    tot
    1  0.000  0.027  0.002  0.018  0.000  0.000  0.000  0.000  0.000  0.000  0.000  0.000  0.000  0.000  0.000  0.000  0.047
    2  0.000  0.000  0.000  0.000  0.000  0.000  0.000  0.000  0.000  0.000  0.000  0.000  0.000  0.000  0.000  0.000  0.000
    3  0.000  0.001  0.018  0.002  0.000  0.000  0.000  0.000  0.000  0.000  0.000  0.000  0.000  0.000  0.000  0.000  0.020
    4  0.000  0.005  0.006  0.000  0.000  0.000  0.000  0.000  0.000  0.000  0.000  0.000  0.000  0.000  0.000  0.000  0.011
    5  0.000  0.000  0.001  0.000  0.000  0.000  0.000  0.000  0.000  0.000  0.000  0.000  0.000  0.000  0.000  0.000  0.001
    6  0.000  0.017  0.004  0.001  0.000  0.000  0.000  0.000  0.000  0.000  0.000  0.000  0.000  0.000  0.000  0.000  0.022
    7  0.000  0.000  0.004  0.000  0.000  0.000  0.000  0.000  0.000  0.000  0.000  0.000  0.000  0.000  0.000  0.000  0.004
    8  0.000  0.000  0.001  0.000  0.000  0.000  0.000  0.000  0.000  0.000  0.000  0.000  0.000  0.000  0.000  0.000  0.001
    9  0.000  0.000  0.000  0.001  0.000  0.000  0.000  0.000  0.000  0.000  0.000  0.000  0.000  0.000  0.000  0.000  0.001
   10  0.000  0.046  0.005  0.006  0.000  0.000  0.000  0.000  0.000  0.000  0.000  0.000  0.000  0.000  0.000  0.000  0.057
   11  0.000  0.001  0.003  0.000  0.000  0.000  0.000  0.000  0.000  0.000  0.000  0.000  0.000  0.000  0.000  0.000  0.004
   12  0.000  0.000  0.001  0.000  0.000  0.000  0.000  0.000  0.000  0.000  0.000  0.000  0.000  0.000  0.000  0.000  0.002
   13  0.000  0.000  0.004  0.001  0.000  0.000  0.000  0.000  0.000  0.000  0.000  0.000  0.000  0.000  0.000  0.000  0.005
   14  0.000  0.046  0.007  0.015  0.000  0.000  0.000  0.000  0.000  0.000  0.000  0.000  0.000  0.000  0.000  0.000  0.068
   15  0.000  0.001  0.030  0.005  0.000  0.000  0.000  0.000  0.000  0.000  0.000  0.000  0.000  0.000  0.000  0.000  0.037
   16  0.000  0.000  0.007  0.000  0.000  0.000  0.000  0.000  0.000  0.000  0.000  0.000  0.000  0.000  0.000  0.000  0.007
   17  0.000  0.027  0.019  0.051  0.000  0.000  0.000  0.000  0.000  0.000  0.000  0.000  0.000  0.000  0.000  0.000  0.097
   18  0.000  0.001  0.002  0.001  0.000  0.000  0.000  0.000  0.000  0.000  0.000  0.000  0.000  0.000  0.000  0.000  0.003
   19  0.000  0.001  0.001  0.000  0.000  0.000  0.000  0.000  0.000  0.000  0.000  0.000  0.000  0.000  0.000  0.000  0.001
   20  0.000  0.000  0.001  0.000  0.000  0.000  0.000  0.000  0.000  0.000  0.000  0.000  0.000  0.000  0.000  0.000  0.001
   21  0.000  0.033  0.000  0.024  0.000  0.000  0.000  0.000  0.000  0.000  0.000  0.000  0.000  0.000  0.000  0.000  0.057
   22  0.000  0.000  0.051  0.046  0.000  0.000  0.000  0.000  0.000  0.000  0.000  0.000  0.000  0.000  0.000  0.000  0.097
   23  0.000  0.008  0.001  0.013  0.000  0.000  0.000  0.000  0.000  0.000  0.000  0.000  0.000  0.000  0.000  0.000  0.022
   24  0.000  0.001  0.004  0.000  0.000  0.000  0.000  0.000  0.000  0.000  0.000  0.000  0.000  0.000  0.000  0.000  0.006
   25  0.000  0.000  0.001  0.001  0.000  0.000  0.000  0.000  0.000  0.000  0.000  0.000  0.000  0.000  0.000  0.000  0.002
   26  0.000  0.000  0.004  0.002  0.000  0.000  0.000  0.000  0.000  0.000  0.000  0.000  0.000  0.000  0.000  0.000  0.006
   27  0.000  0.000  0.004  0.000  0.000  0.000  0.000  0.000  0.000  0.000  0.000  0.000  0.000  0.000  0.000  0.000  0.004
   28  0.000  0.000  0.014  0.003  0.000  0.000  0.000  0.000  0.000  0.000  0.000  0.000  0.000  0.000  0.000  0.000  0.017
   29  0.000  0.000  0.008  0.000  0.000  0.000  0.000  0.000  0.000  0.000  0.000  0.000  0.000  0.000  0.000  0.000  0.008
   30  0.000  0.000  0.000  0.001  0.000  0.000  0.000  0.000  0.000  0.000  0.000  0.000  0.000  0.000  0.000  0.000  0.002
   31  0.000  0.000  0.003  0.000  0.000  0.000  0.000  0.000  0.000  0.000  0.000  0.000  0.000  0.000  0.000  0.000  0.003
   32  0.000  0.000  0.001  0.003  0.000  0.000  0.000  0.000  0.000  0.000  0.000  0.000  0.000  0.000  0.000  0.000  0.003
   33  0.000  0.001  0.007  0.002  0.000  0.000  0.000  0.000  0.000  0.000  0.000  0.000  0.000  0.000  0.000  0.000  0.009
   34  0.000  0.000  0.000  0.000  0.000  0.000  0.000  0.000  0.000  0.000  0.000  0.000  0.000  0.000  0.000  0.000  0.000
   35  0.000  0.000  0.000  0.000  0.000  0.000  0.000  0.000  0.000  0.000  0.000  0.000  0.000  0.000  0.000  0.000  0.000
   36  0.000  0.000  0.000  0.000  0.000  0.000  0.000  0.000  0.000  0.000  0.000  0.000  0.000  0.000  0.000  0.000  0.001
   37  0.000  0.000  0.000  0.000  0.000  0.000  0.000  0.000  0.000  0.000  0.000  0.000  0.000  0.000  0.000  0.000  0.000
   38  0.000  0.000  0.000  0.000  0.000  0.000  0.000  0.000  0.000  0.000  0.000  0.000  0.000  0.000  0.000  0.000  0.000
   39  0.000  0.000  0.000  0.000  0.000  0.000  0.000  0.000  0.000  0.000  0.000  0.000  0.000  0.000  0.000  0.000  0.000
   40  0.000  0.000  0.000  0.000  0.000  0.000  0.000  0.000  0.000  0.000  0.000  0.000  0.000  0.000  0.000  0.000  0.000
   41  0.025  0.000  0.007  0.000  0.000  0.000  0.000  0.000  0.000  0.000  0.000  0.000  0.000  0.000  0.000  0.000  0.034
   42  0.002  0.000  0.000  0.000  0.000  0.000  0.000  0.000  0.000  0.000  0.000  0.000  0.000  0.000  0.000  0.000  0.003
   43  0.020  0.000  0.000  0.000  0.000  0.000  0.000  0.000  0.000  0.000  0.000  0.000  0.000  0.000  0.000  0.000  0.022
   44  0.001  0.000  0.002  0.000  0.000  0.000  0.000  0.000  0.000  0.000  0.000  0.000  0.000  0.000  0.000  0.000  0.003
   45  0.007  0.000  0.000  0.000  0.000  0.000  0.000  0.000  0.000  0.000  0.000  0.000  0.000  0.000  0.000  0.000  0.008
tot    0.056  0.217  0.222  0.198  0.001  0.000  0.001  0.001  0.000  0.000  0.000  0.000  0.000  0.000  0.000  0.001  0.698
```

The filled states of r²SCAN, per eV and atom, summed from VASP's projections with a Gaussian of standard deviation 0.15 eV, and the two spectra in barns per eV and atom, are below. Rows with next to no filled states are left out.

| Binding energy (eV) | Cl s | Cl p | Zn s | Zn p | Zn d | Dy s | Dy p | Dy d | Bi s | Bi p | Bi d | At 1.5 keV | At 6 keV |
| --- | --- | --- | --- | --- | --- | --- | --- | --- | --- | --- | --- | --- | --- |
| -0.4 | 0.000 | 0.001 | 0.000 | 0.000 | 0.000 | 0.000 | 0.000 | 0.000 | 0.000 | 0.000 | 0.000 | 14.3 | 0.283 |
| -0.2 | 0.000 | 0.029 | 0.000 | 0.000 | 0.000 | 0.000 | 0.000 | 0.000 | 0.003 | 0.001 | 0.000 | 59.6 | 1.12 |
| 0.0 | 0.000 | 0.209 | 0.000 | 0.000 | 0.001 | 0.000 | 0.000 | 0.000 | 0.015 | 0.003 | 0.001 | 158 | 2.81 |
| 0.2 | 0.001 | 0.512 | 0.000 | 0.000 | 0.002 | 0.000 | 0.000 | 0.001 | 0.026 | 0.005 | 0.001 | 291 | 4.84 |
| 0.4 | 0.001 | 0.716 | 0.000 | 0.001 | 0.007 | 0.000 | 0.001 | 0.003 | 0.027 | 0.005 | 0.002 | 418 | 6.49 |
| 0.6 | 0.001 | 0.895 | 0.000 | 0.002 | 0.015 | 0.000 | 0.001 | 0.005 | 0.023 | 0.005 | 0.003 | 518 | 7.59 |
| 0.8 | 0.002 | 1.002 | 0.000 | 0.003 | 0.024 | 0.000 | 0.002 | 0.007 | 0.016 | 0.006 | 0.004 | 584 | 8.26 |
| 1.0 | 0.002 | 1.007 | 0.000 | 0.005 | 0.029 | 0.000 | 0.002 | 0.009 | 0.011 | 0.007 | 0.006 | 610 | 8.57 |
| 1.2 | 0.003 | 0.970 | 0.000 | 0.006 | 0.028 | 0.000 | 0.003 | 0.011 | 0.008 | 0.008 | 0.007 | 602 | 8.6 |
| 1.4 | 0.003 | 0.899 | 0.001 | 0.006 | 0.026 | 0.000 | 0.003 | 0.013 | 0.006 | 0.010 | 0.008 | 569 | 8.37 |
| 1.6 | 0.004 | 0.783 | 0.001 | 0.007 | 0.022 | 0.001 | 0.004 | 0.015 | 0.004 | 0.012 | 0.006 | 522 | 7.98 |
| 1.8 | 0.004 | 0.698 | 0.001 | 0.007 | 0.021 | 0.001 | 0.005 | 0.018 | 0.004 | 0.015 | 0.005 | 474 | 7.58 |
| 2.0 | 0.004 | 0.616 | 0.001 | 0.008 | 0.020 | 0.001 | 0.005 | 0.018 | 0.003 | 0.018 | 0.004 | 427 | 7.17 |
| 2.2 | 0.004 | 0.525 | 0.001 | 0.008 | 0.019 | 0.001 | 0.005 | 0.015 | 0.003 | 0.022 | 0.003 | 382 | 6.75 |
| 2.4 | 0.005 | 0.461 | 0.001 | 0.008 | 0.018 | 0.001 | 0.004 | 0.013 | 0.002 | 0.025 | 0.003 | 344 | 6.42 |
| 2.6 | 0.005 | 0.419 | 0.001 | 0.009 | 0.015 | 0.001 | 0.004 | 0.010 | 0.002 | 0.028 | 0.003 | 315 | 6.25 |
| 2.8 | 0.006 | 0.380 | 0.002 | 0.007 | 0.012 | 0.003 | 0.002 | 0.008 | 0.001 | 0.033 | 0.002 | 293 | 6.28 |
| 3.0 | 0.007 | 0.352 | 0.002 | 0.005 | 0.010 | 0.006 | 0.002 | 0.006 | 0.001 | 0.040 | 0.002 | 282 | 6.55 |
| 3.2 | 0.007 | 0.353 | 0.002 | 0.003 | 0.009 | 0.006 | 0.001 | 0.005 | 0.001 | 0.050 | 0.002 | 281 | 6.96 |
| 3.4 | 0.008 | 0.357 | 0.002 | 0.002 | 0.010 | 0.004 | 0.001 | 0.006 | 0.001 | 0.061 | 0.002 | 275 | 7.14 |
| 3.6 | 0.009 | 0.311 | 0.005 | 0.002 | 0.011 | 0.002 | 0.001 | 0.006 | 0.001 | 0.058 | 0.001 | 250 | 6.63 |
| 3.8 | 0.009 | 0.233 | 0.008 | 0.002 | 0.013 | 0.001 | 0.001 | 0.004 | 0.001 | 0.044 | 0.001 | 200 | 5.33 |
| 4.0 | 0.005 | 0.128 | 0.009 | 0.001 | 0.012 | 0.001 | 0.000 | 0.002 | 0.000 | 0.023 | 0.000 | 143 | 3.73 |
| 4.2 | 0.003 | 0.073 | 0.019 | 0.001 | 0.018 | 0.000 | 0.000 | 0.001 | 0.000 | 0.005 | 0.000 | 105 | 2.57 |
| 4.4 | 0.004 | 0.078 | 0.028 | 0.001 | 0.025 | 0.000 | 0.000 | 0.000 | 0.000 | 0.002 | 0.000 | 80.4 | 1.83 |
| 4.6 | 0.001 | 0.027 | 0.010 | 0.000 | 0.009 | 0.000 | 0.000 | 0.000 | 0.000 | 0.000 | 0.000 | 65.9 | 1.14 |
| 4.8 | 0.000 | 0.002 | 0.001 | 0.000 | 0.013 | 0.000 | 0.000 | 0.000 | 0.000 | 0.000 | 0.000 | 127 | 0.943 |
| 5.0 | 0.001 | 0.005 | 0.000 | 0.000 | 0.193 | 0.000 | 0.000 | 0.000 | 0.000 | 0.000 | 0.000 | 349 | 1.88 |
| 5.2 | 0.003 | 0.026 | 0.001 | 0.000 | 0.723 | 0.000 | 0.000 | 0.000 | 0.000 | 0.001 | 0.000 | 655 | 3.47 |
| 5.4 | 0.005 | 0.052 | 0.003 | 0.001 | 0.892 | 0.000 | 0.000 | 0.000 | 0.000 | 0.001 | 0.000 | 795 | 4.26 |
| 5.6 | 0.003 | 0.057 | 0.003 | 0.002 | 0.616 | 0.000 | 0.000 | 0.000 | 0.000 | 0.000 | 0.000 | 668 | 3.64 |
| 5.8 | 0.000 | 0.041 | 0.003 | 0.001 | 0.331 | 0.000 | 0.000 | 0.000 | 0.000 | 0.000 | 0.000 | 408 | 2.26 |
| 6.0 | 0.000 | 0.011 | 0.001 | 0.000 | 0.077 | 0.000 | 0.000 | 0.000 | 0.000 | 0.000 | 0.000 | 178 | 0.998 |
| 6.2 | 0.000 | 0.001 | 0.000 | 0.000 | 0.004 | 0.000 | 0.000 | 0.000 | 0.000 | 0.000 | 0.000 | 50.9 | 0.289 |
| 8.4 | 0.002 | 0.001 | 0.000 | 0.000 | 0.000 | 0.000 | 0.000 | 0.000 | 0.006 | 0.000 | 0.000 | 24.6 | 1.56 |
| 8.6 | 0.012 | 0.004 | 0.000 | 0.000 | 0.000 | 0.000 | 0.000 | 0.000 | 0.047 | 0.000 | 0.000 | 56.8 | 3.63 |
| 8.8 | 0.018 | 0.007 | 0.000 | 0.000 | 0.000 | 0.000 | 0.000 | 0.000 | 0.071 | 0.000 | 0.000 | 91.7 | 5.92 |
| 9.0 | 0.018 | 0.007 | 0.000 | 0.000 | 0.000 | 0.000 | 0.000 | 0.000 | 0.086 | 0.000 | 0.000 | 131 | 8.59 |
| 9.2 | 0.031 | 0.014 | 0.000 | 0.000 | 0.000 | 0.000 | 0.000 | 0.000 | 0.162 | 0.000 | 0.000 | 175 | 11.6 |
| 9.4 | 0.031 | 0.016 | 0.000 | 0.000 | 0.000 | 0.000 | 0.000 | 0.000 | 0.183 | 0.000 | 0.000 | 192 | 12.8 |
| 9.6 | 0.022 | 0.014 | 0.000 | 0.000 | 0.000 | 0.000 | 0.000 | 0.000 | 0.166 | 0.000 | 0.000 | 159 | 10.8 |
| 9.8 | 0.009 | 0.006 | 0.000 | 0.000 | 0.000 | 0.000 | 0.000 | 0.000 | 0.068 | 0.000 | 0.000 | 92.3 | 6.28 |
| 10.0 | 0.001 | 0.001 | 0.000 | 0.000 | 0.000 | 0.000 | 0.000 | 0.000 | 0.006 | 0.000 | 0.000 | 34 | 2.32 |
| 13.0 | 0.002 | 0.000 | 0.000 | 0.000 | 0.000 | 0.000 | 0.000 | 0.000 | 0.000 | 0.000 | 0.000 | 46.3 | 1.69 |
| 13.2 | 0.045 | 0.000 | 0.000 | 0.000 | 0.000 | 0.000 | 0.000 | 0.000 | 0.000 | 0.000 | 0.001 | 186 | 6.81 |
| 13.4 | 0.256 | 0.001 | 0.000 | 0.000 | 0.000 | 0.000 | 0.001 | 0.001 | 0.001 | 0.002 | 0.002 | 491 | 17.9 |
| 13.6 | 0.654 | 0.001 | 0.000 | 0.000 | 0.000 | 0.000 | 0.004 | 0.002 | 0.003 | 0.003 | 0.004 | 886 | 32.3 |
| 13.8 | 0.909 | 0.001 | 0.000 | 0.000 | 0.000 | 0.000 | 0.006 | 0.003 | 0.005 | 0.004 | 0.005 | 1160 | 42.4 |
| 14.0 | 0.840 | 0.002 | 0.000 | 0.001 | 0.001 | 0.000 | 0.005 | 0.002 | 0.006 | 0.005 | 0.004 | 1210 | 44.1 |
| 14.2 | 0.742 | 0.002 | 0.001 | 0.003 | 0.004 | 0.000 | 0.004 | 0.001 | 0.008 | 0.004 | 0.002 | 1120 | 40.8 |
| 14.4 | 0.692 | 0.002 | 0.002 | 0.005 | 0.006 | 0.000 | 0.002 | 0.000 | 0.013 | 0.003 | 0.001 | 963 | 35.3 |
| 14.6 | 0.494 | 0.002 | 0.004 | 0.003 | 0.003 | 0.000 | 0.002 | 0.000 | 0.015 | 0.002 | 0.000 | 751 | 27.7 |
| 14.8 | 0.320 | 0.002 | 0.004 | 0.001 | 0.001 | 0.000 | 0.001 | 0.000 | 0.018 | 0.001 | 0.000 | 524 | 19.6 |
| 15.0 | 0.208 | 0.001 | 0.002 | 0.000 | 0.000 | 0.000 | 0.001 | 0.000 | 0.018 | 0.001 | 0.000 | 329 | 12.5 |
| 15.2 | 0.091 | 0.001 | 0.001 | 0.000 | 0.000 | 0.000 | 0.000 | 0.000 | 0.010 | 0.000 | 0.000 | 172 | 6.6 |
| 15.4 | 0.014 | 0.000 | 0.000 | 0.000 | 0.000 | 0.000 | 0.000 | 0.000 | 0.002 | 0.000 | 0.000 | 64.8 | 2.51 |
| 15.6 | 0.001 | 0.000 | 0.000 | 0.000 | 0.000 | 0.000 | 0.000 | 0.000 | 0.000 | 0.000 | 0.000 | 15.8 | 0.615 |
| 22.0 | 0.000 | 0.000 | 0.000 | 0.000 | 0.000 | 0.000 | 0.000 | 0.000 | 0.000 | 0.000 | 0.010 | 458 | 19.8 |
| 22.2 | 0.000 | 0.000 | 0.000 | 0.000 | 0.000 | 0.000 | 0.025 | 0.000 | 0.000 | 0.000 | 0.174 | 1640 | 72.1 |
| 22.4 | 0.002 | 0.001 | 0.000 | 0.000 | 0.000 | 0.000 | 0.342 | 0.000 | 0.000 | 0.000 | 0.666 | 3870 | 172 |
| 22.6 | 0.006 | 0.002 | 0.000 | 0.000 | 0.000 | 0.000 | 0.930 | 0.000 | 0.000 | 0.000 | 1.211 | 6450 | 283 |
| 22.8 | 0.005 | 0.001 | 0.000 | 0.000 | 0.000 | 0.000 | 0.517 | 0.000 | 0.000 | 0.000 | 2.052 | 7730 | 331 |
| 23.0 | 0.002 | 0.001 | 0.000 | 0.000 | 0.000 | 0.000 | 0.063 | 0.000 | 0.000 | 0.000 | 1.774 | 6410 | 268 |
| 23.2 | 0.001 | 0.000 | 0.000 | 0.000 | 0.000 | 0.000 | 0.003 | 0.000 | 0.000 | 0.000 | 0.567 | 3490 | 144 |
| 23.4 | 0.000 | 0.000 | 0.000 | 0.000 | 0.000 | 0.000 | 0.000 | 0.000 | 0.000 | 0.000 | 0.053 | 1190 | 48.8 |
| 23.6 | 0.000 | 0.000 | 0.000 | 0.000 | 0.000 | 0.000 | 0.000 | 0.000 | 0.000 | 0.000 | 0.001 | 245 | 10 |

The peaks at 1.5 keV are below. A peak's place in LAK is the energy that has the same share of the electrons above it.

| Phase | Binding energy (eV) | In LAK (eV) | Height (b/eV per atom) | Made of |
| --- | --- | --- | --- | --- |
| F3-1 | 1.0 ± <0.1 | 1.0 | 610 | Cl p 84% |
| F3-1 | 5.4 ± 0.1 | 5.3 | 795 | Zn d 96% |
| F3-1 | 9.4 ± <0.1 | 9.4 | 192 | Bi s 76%, Cl s 20% |
| F3-1 | 13.9 ± 0.2 | 14.1 | 1210 | Cl s 97% |
| F3-1 | 22.8 ± 0.3 | 23.1 | 7730 | Bi d 88%, Dy p 12% |

### BiCl3, a competing phase

In r²SCAN, on a 5×4×3 mesh, the highest filled level is at 0.8866 eV. The settings and the last cycles are below, and then, as a sample of VASP's projections, those of the highest filled band at the first k-point. The atoms are 12 Cl, 4 Bi, in that order.

```
ENCUT = 500
ISMEAR = 0
SIGMA = 0.03
METAGGA = R2SCAN
LORBIT = 1
RWIGS = 1.1 1.45

       N       E                     dE             d eps       ncg     rms          rms(c)
DAV:   5    -0.323992060920E+03   -0.19529E-03   -0.11007E-03  4576   0.175E-01    0.594E-02
DAV:   6    -0.323992057888E+03    0.30323E-05   -0.92640E-05  3848   0.747E-02
   1 F= -.32399206E+03 E0= -.32399206E+03  d E =-.424864E-51

band    76 # energy    0.78016589 # occ.  2.00000000
ion      s     py     pz     px    dxy    dyz    dz2    dxz  x2-y2  fy3x2   fxyz   fyz2    fz3   fxz2   fzx2    fx3    tot
    1  0.000  0.024  0.002  0.011  0.000  0.000  0.000  0.000  0.000  0.000  0.000  0.000  0.000  0.000  0.000  0.000  0.038
    2  0.000  0.024  0.002  0.011  0.000  0.000  0.000  0.000  0.000  0.000  0.000  0.000  0.000  0.000  0.000  0.000  0.038
    3  0.000  0.024  0.002  0.011  0.000  0.000  0.000  0.000  0.000  0.000  0.000  0.000  0.000  0.000  0.000  0.000  0.038
    4  0.000  0.024  0.002  0.011  0.000  0.000  0.000  0.000  0.000  0.000  0.000  0.000  0.000  0.000  0.000  0.000  0.038
    5  0.000  0.092  0.000  0.000  0.000  0.000  0.000  0.000  0.000  0.000  0.000  0.000  0.000  0.000  0.000  0.000  0.092
    6  0.000  0.092  0.000  0.000  0.000  0.000  0.000  0.000  0.000  0.000  0.000  0.000  0.000  0.000  0.000  0.000  0.092
    7  0.000  0.092  0.000  0.000  0.000  0.000  0.000  0.000  0.000  0.000  0.000  0.000  0.000  0.000  0.000  0.000  0.092
    8  0.000  0.092  0.000  0.000  0.000  0.000  0.000  0.000  0.000  0.000  0.000  0.000  0.000  0.000  0.000  0.000  0.092
    9  0.000  0.024  0.002  0.011  0.000  0.000  0.000  0.000  0.000  0.000  0.000  0.000  0.000  0.000  0.000  0.000  0.038
   10  0.000  0.024  0.002  0.011  0.000  0.000  0.000  0.000  0.000  0.000  0.000  0.000  0.000  0.000  0.000  0.000  0.038
   11  0.000  0.024  0.002  0.011  0.000  0.000  0.000  0.000  0.000  0.000  0.000  0.000  0.000  0.000  0.000  0.000  0.038
   12  0.000  0.024  0.002  0.011  0.000  0.000  0.000  0.000  0.000  0.000  0.000  0.000  0.000  0.000  0.000  0.000  0.038
   13  0.000  0.002  0.000  0.000  0.000  0.000  0.000  0.000  0.000  0.000  0.000  0.000  0.000  0.000  0.000  0.000  0.002
   14  0.000  0.002  0.000  0.000  0.000  0.000  0.000  0.000  0.000  0.000  0.000  0.000  0.000  0.000  0.000  0.000  0.002
   15  0.000  0.002  0.000  0.000  0.000  0.000  0.000  0.000  0.000  0.000  0.000  0.000  0.000  0.000  0.000  0.000  0.002
   16  0.000  0.002  0.000  0.000  0.000  0.000  0.000  0.000  0.000  0.000  0.000  0.000  0.000  0.000  0.000  0.000  0.002
tot    0.000  0.570  0.017  0.090  0.000  0.000  0.000  0.000  0.000  0.000  0.000  0.001  0.000  0.000  0.000  0.000  0.679
```

In LAK, on a 5×4×3 mesh, the highest filled level is at 0.9114 eV. The settings and the last cycles are below, and then, as a sample of VASP's projections, those of the highest filled band at the first k-point. The atoms are 12 Cl, 4 Bi, in that order.

```
ENCUT = 500
ISMEAR = 0
SIGMA = 0.03
METAGGA = LAK
LORBIT = 1
RWIGS = 1.1 1.45

       N       E                     dE             d eps       ncg     rms          rms(c)
DAV:   7     0.203578591537E+03   -0.36510E-04   -0.91503E-05  3200   0.532E-02    0.180E-02
DAV:   8     0.203578588456E+03   -0.30807E-05   -0.77229E-06  1800   0.315E-02
   1 F= 0.20357859E+03 E0= 0.20357859E+03  d E =-.523932E-38

band    76 # energy    0.80345977 # occ.  2.00000000
ion      s     py     pz     px    dxy    dyz    dz2    dxz  x2-y2  fy3x2   fxyz   fyz2    fz3   fxz2   fzx2    fx3    tot
    1  0.000  0.025  0.002  0.011  0.000  0.000  0.000  0.000  0.000  0.000  0.000  0.000  0.000  0.000  0.000  0.000  0.038
    2  0.000  0.025  0.002  0.011  0.000  0.000  0.000  0.000  0.000  0.000  0.000  0.000  0.000  0.000  0.000  0.000  0.038
    3  0.000  0.025  0.002  0.011  0.000  0.000  0.000  0.000  0.000  0.000  0.000  0.000  0.000  0.000  0.000  0.000  0.038
    4  0.000  0.025  0.002  0.011  0.000  0.000  0.000  0.000  0.000  0.000  0.000  0.000  0.000  0.000  0.000  0.000  0.038
    5  0.000  0.092  0.000  0.000  0.000  0.000  0.000  0.000  0.000  0.000  0.000  0.000  0.000  0.000  0.000  0.000  0.092
    6  0.000  0.092  0.000  0.000  0.000  0.000  0.000  0.000  0.000  0.000  0.000  0.000  0.000  0.000  0.000  0.000  0.092
    7  0.000  0.092  0.000  0.000  0.000  0.000  0.000  0.000  0.000  0.000  0.000  0.000  0.000  0.000  0.000  0.000  0.092
    8  0.000  0.092  0.000  0.000  0.000  0.000  0.000  0.000  0.000  0.000  0.000  0.000  0.000  0.000  0.000  0.000  0.092
    9  0.000  0.025  0.002  0.011  0.000  0.000  0.000  0.000  0.000  0.000  0.000  0.000  0.000  0.000  0.000  0.000  0.038
   10  0.000  0.025  0.002  0.011  0.000  0.000  0.000  0.000  0.000  0.000  0.000  0.000  0.000  0.000  0.000  0.000  0.038
   11  0.000  0.025  0.002  0.011  0.000  0.000  0.000  0.000  0.000  0.000  0.000  0.000  0.000  0.000  0.000  0.000  0.038
   12  0.000  0.025  0.002  0.011  0.000  0.000  0.000  0.000  0.000  0.000  0.000  0.000  0.000  0.000  0.000  0.000  0.038
   13  0.000  0.002  0.000  0.000  0.000  0.000  0.000  0.000  0.000  0.000  0.000  0.000  0.000  0.000  0.000  0.000  0.002
   14  0.000  0.002  0.000  0.000  0.000  0.000  0.000  0.000  0.000  0.000  0.000  0.000  0.000  0.000  0.000  0.000  0.002
   15  0.000  0.002  0.000  0.000  0.000  0.000  0.000  0.000  0.000  0.000  0.000  0.000  0.000  0.000  0.000  0.000  0.002
   16  0.000  0.002  0.000  0.000  0.000  0.000  0.000  0.000  0.000  0.000  0.000  0.000  0.000  0.000  0.000  0.000  0.002
tot    0.000  0.572  0.017  0.088  0.000  0.000  0.000  0.000  0.000  0.000  0.000  0.001  0.000  0.000  0.000  0.000  0.678
```

The filled states of r²SCAN, per eV and atom, summed from VASP's projections with a Gaussian of standard deviation 0.15 eV, and the two spectra in barns per eV and atom, are below. Rows with next to no filled states are left out.

| Binding energy (eV) | Cl s | Cl p | Bi s | Bi p | Bi d | Bi f | At 1.5 keV | At 6 keV |
| --- | --- | --- | --- | --- | --- | --- | --- | --- |
| -0.4 | 0.000 | 0.002 | 0.000 | 0.000 | 0.000 | 0.000 | 25.3 | 0.396 |
| -0.2 | 0.000 | 0.053 | 0.002 | 0.001 | 0.000 | 0.000 | 109 | 1.74 |
| 0.0 | 0.000 | 0.415 | 0.014 | 0.005 | 0.001 | 0.002 | 294 | 4.77 |
| 0.2 | 0.001 | 1.020 | 0.039 | 0.014 | 0.003 | 0.004 | 524 | 8.67 |
| 0.4 | 0.002 | 1.271 | 0.051 | 0.021 | 0.006 | 0.006 | 683 | 11.5 |
| 0.6 | 0.002 | 1.267 | 0.041 | 0.020 | 0.008 | 0.006 | 729 | 12.3 |
| 0.8 | 0.002 | 1.198 | 0.034 | 0.022 | 0.011 | 0.006 | 688 | 11.6 |
| 1.0 | 0.002 | 0.967 | 0.022 | 0.021 | 0.011 | 0.005 | 600 | 10.2 |
| 1.2 | 0.003 | 0.743 | 0.012 | 0.017 | 0.010 | 0.004 | 517 | 8.94 |
| 1.4 | 0.004 | 0.757 | 0.011 | 0.023 | 0.012 | 0.004 | 468 | 8.34 |
| 1.6 | 0.004 | 0.686 | 0.009 | 0.028 | 0.010 | 0.003 | 415 | 7.68 |
| 1.8 | 0.005 | 0.511 | 0.005 | 0.027 | 0.008 | 0.002 | 333 | 6.49 |
| 2.0 | 0.004 | 0.303 | 0.003 | 0.024 | 0.005 | 0.001 | 258 | 5.58 |
| 2.2 | 0.005 | 0.256 | 0.005 | 0.035 | 0.004 | 0.001 | 242 | 6.02 |
| 2.4 | 0.009 | 0.372 | 0.009 | 0.061 | 0.006 | 0.001 | 277 | 7.58 |
| 2.6 | 0.009 | 0.406 | 0.009 | 0.076 | 0.006 | 0.002 | 316 | 9.02 |
| 2.8 | 0.008 | 0.414 | 0.007 | 0.091 | 0.005 | 0.002 | 331 | 9.78 |
| 3.0 | 0.008 | 0.403 | 0.004 | 0.097 | 0.005 | 0.002 | 327 | 9.83 |
| 3.2 | 0.008 | 0.374 | 0.002 | 0.092 | 0.005 | 0.001 | 307 | 9.3 |
| 3.4 | 0.007 | 0.323 | 0.001 | 0.081 | 0.004 | 0.001 | 281 | 8.56 |
| 3.6 | 0.006 | 0.333 | 0.001 | 0.088 | 0.003 | 0.001 | 244 | 7.53 |
| 3.8 | 0.004 | 0.234 | 0.001 | 0.066 | 0.002 | 0.000 | 176 | 5.48 |
| 4.0 | 0.001 | 0.068 | 0.000 | 0.020 | 0.001 | 0.000 | 89.5 | 2.83 |
| 4.2 | 0.000 | 0.007 | 0.000 | 0.002 | 0.000 | 0.000 | 29.6 | 0.942 |
| 8.0 | 0.000 | 0.000 | 0.002 | 0.000 | 0.000 | 0.000 | 11.7 | 0.761 |
| 8.2 | 0.004 | 0.001 | 0.016 | 0.000 | 0.000 | 0.000 | 39.9 | 2.59 |
| 8.4 | 0.014 | 0.005 | 0.062 | 0.000 | 0.000 | 0.000 | 96.7 | 6.28 |
| 8.6 | 0.030 | 0.011 | 0.134 | 0.000 | 0.000 | 0.000 | 179 | 11.6 |
| 8.8 | 0.049 | 0.020 | 0.224 | 0.001 | 0.000 | 0.000 | 264 | 17.2 |
| 9.0 | 0.056 | 0.026 | 0.277 | 0.001 | 0.000 | 0.000 | 319 | 21 |
| 9.2 | 0.052 | 0.029 | 0.289 | 0.001 | 0.000 | 0.000 | 324 | 21.5 |
| 9.4 | 0.040 | 0.026 | 0.256 | 0.001 | 0.000 | 0.000 | 274 | 18.3 |
| 9.6 | 0.020 | 0.016 | 0.156 | 0.000 | 0.000 | 0.000 | 182 | 12.3 |
| 9.8 | 0.006 | 0.006 | 0.056 | 0.000 | 0.000 | 0.000 | 89.8 | 6.12 |
| 10.0 | 0.001 | 0.001 | 0.008 | 0.000 | 0.000 | 0.000 | 31 | 2.13 |
| 13.0 | 0.001 | 0.000 | 0.000 | 0.000 | 0.000 | 0.000 | 67.2 | 2.44 |
| 13.2 | 0.048 | 0.000 | 0.000 | 0.000 | 0.001 | 0.000 | 304 | 11.1 |
| 13.4 | 0.442 | 0.000 | 0.001 | 0.002 | 0.005 | 0.001 | 828 | 30.1 |
| 13.6 | 1.185 | 0.001 | 0.003 | 0.009 | 0.013 | 0.002 | 1400 | 51.2 |
| 13.8 | 1.317 | 0.002 | 0.006 | 0.015 | 0.014 | 0.002 | 1550 | 56.5 |
| 14.0 | 0.734 | 0.002 | 0.011 | 0.010 | 0.006 | 0.001 | 1210 | 44.5 |
| 14.2 | 0.404 | 0.003 | 0.027 | 0.006 | 0.001 | 0.000 | 823 | 30.9 |
| 14.4 | 0.398 | 0.004 | 0.043 | 0.005 | 0.001 | 0.000 | 636 | 24.5 |
| 14.6 | 0.375 | 0.003 | 0.048 | 0.004 | 0.000 | 0.000 | 532 | 20.8 |
| 14.8 | 0.253 | 0.002 | 0.036 | 0.002 | 0.000 | 0.000 | 386 | 15.2 |
| 15.0 | 0.115 | 0.001 | 0.018 | 0.001 | 0.000 | 0.000 | 217 | 8.58 |
| 15.2 | 0.025 | 0.000 | 0.004 | 0.000 | 0.000 | 0.000 | 87.9 | 3.49 |
| 15.4 | 0.002 | 0.000 | 0.000 | 0.000 | 0.000 | 0.000 | 24.1 | 0.96 |
| 22.2 | 0.000 | 0.000 | 0.000 | 0.000 | 0.048 | 0.000 | 2860 | 116 |
| 22.4 | 0.001 | 0.000 | 0.000 | 0.000 | 1.211 | 0.000 | 9020 | 367 |
| 22.6 | 0.005 | 0.002 | 0.000 | 0.000 | 5.558 | 0.000 | 15500 | 633 |
| 22.8 | 0.006 | 0.002 | 0.000 | 0.000 | 4.652 | 0.000 | 14600 | 594 |
| 23.0 | 0.001 | 0.000 | 0.000 | 0.000 | 0.713 | 0.000 | 7460 | 304 |
| 23.2 | 0.000 | 0.000 | 0.000 | 0.000 | 0.020 | 0.000 | 2080 | 84.9 |

The peaks at 1.5 keV are below. A peak's place in LAK is the energy that has the same share of the electrons above it.

| Phase | Binding energy (eV) | In LAK (eV) | Height (b/eV per atom) | Made of |
| --- | --- | --- | --- | --- |
| BiCl3 | 0.6 ± <0.1 | 0.6 | 729 | Cl p 87% |
| BiCl3 | 2.9 ± 0.1 | 2.8 | 331 | Cl p 64%, Bi p 25% |
| BiCl3 | 9.1 ± 0.1 | 9.0 | 329 | Bi s 74%, Cl s 22% |
| BiCl3 | 13.7 ± 0.2 | 13.9 | 1550 | Cl s 96% |
| BiCl3 | 22.7 ± 0.2 | 22.9 | 16200 | Bi d 100% |

### DyCl3, a competing phase

In r²SCAN, on a 8×5×3 mesh, the highest filled level is at 1.4890 eV. The settings and the last cycles are below, and then, as a sample of VASP's projections, those of the highest filled band at the first k-point. The atoms are 6 Cl, 2 Dy, in that order.

```
ENCUT = 500
ISMEAR = 0
SIGMA = 0.03
METAGGA = R2SCAN
LORBIT = 1
RWIGS = 1.1 1.45

       N       E                     dE             d eps       ncg     rms          rms(c)
DAV:   6    -0.121080838203E+03   -0.89179E-05   -0.40604E-05  3666   0.327E-02    0.181E-02
DAV:   7    -0.121080842172E+03   -0.39694E-05   -0.87244E-06  2298   0.176E-02
   1 F= -.12108084E+03 E0= -.12108084E+03  d E =-.443185E-15

band    30 # energy    1.48897019 # occ.  2.00000000
ion      s     py     pz     px    dxy    dyz    dz2    dxz  x2-y2    tot
    1  0.000  0.000  0.142  0.000  0.000  0.000  0.000  0.000  0.000  0.142
    2  0.000  0.000  0.142  0.000  0.000  0.000  0.000  0.000  0.000  0.142
    3  0.000  0.003  0.100  0.000  0.000  0.000  0.000  0.000  0.000  0.103
    4  0.000  0.003  0.100  0.000  0.000  0.000  0.000  0.000  0.000  0.103
    5  0.000  0.003  0.100  0.000  0.000  0.000  0.000  0.000  0.000  0.103
    6  0.000  0.003  0.100  0.000  0.000  0.000  0.000  0.000  0.000  0.103
    7  0.000  0.000  0.003  0.000  0.000  0.002  0.000  0.000  0.000  0.005
    8  0.000  0.000  0.003  0.000  0.000  0.002  0.000  0.000  0.000  0.005
tot    0.001  0.013  0.689  0.000  0.000  0.004  0.000  0.000  0.001  0.708
```

In LAK, on a 8×5×3 mesh, the highest filled level is at 1.4676 eV. The settings and the last cycles are below, and then, as a sample of VASP's projections, those of the highest filled band at the first k-point. The atoms are 6 Cl, 2 Dy, in that order.

```
ENCUT = 500
ISMEAR = 0
SIGMA = 0.03
METAGGA = LAK
LORBIT = 1
RWIGS = 1.1 1.45

       N       E                     dE             d eps       ncg     rms          rms(c)
DAV:   8     0.865840240679E+02    0.90801E-05   -0.36736E-06  2354   0.160E-02    0.113E-02
DAV:   9     0.865840288240E+02    0.47561E-05   -0.63561E-06  2298   0.136E-02
   1 F= 0.86584029E+02 E0= 0.86584029E+02  d E =-.171069E-11

band    30 # energy    1.46763830 # occ.  2.00000000
ion      s     py     pz     px    dxy    dyz    dz2    dxz  x2-y2    tot
    1  0.000  0.000  0.145  0.000  0.000  0.000  0.000  0.000  0.000  0.145
    2  0.000  0.000  0.145  0.000  0.000  0.000  0.000  0.000  0.000  0.145
    3  0.000  0.003  0.098  0.000  0.000  0.000  0.000  0.000  0.000  0.102
    4  0.000  0.003  0.098  0.000  0.000  0.000  0.000  0.000  0.000  0.102
    5  0.000  0.003  0.098  0.000  0.000  0.000  0.000  0.000  0.000  0.102
    6  0.000  0.003  0.098  0.000  0.000  0.000  0.000  0.000  0.000  0.102
    7  0.000  0.000  0.003  0.000  0.000  0.002  0.000  0.000  0.000  0.005
    8  0.000  0.000  0.003  0.000  0.000  0.002  0.000  0.000  0.000  0.005
tot    0.001  0.013  0.687  0.000  0.000  0.004  0.000  0.000  0.001  0.706
```

The filled states of r²SCAN, per eV and atom, summed from VASP's projections with a Gaussian of standard deviation 0.15 eV, and the two spectra in barns per eV and atom, are below. Rows with next to no filled states are left out.

| Binding energy (eV) | Cl s | Cl p | Dy s | Dy p | Dy d | At 1.5 keV | At 6 keV |
| --- | --- | --- | --- | --- | --- | --- | --- |
| -0.2 | 0.000 | 0.011 | 0.000 | 0.000 | 0.000 | 22.4 | 0.266 |
| 0.0 | 0.000 | 0.073 | 0.000 | 0.000 | 0.001 | 73.8 | 0.876 |
| 0.2 | 0.001 | 0.255 | 0.000 | 0.001 | 0.003 | 177 | 2.12 |
| 0.4 | 0.002 | 0.601 | 0.000 | 0.003 | 0.010 | 316 | 3.84 |
| 0.6 | 0.002 | 0.842 | 0.001 | 0.005 | 0.018 | 435 | 5.41 |
| 0.8 | 0.003 | 0.920 | 0.001 | 0.007 | 0.024 | 494 | 6.37 |
| 1.0 | 0.003 | 0.809 | 0.001 | 0.008 | 0.029 | 517 | 6.96 |
| 1.2 | 0.004 | 0.880 | 0.001 | 0.010 | 0.045 | 552 | 7.74 |
| 1.4 | 0.005 | 1.003 | 0.001 | 0.013 | 0.060 | 584 | 8.47 |
| 1.6 | 0.005 | 0.910 | 0.002 | 0.013 | 0.057 | 579 | 8.64 |
| 1.8 | 0.005 | 0.829 | 0.003 | 0.014 | 0.056 | 553 | 8.48 |
| 2.0 | 0.005 | 0.823 | 0.004 | 0.014 | 0.063 | 519 | 8.15 |
| 2.2 | 0.005 | 0.710 | 0.005 | 0.012 | 0.054 | 462 | 7.42 |
| 2.4 | 0.006 | 0.552 | 0.004 | 0.011 | 0.036 | 395 | 6.56 |
| 2.6 | 0.006 | 0.471 | 0.005 | 0.011 | 0.028 | 361 | 6.27 |
| 2.8 | 0.009 | 0.558 | 0.009 | 0.014 | 0.030 | 363 | 6.51 |
| 3.0 | 0.008 | 0.560 | 0.008 | 0.015 | 0.031 | 357 | 6.46 |
| 3.2 | 0.005 | 0.451 | 0.006 | 0.011 | 0.030 | 333 | 6.01 |
| 3.4 | 0.005 | 0.425 | 0.010 | 0.007 | 0.032 | 323 | 5.92 |
| 3.6 | 0.008 | 0.543 | 0.022 | 0.006 | 0.037 | 309 | 5.86 |
| 3.8 | 0.007 | 0.381 | 0.021 | 0.004 | 0.023 | 235 | 4.6 |
| 4.0 | 0.002 | 0.109 | 0.007 | 0.001 | 0.006 | 121 | 2.44 |
| 4.2 | 0.000 | 0.011 | 0.001 | 0.000 | 0.001 | 39.8 | 0.819 |
| 13.2 | 0.003 | 0.000 | 0.000 | 0.000 | 0.000 | 109 | 4 |
| 13.4 | 0.093 | 0.000 | 0.000 | 0.002 | 0.001 | 442 | 16.2 |
| 13.6 | 0.707 | 0.001 | 0.001 | 0.013 | 0.006 | 1060 | 38.8 |
| 13.8 | 1.366 | 0.002 | 0.001 | 0.022 | 0.011 | 1610 | 58.9 |
| 14.0 | 1.307 | 0.002 | 0.001 | 0.019 | 0.009 | 1700 | 62.1 |
| 14.2 | 0.942 | 0.002 | 0.001 | 0.018 | 0.006 | 1370 | 50 |
| 14.4 | 0.532 | 0.002 | 0.002 | 0.012 | 0.002 | 905 | 33.3 |
| 14.6 | 0.303 | 0.001 | 0.003 | 0.006 | 0.001 | 539 | 19.9 |
| 14.8 | 0.188 | 0.001 | 0.002 | 0.002 | 0.000 | 300 | 11.1 |
| 15.0 | 0.069 | 0.000 | 0.001 | 0.001 | 0.000 | 142 | 5.23 |
| 15.2 | 0.009 | 0.000 | 0.000 | 0.000 | 0.000 | 49 | 1.8 |
| 22.0 | 0.000 | 0.000 | 0.000 | 0.001 | 0.000 | 187 | 11.1 |
| 22.2 | 0.000 | 0.000 | 0.000 | 0.071 | 0.000 | 929 | 55.1 |
| 22.4 | 0.003 | 0.002 | 0.000 | 1.034 | 0.000 | 2580 | 153 |
| 22.6 | 0.014 | 0.006 | 0.000 | 3.232 | 0.000 | 4030 | 239 |
| 22.8 | 0.015 | 0.004 | 0.000 | 2.293 | 0.000 | 3540 | 210 |
| 23.0 | 0.004 | 0.001 | 0.000 | 0.404 | 0.000 | 1760 | 104 |
| 23.2 | 0.000 | 0.000 | 0.000 | 0.018 | 0.000 | 500 | 29.6 |

The peaks at 1.5 keV are below. A peak's place in LAK is the energy that has the same share of the electrons above it.

| Phase | Binding energy (eV) | In LAK (eV) | Height (b/eV per atom) | Made of |
| --- | --- | --- | --- | --- |
| DyCl3 | 1.5 ± <0.1 | 1.5 | 586 | Cl p 83%, Dy d 11% |
| DyCl3 | 13.9 ± 0.2 | 14.1 | 1720 | Cl s 97% |
| DyCl3 | 22.7 ± 0.1 | 22.6 | 4060 | Dy p 100% |

### ZnCl2, a competing phase

In r²SCAN, on a 8×8×3 mesh, the highest filled level is at 0.2882 eV. The settings and the last cycles are below, and then, as a sample of VASP's projections, those of the highest filled band at the first k-point. The atoms are 4 Cl, 2 Zn, in that order.

```
ENCUT = 500
ISMEAR = 0
SIGMA = 0.03
METAGGA = R2SCAN
LORBIT = 1
RWIGS = 1.1 1.22

       N       E                     dE             d eps       ncg     rms          rms(c)
DAV:   7    -0.501496464939E+02   -0.11737E-04   -0.50452E-06  1680   0.145E-01    0.966E-03
DAV:   8    -0.501496457403E+02    0.75365E-06   -0.62267E-06  1712   0.506E-02
   1 F= -.50149646E+02 E0= -.50149646E+02  d E =-.996392E-12

band    26 # energy    0.28823774 # occ.  2.00000000
ion      s     py     pz     px    dxy    dyz    dz2    dxz  x2-y2    tot
    1  0.000  0.008  0.000  0.085  0.000  0.000  0.000  0.000  0.000  0.093
    2  0.000  0.008  0.000  0.085  0.000  0.000  0.000  0.000  0.000  0.093
    3  0.000  0.003  0.000  0.225  0.000  0.000  0.000  0.000  0.000  0.228
    4  0.000  0.003  0.000  0.225  0.000  0.000  0.000  0.000  0.000  0.228
    5  0.000  0.000  0.000  0.001  0.000  0.001  0.000  0.041  0.000  0.043
    6  0.000  0.000  0.000  0.001  0.000  0.001  0.000  0.041  0.000  0.043
tot    0.000  0.021  0.000  0.621  0.000  0.003  0.000  0.082  0.000  0.727
```

In LAK, on a 8×8×3 mesh, the highest filled level is at 0.2763 eV. The settings and the last cycles are below, and then, as a sample of VASP's projections, those of the highest filled band at the first k-point. The atoms are 4 Cl, 2 Zn, in that order.

```
ENCUT = 500
ISMEAR = 0
SIGMA = 0.03
METAGGA = LAK
LORBIT = 1
RWIGS = 1.1 1.22

       N       E                     dE             d eps       ncg     rms          rms(c)
DAV:   8     0.230662501960E+02    0.60716E-05   -0.39814E-06  1448   0.650E-02    0.539E-03
DAV:   9     0.230662467261E+02   -0.34699E-05   -0.98456E-06  1744   0.311E-02
   1 F= 0.23066247E+02 E0= 0.23066247E+02  d E =-.768623E-14

band    26 # energy    0.27634116 # occ.  2.00000000
ion      s     py     pz     px    dxy    dyz    dz2    dxz  x2-y2    tot
    1  0.000  0.057  0.000  0.065  0.000  0.000  0.000  0.000  0.000  0.122
    2  0.000  0.057  0.000  0.065  0.000  0.000  0.000  0.000  0.000  0.122
    3  0.000  0.021  0.000  0.175  0.000  0.000  0.000  0.000  0.000  0.197
    4  0.000  0.021  0.000  0.175  0.000  0.000  0.000  0.000  0.000  0.197
    5  0.000  0.000  0.000  0.001  0.000  0.011  0.000  0.033  0.000  0.044
    6  0.000  0.000  0.000  0.001  0.000  0.011  0.000  0.033  0.000  0.044
tot    0.000  0.157  0.000  0.482  0.000  0.022  0.000  0.066  0.000  0.727
```

The filled states of r²SCAN, per eV and atom, summed from VASP's projections with a Gaussian of standard deviation 0.15 eV, and the two spectra in barns per eV and atom, are below. Rows with next to no filled states are left out.

| Binding energy (eV) | Cl s | Cl p | Cl d | Zn s | Zn p | Zn d | At 1.5 keV | At 6 keV |
| --- | --- | --- | --- | --- | --- | --- | --- | --- |
| -0.4 | 0.000 | 0.001 | 0.000 | 0.000 | 0.000 | 0.000 | 16.8 | 0.158 |
| -0.2 | 0.000 | 0.033 | 0.000 | 0.000 | 0.000 | 0.004 | 72.7 | 0.684 |
| 0.0 | 0.000 | 0.237 | 0.000 | 0.000 | 0.001 | 0.025 | 199 | 1.89 |
| 0.2 | 0.001 | 0.630 | 0.000 | 0.000 | 0.003 | 0.067 | 369 | 3.52 |
| 0.4 | 0.002 | 0.846 | 0.000 | 0.001 | 0.008 | 0.095 | 504 | 4.85 |
| 0.6 | 0.003 | 0.851 | 0.001 | 0.002 | 0.015 | 0.102 | 581 | 5.64 |
| 0.8 | 0.003 | 0.911 | 0.001 | 0.002 | 0.023 | 0.120 | 628 | 6.15 |
| 1.0 | 0.003 | 0.951 | 0.002 | 0.002 | 0.034 | 0.138 | 656 | 6.46 |
| 1.2 | 0.003 | 0.867 | 0.002 | 0.003 | 0.044 | 0.145 | 652 | 6.47 |
| 1.4 | 0.003 | 0.805 | 0.002 | 0.005 | 0.051 | 0.159 | 614 | 6.16 |
| 1.6 | 0.003 | 0.693 | 0.002 | 0.004 | 0.050 | 0.137 | 531 | 5.42 |
| 1.8 | 0.003 | 0.471 | 0.002 | 0.003 | 0.040 | 0.087 | 427 | 4.46 |
| 2.0 | 0.004 | 0.420 | 0.002 | 0.003 | 0.039 | 0.076 | 347 | 3.73 |
| 2.2 | 0.004 | 0.319 | 0.001 | 0.002 | 0.031 | 0.056 | 308 | 3.4 |
| 2.4 | 0.005 | 0.383 | 0.001 | 0.003 | 0.038 | 0.063 | 306 | 3.48 |
| 2.6 | 0.006 | 0.435 | 0.001 | 0.006 | 0.044 | 0.071 | 288 | 3.47 |
| 2.8 | 0.006 | 0.235 | 0.001 | 0.011 | 0.020 | 0.035 | 225 | 3.13 |
| 3.0 | 0.008 | 0.112 | 0.001 | 0.024 | 0.004 | 0.027 | 175 | 3.06 |
| 3.2 | 0.012 | 0.135 | 0.001 | 0.042 | 0.001 | 0.042 | 171 | 3.51 |
| 3.4 | 0.012 | 0.144 | 0.001 | 0.048 | 0.001 | 0.048 | 187 | 3.98 |
| 3.6 | 0.010 | 0.129 | 0.001 | 0.045 | 0.002 | 0.051 | 216 | 4.5 |
| 3.8 | 0.011 | 0.174 | 0.002 | 0.066 | 0.004 | 0.086 | 264 | 5.36 |
| 4.0 | 0.012 | 0.229 | 0.003 | 0.089 | 0.006 | 0.126 | 294 | 5.79 |
| 4.2 | 0.008 | 0.177 | 0.002 | 0.066 | 0.005 | 0.086 | 301 | 5 |
| 4.4 | 0.003 | 0.070 | 0.001 | 0.025 | 0.003 | 0.053 | 538 | 4.68 |
| 4.6 | 0.004 | 0.020 | 0.001 | 0.004 | 0.001 | 0.670 | 1410 | 7.96 |
| 4.8 | 0.015 | 0.065 | 0.005 | 0.003 | 0.001 | 3.002 | 2730 | 14.3 |
| 5.0 | 0.020 | 0.153 | 0.007 | 0.011 | 0.003 | 3.780 | 3530 | 18.7 |
| 5.2 | 0.010 | 0.269 | 0.008 | 0.025 | 0.008 | 2.989 | 3410 | 18.5 |
| 5.4 | 0.002 | 0.332 | 0.009 | 0.030 | 0.011 | 2.740 | 2620 | 14.5 |
| 5.6 | 0.000 | 0.121 | 0.004 | 0.010 | 0.004 | 0.977 | 1470 | 8.18 |
| 5.8 | 0.000 | 0.009 | 0.000 | 0.001 | 0.000 | 0.074 | 519 | 2.89 |
| 6.0 | 0.000 | 0.000 | 0.000 | 0.000 | 0.000 | 0.001 | 107 | 0.595 |
| 13.6 | 0.020 | 0.000 | 0.000 | 0.000 | 0.000 | 0.000 | 289 | 10.3 |
| 13.8 | 0.372 | 0.001 | 0.000 | 0.001 | 0.006 | 0.008 | 908 | 32.2 |
| 14.0 | 1.495 | 0.005 | 0.001 | 0.007 | 0.023 | 0.030 | 1660 | 58.9 |
| 14.2 | 1.625 | 0.006 | 0.001 | 0.018 | 0.022 | 0.028 | 1840 | 65.7 |
| 14.4 | 0.838 | 0.004 | 0.000 | 0.021 | 0.008 | 0.009 | 1350 | 48.2 |
| 14.6 | 0.372 | 0.002 | 0.000 | 0.015 | 0.002 | 0.002 | 713 | 25.7 |
| 14.8 | 0.107 | 0.000 | 0.000 | 0.005 | 0.000 | 0.000 | 288 | 10.4 |
| 15.0 | 0.011 | 0.000 | 0.000 | 0.001 | 0.000 | 0.000 | 85.7 | 3.11 |

The peaks at 1.5 keV are below. A peak's place in LAK is the energy that has the same share of the electrons above it.

| Phase | Binding energy (eV) | In LAK (eV) | Height (b/eV per atom) | Made of |
| --- | --- | --- | --- | --- |
| ZnCl2 | 1.1 ± <0.1 | 1.1 | 658 | Cl p 71%, Zn d 23% |
| ZnCl2 | 5.1 ± 0.1 | 5.0 | 3570 | Zn d 96% |
| ZnCl2 | 14.1 ± 0.2 | 14.3 | 1850 | Cl s 97% |

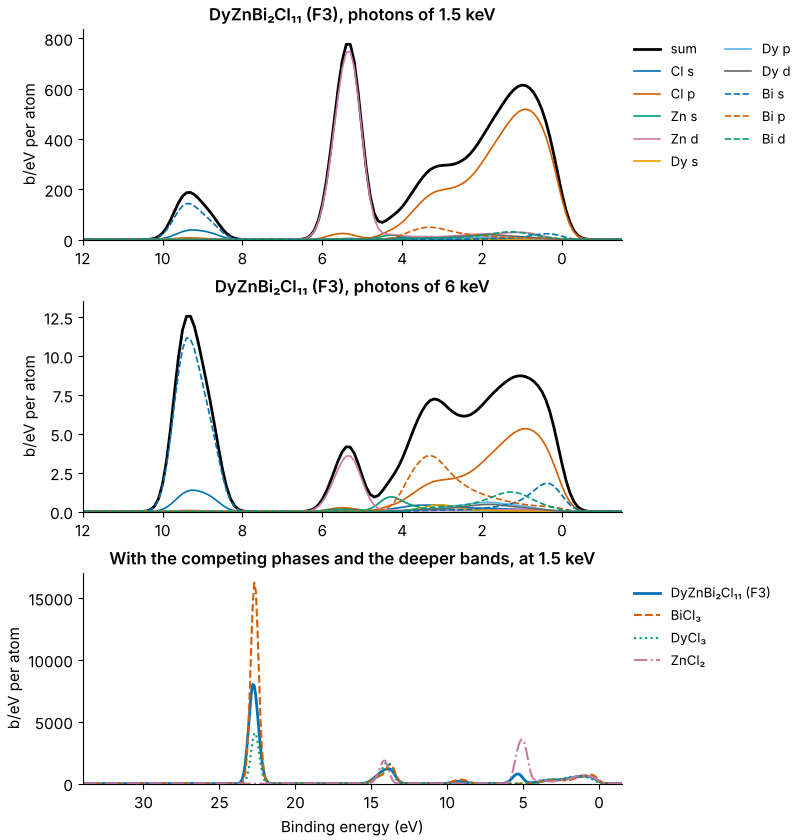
The valence photoemission of DyZnBi2Cl11 (F3) in r²SCAN without spin–orbit coupling, by orbital at two photon energies, and beside its competing phases. Each crystal's energies are counted from its own valence top, or Fermi level if it has no gap, and lines are drawn 0.6 eV wide. The first two panels are scaled to the upper band, so a deeper peak may run off them.

### Wall times

Each is the whole time from the start to the converged result. Like runs can differ several times over from one machine to another.

```
VASP, r²SCAN, valence states, DyZnBi2Cl11 (F3-18), 45 atoms, 500 eV, 5×3×2 k-points: 22.4 min on 16 virtual CPU cores (AMD EPYC)
VASP, LAK, valence states, DyZnBi2Cl11 (F3-18), 45 atoms, 500 eV, 5×3×2 k-points: 13.3 min on 16 virtual CPU cores (AMD EPYC)
VASP, r²SCAN, valence states, DyZnBi2Cl11 (F3-1), 45 atoms, 500 eV, 5×3×2 k-points: 33.9 min on 16 virtual CPU cores (Intel(R) Xeon(R) Processor)
VASP, LAK, valence states, DyZnBi2Cl11 (F3-1), 45 atoms, 500 eV, 5×3×2 k-points: 30.3 min on 16 virtual CPU cores (Intel(R) Xeon(R) Processor @ 2.80GHz)
VASP, r²SCAN, valence states, BiCl3, 16 atoms, 500 eV, 5×4×3 k-points: 2.0 min on 16 virtual CPU cores (Intel(R) Xeon(R) Processor @ 2.80GHz)
VASP, LAK, valence states, BiCl3, 16 atoms, 500 eV, 5×4×3 k-points: 1.9 min on 16 virtual CPU cores (Intel(R) Xeon(R) Processor)
VASP, r²SCAN, valence states, DyCl3, 8 atoms, 500 eV, 8×5×3 k-points: 0.58 min on 16 virtual CPU cores (Intel(R) Xeon(R) Processor)
VASP, LAK, valence states, DyCl3, 8 atoms, 500 eV, 8×5×3 k-points: 0.88 min on 16 virtual CPU cores (AMD EPYC)
VASP, r²SCAN, valence states, ZnCl2, 6 atoms, 500 eV, 8×8×3 k-points: 0.48 min on 16 virtual CPU cores (AMD EPYC)
VASP, LAK, valence states, ZnCl2, 6 atoms, 500 eV, 8×8×3 k-points: 0.62 min on 16 virtual CPU cores (AMD EPYC)
```

## X-ray absorption at the K edges of DyZnBi2Cl11, polymorph F3

At a K edge an X-ray lifts a 1s electron into the empty states that have p character at the same atom. The edge's place follows the atom's charge, and its shape the neighbours' arrangement, so it is a fingerprint of the site that needs no long-range order. An electron-loss spectrum at small angles has the same shape.

The hole pulls those states down, so it is put in. For each absorbing site a supercell is converged in r²SCAN at a cutoff of 450 eV, with the atoms held and one electron taken from that atom's 1s shell. With that density held, many more bands are found on a mesh at least as fine, and VASP sums the dipole transitions into the imaginary permittivity ε₂. It prints that multiplied by the factor CH_AMPLIFICATION, and the cross-section is σ = ωε₂V/c, with V the supercell's volume.

A transition's energy is the cost of making the hole, plus the empty level's own energy, which in a metal is counted from the Fermi level. That holds a constant of the absorber's PAW file, so only differences between crystals have meaning. The absorbing atom can have a fuller PAW file than the others, with its hole or without, so one supercell's energy and count of electrons can differ from one absorbing element to the next. The holes are made on sites that are picked to differ in the ground state's core levels and in neighbours, and each stands for the sites that are most like it in both. Quadrupole transitions, spin–orbit coupling, vibrations, multiplets and the hole's lifetime are left out.

Orderings of polymorph F3: F3-18, P1, 45 atoms, standing for orderings with 66% of the polymorph's weight at 300 K; F3-1, P1, 45 atoms, standing for orderings with 31% of the polymorph's weight at 300 K. The 4f shell of Dy is frozen in the core, without spin.

For reference, BiCl3, DyCl3 and ZnCl2 are relaxed in the same way and put through the same calculation. They made up the lowest mixture of competing phases at 0 K in the learned potential of the structure search. DFT may favour another mixture, so a sample that split could hold other phases, with other spectra.

### DyZnBi2Cl11, polymorph F3, ordering F3-18

Within 0.02 Å its space group is P1, and its cell of 45 atoms has these vectors in Å, which fix x, y and z: a₁ = (6.2803, 0.0255, -0.0086); a₂ = (2.4744, 10.8975, 0.0028); a₃ = (1.7648, 4.2870, 17.3002). Each atom's number in VASP's tables for this cell (a supercell has its own), its site and its fractional coordinates are:

(This output is printed above, under “Field gradients at the nuclei of DyZnBi2Cl11, polymorph F3”.)

(This table is printed above, under “Field gradients at the nuclei of DyZnBi2Cl11, polymorph F3”.)

Its holes are made in a supercell of 90 atoms, in which a hole's images lie at least 11.5 Å away. The electron leaves the cell, whose charge a uniform background cancels.

With this electronic permittivity, from r²SCAN for independent particles, the images' energy is 0.340 eV.

```
  frequency dependent      REAL DIELECTRIC FUNCTION (independent particle, no local field effects) density-density
     E(ev)        X           Y           Z
  ------------------------------------------------
    0.000000    4.090168    4.494480    4.202513
```

Only the diagonal is shown and used.

A hole in Cl1's 1s shell, on a 2×2×1 mesh. The settings with the hole are below, and then the last cycles without it and with it.

```
ENCUT = 450
LREAL = Auto
NBANDS = 338
ISMEAR = 0
SIGMA = 0.03
METAGGA = R2SCAN
ICORELEVEL = 2
CLNT = 1
CLN = 1
CLL = 0
CLZ = 1
NELECT = 648.0

       N       E                     dE             d eps       ncg     rms          rms(c)
DAV:   7    -0.148596112117E+04   -0.20978E-03   -0.23787E-03  3705   0.176E-01    0.895E-02
DAV:   8    -0.148596106160E+04    0.59566E-04   -0.30987E-04  2070   0.113E-01
   1 F= -.14859611E+04 E0= -.14859611E+04  d E =-.718342E-12
the core state eigenenergies are
   1-  1s  -2776.0340  2s   -254.0498  2p   -192.9412

       N       E                     dE             d eps       ncg     rms          rms(c)
DAV:  17    -0.146107733457E+04   -0.26333E-03   -0.32041E-03  2970   0.106E-01    0.997E-02
DAV:  18    -0.146107734544E+04   -0.10871E-04   -0.27325E-04  2190   0.470E-02
   1 F= -.14610773E+04 E0= -.14610773E+04  d E =-.199403E-22
```

The transitions use 1680 bands on a 3×2×2 mesh, and are amplified 300000 times. These are VASP's rows round the strongest, with the energy in eV on its own scale and ε₂ along xx, yy and zz, cut of the off-diagonal columns, which aren't used:

```
   2754.763518371636      0.000121475409      0.001035417512      0.000004433825
   2754.786609855904      0.001221438372      0.009716243483      0.000042022304
   2754.809701340173      0.008349118521      0.061346638008      0.000269002615
   2754.832792824441      0.038806857628      0.261898704140      0.001168353266
   2754.855884308709      0.122327944079      0.758561056966      0.003450787503
   2754.878975792978      0.260246081754      1.492012465688      0.006926426303
   2754.902067277246      0.371457145707      1.989337019774      0.009416070489
   2754.925158761514      0.353605629635      1.790772489617      0.008624216902
   2754.948250245783      0.223324823534      1.082527107972      0.005297643355
   2754.971341730051      0.093208568870      0.437086716103      0.002297914110
   2754.994433214319      0.025972174214      0.118673037141      0.002075884229
   2755.017524698587      0.007277030729      0.031560393167      0.010655824911
   2755.040616182856      0.012842621856      0.052758794156      0.048938199663
```

In the strongest row the mean of xx, yy and zz is 0.79, so before any further broadening σ = 2754.9 eV × (0.79/300000) × 2366 Å³/(ħc = 1973.3 eV Å) = 0.87 Mb, as 1 Å² is 100 Mb. The table's scale differs from the bands' by a constant, and on theirs that row is at 3.68 eV.

With the PAW file's arbitrary constant, the hole changes the energy by (-1461.077) − (-1485.961) = 24.884 eV, and the lowest empty level is at 3.164 eV. So on the scale with that constant, which isn't the photon's energy, the transitions begin at 28.048 eV. This site stands for Cl1, Cl6, Cl10, Cl15, Cl22, Cl24, Cl27, Cl29.

A hole in Cl7's 1s shell, on a 2×2×1 mesh. The settings with the hole are below, and then the last cycles without it and with it.

```
ENCUT = 450
LREAL = Auto
NBANDS = 338
ISMEAR = 0
SIGMA = 0.03
METAGGA = R2SCAN
ICORELEVEL = 2
CLNT = 1
CLN = 1
CLL = 0
CLZ = 1
NELECT = 648.0

       N       E                     dE             d eps       ncg     rms          rms(c)
DAV:   7    -0.148596193636E+04   -0.20726E-03   -0.23416E-03  3720   0.175E-01    0.889E-02
DAV:   8    -0.148596187930E+04    0.57060E-04   -0.30513E-04  2070   0.113E-01
   1 F= -.14859619E+04 E0= -.14859619E+04  d E =-.239490E-12
the core state eigenenergies are
   1-  1s  -2775.4586  2s   -253.5055  2p   -192.3939

       N       E                     dE             d eps       ncg     rms          rms(c)
DAV:  17    -0.146144719261E+04    0.14613E-03   -0.14132E-03  3540   0.107E-01    0.131E-01
DAV:  18    -0.146144717619E+04    0.16415E-04   -0.48097E-04  2760   0.792E-02
   1 F= -.14614472E+04 E0= -.14614472E+04  d E =-.207469E-12
```

The transitions use 1680 bands on a 3×2×2 mesh, and are amplified 300000 times. These are VASP's rows round the strongest, with the energy in eV on its own scale and ε₂ along xx, yy and zz, cut of the off-diagonal columns, which aren't used:

```
   2754.934571508018      0.003530170121      0.098391132340      0.038731070915
   2754.957736672534      0.007449479508      0.207544699901      0.081797411856
   2754.980901837051      0.010623417305      0.294592894659      0.116790938943
   2755.004067001567      0.011840605591      0.320711319269      0.130527385050
   2755.027232166084      0.015056536556      0.386116484087      0.166593894576
   2755.050397330601      0.024005048215      0.592211820652      0.265743566440
   2755.073562495117      0.032617013628      0.794883082743      0.360486334512
   2755.096727659634      0.030623531571      0.743018169311      0.337756122295
   2755.119892824151      0.018942668934      0.458269546071      0.208519664653
   2755.143057988667      0.007677695158      0.185177023846      0.084717262971
   2755.166223153184      0.002195001306      0.052320656651      0.026776290330
   2755.189388317700      0.001144772995      0.025416045308      0.024945564498
   2755.212553482217      0.002471368495      0.052390316203      0.064399113546
```

In the strongest row the mean of xx, yy and zz is 0.396, so before any further broadening σ = 2755.1 eV × (0.396/300000) × 2366 Å³/(ħc = 1973.3 eV Å) = 0.436 Mb, as 1 Å² is 100 Mb. The table's scale differs from the bands' by a constant, and on theirs that row is at 3.86 eV.

With the PAW file's arbitrary constant, the hole changes the energy by (-1461.447) − (-1485.962) = 24.515 eV, and the lowest empty level is at 3.767 eV. So on the scale with that constant, which isn't the photon's energy, the transitions begin at 28.281 eV. This site stands for Cl3, Cl7, Cl13, Cl23.

A hole in Cl9's 1s shell, on a 2×2×1 mesh. The settings with the hole are below, and then the last cycles without it and with it.

```
ENCUT = 450
LREAL = Auto
NBANDS = 338
ISMEAR = 0
SIGMA = 0.03
METAGGA = R2SCAN
ICORELEVEL = 2
CLNT = 1
CLN = 1
CLL = 0
CLZ = 1
NELECT = 648.0

       N       E                     dE             d eps       ncg     rms          rms(c)
DAV:   7    -0.148595848855E+04   -0.21570E-03   -0.24341E-03  3720   0.177E-01    0.913E-02
DAV:   8    -0.148595842157E+04    0.66985E-04   -0.31516E-04  2070   0.114E-01
   1 F= -.14859584E+04 E0= -.14859584E+04  d E =-.810362E-13
the core state eigenenergies are
   1-  1s  -2776.1677  2s   -254.1731  2p   -193.0651

       N       E                     dE             d eps       ncg     rms          rms(c)
DAV:  14    -0.146066783681E+04   -0.32817E-03   -0.37536E-03  3090   0.128E-01    0.217E-01
DAV:  15    -0.146066779262E+04    0.44191E-04   -0.15913E-04  1890   0.444E-02
   1 F= -.14606678E+04 E0= -.14606678E+04  d E =-.244580E-19
```

The transitions use 1680 bands on a 3×2×2 mesh, and are amplified 300000 times. These are VASP's rows round the strongest, with the energy in eV on its own scale and ε₂ along xx, yy and zz, cut of the off-diagonal columns, which aren't used:

```
   2754.196439535922      0.001148356085      0.000082608409      0.008653283037
   2754.219529950512      0.007702123699      0.000552970797      0.057915727943
   2754.242620365101      0.035048345122      0.002509734273      0.262790628879
   2754.265710779690      0.109425706408      0.007810880102      0.817559525716
   2754.288801194280      0.236398660297      0.016815450390      1.759250791703
   2754.311891608869      0.354300356833      0.025115970829      2.626376744908
   2754.334982023458      0.366774158446      0.025922837801      2.709523897660
   2754.358072438048      0.259766566380      0.018316777919      1.913802421110
   2754.381162852637      0.124444796155      0.008760029612      0.915020943190
   2754.404253267226      0.039904626243      0.002805757447      0.293014488987
   2754.427343681815      0.008494284264      0.000596796140      0.062317034066
   2754.450434096405      0.001193195353      0.000083792063      0.008748745446
   2754.473524510994      0.000110164699      0.000007734003      0.000807464104
```

In the strongest row the mean of xx, yy and zz is 1.03, so before any further broadening σ = 2754.3 eV × (1.03/300000) × 2366 Å³/(ħc = 1973.3 eV Å) = 1.14 Mb, as 1 Å² is 100 Mb. The table's scale differs from the bands' by a constant, and on theirs that row is at 3.12 eV.

With the PAW file's arbitrary constant, the hole changes the energy by (-1460.668) − (-1485.958) = 25.291 eV, and the lowest empty level is at 3.089 eV. So on the scale with that constant, which isn't the photon's energy, the transitions begin at 28.380 eV. This site stands for Cl9, Cl30.

A hole in Cl11's 1s shell, on a 2×2×1 mesh. The settings with the hole are below, and then the last cycles without it and with it.

```
ENCUT = 450
LREAL = Auto
NBANDS = 338
ISMEAR = 0
SIGMA = 0.03
METAGGA = R2SCAN
ICORELEVEL = 2
CLNT = 1
CLN = 1
CLL = 0
CLZ = 1
NELECT = 648.0

       N       E                     dE             d eps       ncg     rms          rms(c)
DAV:   7    -0.148596251643E+04   -0.20679E-03   -0.23303E-03  3705   0.174E-01    0.882E-02
DAV:   8    -0.148596245956E+04    0.56867E-04   -0.30478E-04  2070   0.112E-01
   1 F= -.14859625E+04 E0= -.14859625E+04  d E =-.772366E-13
the core state eigenenergies are
   1-  1s  -2776.2719  2s   -254.3139  2p   -193.2028

       N       E                     dE             d eps       ncg     rms          rms(c)
DAV:  17    -0.146076289709E+04   -0.12699E-03   -0.19361E-03  3480   0.103E-01    0.102E-01
DAV:  18    -0.146076287696E+04    0.20123E-04   -0.13980E-04  1800   0.377E-02
   1 F= -.14607629E+04 E0= -.14607629E+04  d E =-.878579E-16
```

The transitions use 1680 bands on a 3×2×2 mesh, and are amplified 300000 times. These are VASP's rows round the strongest, with the energy in eV on its own scale and ε₂ along xx, yy and zz, cut of the off-diagonal columns, which aren't used:

```
   2754.613387543780      0.003115183998      0.000584567240      0.029179008440
   2754.636520259837      0.013599777628      0.002498673485      0.125889005671
   2754.659652975894      0.040940174487      0.007225389814      0.370013024667
   2754.682785691950      0.089993749068      0.014874679445      0.776684240060
   2754.705918408007      0.156076591588      0.024434150531      1.242895651155
   2754.729051124064      0.228459699926      0.039232693224      1.583543763075
   2754.752183840120      0.298107542552      0.071567523030      1.576463904675
   2754.775316556177      0.370388788222      0.132254087928      1.166495646202
   2754.798449272233      0.450304668140      0.209497483071      0.638515033150
   2754.821581988290      0.538857098302      0.288608041712      0.307698373164
   2754.844714704347      0.671166500903      0.388202100114      0.216706223909
   2754.867847420403      0.814987445536      0.488174996355      0.234808124328
   2754.890980136460      0.795202745167      0.481740051206      0.229016435050
```

In the strongest row the mean of xx, yy and zz is 0.649, so before any further broadening σ = 2754.8 eV × (0.649/300000) × 2366 Å³/(ħc = 1973.3 eV Å) = 0.714 Mb, as 1 Å² is 100 Mb. The table's scale differs from the bands' by a constant, and on theirs that row is at 3.53 eV.

With the PAW file's arbitrary constant, the hole changes the energy by (-1460.763) − (-1485.962) = 25.200 eV, and the lowest empty level is at 3.484 eV. So on the scale with that constant, which isn't the photon's energy, the transitions begin at 28.683 eV. This site stands for Cl11.

A hole in Cl19's 1s shell, on a 2×2×1 mesh. The settings with the hole are below, and then the last cycles without it and with it.

```
ENCUT = 450
LREAL = Auto
NBANDS = 338
ISMEAR = 0
SIGMA = 0.03
METAGGA = R2SCAN
ICORELEVEL = 2
CLNT = 1
CLN = 1
CLL = 0
CLZ = 1
NELECT = 648.0

       N       E                     dE             d eps       ncg     rms          rms(c)
DAV:   7    -0.148596050413E+04   -0.21725E-03   -0.24422E-03  3720   0.178E-01    0.910E-02
DAV:   8    -0.148596043637E+04    0.67766E-04   -0.31709E-04  2070   0.114E-01
   1 F= -.14859604E+04 E0= -.14859604E+04  d E =-.873434E-12
the core state eigenenergies are
   1-  1s  -2776.1880  2s   -254.2299  2p   -193.1187

       N       E                     dE             d eps       ncg     rms          rms(c)
DAV:  17    -0.146049745416E+04   -0.12676E-03   -0.20360E-03  3090   0.907E-02    0.759E-02
DAV:  18    -0.146049746553E+04   -0.11374E-04   -0.22327E-04  1935   0.391E-02
   1 F= -.14604975E+04 E0= -.14604975E+04  d E =-.271333E-16
```

The transitions use 1680 bands on a 3×2×2 mesh, and are amplified 300000 times. These are VASP's rows round the strongest, with the energy in eV on its own scale and ε₂ along xx, yy and zz, cut of the off-diagonal columns, which aren't used:

```
   2755.768511844189      0.282639558499      0.085703910642      0.389845690798
   2755.791654006011      0.353928814783      0.071183344974      0.503130202768
   2755.814796167833      0.398772533482      0.060908134989      0.591788449904
   2755.837938329655      0.418716800626      0.059473305922      0.662457703913
   2755.861080491477      0.442867175263      0.061221337799      0.755930845029
   2755.884222653300      0.478994499091      0.057082970500      0.873998719845
   2755.907364815122      0.479798998024      0.044267223246      0.921833162943
   2755.930506976944      0.405687466585      0.028985975275      0.814592585224
   2755.953649138767      0.282938763397      0.018458664042      0.596730199261
   2755.976791300589      0.165496600968      0.014825715986      0.380368937757
   2755.999933462411      0.086286802597      0.016975769413      0.239849240266
   2756.023075624234      0.052306718720      0.023712637061      0.196122180308
   2756.046217786056      0.056343104582      0.033617825108      0.243636408849
```

In the strongest row the mean of xx, yy and zz is 0.482, so before any further broadening σ = 2755.9 eV × (0.482/300000) × 2366 Å³/(ħc = 1973.3 eV Å) = 0.531 Mb, as 1 Å² is 100 Mb. The table's scale differs from the bands' by a constant, and on theirs that row is at 4.69 eV.

With the PAW file's arbitrary constant, the hole changes the energy by (-1460.497) − (-1485.960) = 25.463 eV, and the lowest empty level is at 3.897 eV. So on the scale with that constant, which isn't the photon's energy, the transitions begin at 29.360 eV. This site stands for Cl19, Cl32.

A hole in Cl25's 1s shell, on a 2×2×1 mesh. The settings with the hole are below, and then the last cycles without it and with it.

```
ENCUT = 450
LREAL = Auto
NBANDS = 338
ISMEAR = 0
SIGMA = 0.03
METAGGA = R2SCAN
ICORELEVEL = 2
CLNT = 1
CLN = 1
CLL = 0
CLZ = 1
NELECT = 648.0

       N       E                     dE             d eps       ncg     rms          rms(c)
DAV:   7    -0.148595808409E+04   -0.21431E-03   -0.23432E-03  3720   0.177E-01    0.886E-02
DAV:   8    -0.148595802412E+04    0.59973E-04   -0.30830E-04  2070   0.113E-01
   1 F= -.14859580E+04 E0= -.14859580E+04  d E =-.367460E-13
the core state eigenenergies are
   1-  1s  -2776.3669  2s   -254.3820  2p   -193.2731

       N       E                     dE             d eps       ncg     rms          rms(c)
DAV:  17    -0.146021200175E+04    0.19929E-04   -0.98829E-04  3345   0.756E-02    0.780E-02
DAV:  18    -0.146021201904E+04   -0.17289E-04   -0.18217E-04  2010   0.364E-02
   1 F= -.14602120E+04 E0= -.14602120E+04  d E =-.550231E-16
```

The transitions use 1680 bands on a 3×2×2 mesh, and are amplified 300000 times. These are VASP's rows round the strongest, with the energy in eV on its own scale and ε₂ along xx, yy and zz, cut of the off-diagonal columns, which aren't used:

```
   2755.950721015439      0.085018284426      0.264508337972      0.078428455186
   2755.973786640989      0.114067845790      0.330055285445      0.101721887905
   2755.996852266539      0.164781764095      0.445358997225      0.144375051093
   2756.019917892088      0.244129032537      0.623495822199      0.216584612309
   2756.042983517638      0.341194469607      0.827632585144      0.310682368635
   2756.066049143188      0.435109000362      1.000765418541      0.408348794048
   2756.089114768737      0.497948412958      1.089887663758      0.483713215285
   2756.112180394287      0.495876490296      1.043072718310      0.499666293724
   2756.135246019836      0.423517369332      0.860464650628      0.440807514238
   2756.158311645386      0.323833597718      0.629980648686      0.342109315242
   2756.181377270936      0.244224625595      0.447437572128      0.252627878234
   2756.204442896485      0.193886091135      0.332014963046      0.188804143178
   2756.227508522035      0.160765937580      0.254672255651      0.144281958741
```

In the strongest row the mean of xx, yy and zz is 0.691, so before any further broadening σ = 2756.1 eV × (0.691/300000) × 2366 Å³/(ħc = 1973.3 eV Å) = 0.761 Mb, as 1 Å² is 100 Mb. The table's scale differs from the bands' by a constant, and on theirs that row is at 4.87 eV.

With the PAW file's arbitrary constant, the hole changes the energy by (-1460.212) − (-1485.958) = 25.746 eV, and the lowest empty level is at 3.983 eV. So on the scale with that constant, which isn't the photon's energy, the transitions begin at 29.729 eV. This site stands for Cl12, Cl20, Cl25, Cl31.

A hole in Cl26's 1s shell, on a 2×2×1 mesh. The settings with the hole are below, and then the last cycles without it and with it.

```
ENCUT = 450
LREAL = Auto
NBANDS = 338
ISMEAR = 0
SIGMA = 0.03
METAGGA = R2SCAN
ICORELEVEL = 2
CLNT = 1
CLN = 1
CLL = 0
CLZ = 1
NELECT = 648.0

       N       E                     dE             d eps       ncg     rms          rms(c)
DAV:   7    -0.148596091383E+04   -0.20585E-03   -0.23320E-03  3720   0.174E-01    0.883E-02
DAV:   8    -0.148596085606E+04    0.57772E-04   -0.30336E-04  2070   0.110E-01
   1 F= -.14859609E+04 E0= -.14859609E+04  d E =-.126974E-12
the core state eigenenergies are
   1-  1s  -2775.8834  2s   -253.9350  2p   -192.8230

       N       E                     dE             d eps       ncg     rms          rms(c)
DAV:  17    -0.146101686505E+04   -0.21334E-03   -0.26678E-03  3135   0.893E-02    0.979E-02
DAV:  18    -0.146101687837E+04   -0.13314E-04   -0.15333E-04  1740   0.367E-02
   1 F= -.14610169E+04 E0= -.14610169E+04  d E =-.735535E-19
```

The transitions use 1680 bands on a 3×2×2 mesh, and are amplified 300000 times. These are VASP's rows round the strongest, with the energy in eV on its own scale and ε₂ along xx, yy and zz, cut of the off-diagonal columns, which aren't used:

```
   2754.461052319167      0.008738017621      0.002542470705      0.000043459157
   2754.484214706094      0.051257670632      0.014910426021      0.000254685040
   2754.507377093022      0.200561160739      0.058315009693      0.000994308017
   2754.530539479950      0.540549777728      0.157029675971      0.002666456991
   2754.553701866878      1.066918923725      0.309433072014      0.005212072327
   2754.576864253806      1.664851135526      0.481726400949      0.008019561832
   2754.600026640733      2.115659121283      0.610781521546      0.010053674279
   2754.623189027661      2.080417011172      0.599663680962      0.009797815350
   2754.646351414588      1.466355328185      0.422274575036      0.006873334799
   2754.669513801516      0.703247152090      0.202403889564      0.003288607689
   2754.692676188444      0.223737729440      0.064368874506      0.001044907501
   2754.715838575372      0.046718904042      0.013436452101      0.000217998906
   2754.739000962300      0.006375683040      0.001833100266      0.000029729499
```

In the strongest row the mean of xx, yy and zz is 0.912, so before any further broadening σ = 2754.6 eV × (0.912/300000) × 2366 Å³/(ħc = 1973.3 eV Å) = 1 Mb, as 1 Å² is 100 Mb. The table's scale differs from the bands' by a constant, and on theirs that row is at 3.38 eV.

With the PAW file's arbitrary constant, the hole changes the energy by (-1461.017) − (-1485.961) = 24.944 eV, and the lowest empty level is at 3.348 eV. So on the scale with that constant, which isn't the photon's energy, the transitions begin at 28.292 eV. This site stands for Cl2, Cl4, Cl8, Cl14, Cl16, Cl17, Cl21, Cl26.

A hole in Cl33's 1s shell, on a 2×2×1 mesh. The settings with the hole are below, and then the last cycles without it and with it.

```
ENCUT = 450
LREAL = Auto
NBANDS = 338
ISMEAR = 0
SIGMA = 0.03
METAGGA = R2SCAN
ICORELEVEL = 2
CLNT = 1
CLN = 1
CLL = 0
CLZ = 1
NELECT = 648.0

       N       E                     dE             d eps       ncg     rms          rms(c)
DAV:   7    -0.148596237557E+04   -0.20399E-03   -0.22740E-03  3705   0.173E-01    0.866E-02
DAV:   8    -0.148596232281E+04    0.52762E-04   -0.30288E-04  2070   0.112E-01
   1 F= -.14859623E+04 E0= -.14859623E+04  d E =-.167214E-12
the core state eigenenergies are
   1-  1s  -2776.1230  2s   -254.1802  2p   -193.0677

       N       E                     dE             d eps       ncg     rms          rms(c)
DAV:  17    -0.146074901064E+04   -0.18402E-03   -0.33856E-03  3090   0.102E-01    0.937E-02
DAV:  18    -0.146074902558E+04   -0.14936E-04   -0.54966E-04  2880   0.454E-02
   1 F= -.14607490E+04 E0= -.14607490E+04  d E =-.102188E-13
```

The transitions use 1680 bands on a 3×2×2 mesh, and are amplified 300000 times. These are VASP's rows round the strongest, with the energy in eV on its own scale and ε₂ along xx, yy and zz, cut of the off-diagonal columns, which aren't used:

```
   2754.620254660993      0.002873227555      0.047812633348      0.015505072648
   2754.643395635440      0.010103623636      0.168016474574      0.054540329662
   2754.666536609887      0.024037455458      0.399224503857      0.129886990671
   2754.689677584333      0.041372915902      0.685246058900      0.224170839049
   2754.712818558780      0.058944015798      0.971289122998      0.321050470963
   2754.735959533226      0.077614721478      1.271650118678      0.425071616578
   2754.759100507673      0.088246889308      1.440531809116      0.484717892114
   2754.782241482120      0.074880446848      1.220103267825      0.411640131206
   2754.805382456566      0.043488665828      0.707885596548      0.239058937640
   2754.828523431013      0.016730245797      0.272125768903      0.091936436723
   2754.851664405459      0.004218699504      0.068575036749      0.023173119373
   2754.874805379906      0.000695037129      0.011290935946      0.003816150718
   2754.897946354353      0.000074742057      0.001213468549      0.000410197967
```

In the strongest row the mean of xx, yy and zz is 0.671, so before any further broadening σ = 2754.8 eV × (0.671/300000) × 2366 Å³/(ħc = 1973.3 eV Å) = 0.739 Mb, as 1 Å² is 100 Mb. The table's scale differs from the bands' by a constant, and on theirs that row is at 3.54 eV.

With the PAW file's arbitrary constant, the hole changes the energy by (-1460.749) − (-1485.962) = 25.213 eV, and the lowest empty level is at 3.478 eV. So on the scale with that constant, which isn't the photon's energy, the transitions begin at 28.691 eV. This site stands for Cl5, Cl18, Cl28, Cl33.

A hole in Zn1's 1s shell, on a 2×2×1 mesh. The settings with the hole are below, and then the last cycles without it and with it.

```
ENCUT = 450
LREAL = Auto
NBANDS = 338
ISMEAR = 0
SIGMA = 0.03
METAGGA = R2SCAN
ICORELEVEL = 2
CLNT = 2
CLN = 1
CLL = 0
CLZ = 1
NELECT = 648.0

       N       E                     dE             d eps       ncg     rms          rms(c)
DAV:   7    -0.148597262482E+04   -0.60225E-04   -0.15614E-03  4155   0.140E-01    0.678E-02
DAV:   8    -0.148597261082E+04    0.13998E-04   -0.17645E-04  1965   0.658E-02
   1 F= -.14859726E+04 E0= -.14859726E+04  d E =-.114983E-16
the core state eigenenergies are
  67-  1s  -9582.8533  2s  -1172.9543  2p  -1019.8709  3s   -131.8535  3p    -85.2538

       N       E                     dE             d eps       ncg     rms          rms(c)
DAV:  16    -0.158216956237E+04   -0.24926E-03   -0.30001E-03  3000   0.988E-02    0.658E-02
DAV:  17    -0.158216953876E+04    0.23613E-04   -0.12094E-04  1740   0.346E-02
   1 F= -.15821695E+04 E0= -.15821695E+04  d E =-.477165E-13
```

The transitions use 1680 bands on a 3×2×2 mesh, and are amplified 4e+06 times. These are VASP's rows round the strongest, with the energy in eV on its own scale and ε₂ along xx, yy and zz, cut of the off-diagonal columns, which aren't used:

```
   9531.658495768801      0.741193653918      0.078946593744      0.324362602786
   9531.682728604750      0.926966764513      0.111280236490      0.393075707630
   9531.706961440699      1.185746363046      0.186644947833      0.527315092307
   9531.731194276648      1.657380978983      0.351257498785      0.781650670239
   9531.755427112597      2.272553021707      0.607149656472      1.235375914141
   9531.779659948546      2.668988068503      0.843361414243      1.778742829311
   9531.803892784497      2.553302005704      0.926527191007      2.181660214584
   9531.828125620446      2.011367224247      0.831810494977      2.274547645285
   9531.852358456395      1.329238038048      0.612331854508      1.946614186048
   9531.876591292345      0.769601351900      0.357905584237      1.322046235275
   9531.900824128294      0.472450135007      0.175114342677      0.778497162815
   9531.925056964243      0.412135109709      0.108979392132      0.501653322721
   9531.949289800192      0.522746388934      0.141522706923      0.411784601466
```

In the strongest row the mean of xx, yy and zz is 1.89, so before any further broadening σ = 9531.8 eV × (1.89/4e+06) × 2366 Å³/(ħc = 1973.3 eV Å) = 0.539 Mb, as 1 Å² is 100 Mb. The table's scale differs from the bands' by a constant, and on theirs that row is at 6.86 eV.

With the PAW file's arbitrary constant, the hole changes the energy by (-1582.170) − (-1485.973) = -96.197 eV, and the lowest empty level is at 3.438 eV. So on the scale with that constant, which isn't the photon's energy, the transitions begin at -92.759 eV. This site stands for Zn1, Zn3.

A hole in Zn2's 1s shell, on a 2×2×1 mesh. The settings with the hole are below, and then the last cycles without it and with it.

```
ENCUT = 450
LREAL = Auto
NBANDS = 338
ISMEAR = 0
SIGMA = 0.03
METAGGA = R2SCAN
ICORELEVEL = 2
CLNT = 2
CLN = 1
CLL = 0
CLZ = 1
NELECT = 648.0

       N       E                     dE             d eps       ncg     rms          rms(c)
DAV:   7    -0.148597236226E+04   -0.38271E-04   -0.15850E-03  4230   0.144E-01    0.685E-02
DAV:   8    -0.148597235376E+04    0.85053E-05   -0.17108E-04  2025   0.604E-02
   1 F= -.14859724E+04 E0= -.14859724E+04  d E =-.883546E-17
the core state eigenenergies are
  67-  1s  -9582.9961  2s  -1173.0905  2p  -1020.0077  3s   -131.9859  3p    -85.3857

       N       E                     dE             d eps       ncg     rms          rms(c)
DAV:  17    -0.158200297965E+04   -0.14473E-03   -0.16577E-03  3090   0.742E-02    0.951E-02
DAV:  18    -0.158200296368E+04    0.15970E-04   -0.57047E-05  1740   0.243E-02
   1 F= -.15820030E+04 E0= -.15820030E+04  d E =-.263213E-16
```

The transitions use 1680 bands on a 3×2×2 mesh, and are amplified 4e+06 times. These are VASP's rows round the strongest, with the energy in eV on its own scale and ε₂ along xx, yy and zz, cut of the off-diagonal columns, which aren't used:

```
   9532.113352012453      0.560075946594      0.547806782836      0.260289526548
   9532.137585319733      0.836311911649      0.844159608510      0.183849629464
   9532.161818627015      0.922709284207      1.185455768008      0.175413576563
   9532.186051934295      0.736503350623      1.518418112891      0.194708424194
   9532.210285241576      0.493747382518      1.896315907672      0.229075681217
   9532.234518548858      0.413131182369      2.392611628982      0.287291532381
   9532.258751856138      0.463095274054      2.773207308699      0.338567772650
   9532.282985163418      0.456049717326      2.504459888327      0.309567902817
   9532.307218470698      0.318850220865      1.602964393020      0.199563328918
   9532.331451777980      0.163440886787      0.769586107356      0.098964437690
   9532.355685085260      0.091798036382      0.444815020853      0.065389329754
   9532.379918392540      0.083597616638      0.448980569102      0.074705146265
   9532.404151699822      0.075448907025      0.436734717822      0.080330139100
```

In the strongest row the mean of xx, yy and zz is 1.19, so before any further broadening σ = 9532.3 eV × (1.19/4e+06) × 2366 Å³/(ħc = 1973.3 eV Å) = 0.34 Mb, as 1 Å² is 100 Mb. The table's scale differs from the bands' by a constant, and on theirs that row is at 7.31 eV.

With the PAW file's arbitrary constant, the hole changes the energy by (-1582.003) − (-1485.972) = -96.031 eV, and the lowest empty level is at 3.229 eV. So on the scale with that constant, which isn't the photon's energy, the transitions begin at -92.802 eV. This site stands for Zn2.

### DyZnBi2Cl11, polymorph F3, ordering F3-1

Within 0.02 Å its space group is P1, and its cell of 45 atoms has these vectors in Å, which fix x, y and z: a₁ = (6.2788, 0.0334, -0.0106); a₂ = (2.4868, 10.9001, -0.0422); a₃ = (1.7497, 4.3379, 17.2618). Each atom's number in VASP's tables for this cell (a supercell has its own), its site and its fractional coordinates are:

(This output is printed above, under “Field gradients at the nuclei of DyZnBi2Cl11, polymorph F3”.)

(This table is printed above, under “Field gradients at the nuclei of DyZnBi2Cl11, polymorph F3”.)

Its holes are made in a supercell of 90 atoms, in which a hole's images lie at least 11.5 Å away. The electron leaves the cell, whose charge a uniform background cancels.

With this electronic permittivity, from r²SCAN for independent particles, the images' energy is 0.340 eV.

```
  frequency dependent      REAL DIELECTRIC FUNCTION (independent particle, no local field effects) density-density
     E(ev)        X           Y           Z
  ------------------------------------------------
    0.000000    4.086538    4.481819    4.202033
```

Only the diagonal is shown and used.

A hole in Cl1's 1s shell, on a 2×2×1 mesh. The settings with the hole are below, and then the last cycles without it and with it.

```
ENCUT = 450
LREAL = Auto
NBANDS = 338
ISMEAR = 0
SIGMA = 0.03
METAGGA = R2SCAN
ICORELEVEL = 2
CLNT = 1
CLN = 1
CLL = 0
CLZ = 1
NELECT = 648.0

       N       E                     dE             d eps       ncg     rms          rms(c)
DAV:   7    -0.148607706209E+04   -0.21900E-03   -0.23177E-03  3705   0.203E-01    0.896E-02
DAV:   8    -0.148607699789E+04    0.64200E-04   -0.34498E-04  2085   0.132E-01
   1 F= -.14860770E+04 E0= -.14860770E+04  d E =-.196421E-18
the core state eigenenergies are
   1-  1s  -2775.9011  2s   -253.9182  2p   -192.8094

       N       E                     dE             d eps       ncg     rms          rms(c)
DAV:  17    -0.146133360911E+04   -0.31864E-03   -0.46114E-03  3000   0.116E-01    0.134E-01
DAV:  18    -0.146133361166E+04   -0.25520E-05   -0.34091E-04  2265   0.524E-02
   1 F= -.14613336E+04 E0= -.14613336E+04  d E =-.193561E-13
```

The transitions use 1680 bands on a 3×2×2 mesh, and are amplified 300000 times. These are VASP's rows round the strongest, with the energy in eV on its own scale and ε₂ along xx, yy and zz, cut of the off-diagonal columns, which aren't used:

```
   2754.838738086714      0.001160841622      0.001243349106      0.000015922522
   2754.861822413991      0.001206519646      0.008476623440      0.000103308612
   2754.884906741268      0.008024272345      0.061040234081      0.000723914470
   2754.907991068544      0.037194218813      0.290132410975      0.003329347984
   2754.931075395821      0.112968328212      0.907869033930      0.010009025018
   2754.954159723097      0.224894784557      1.872704584110      0.019673815249
   2754.977244050374      0.293706043303      2.549922476719      0.025292666319
   2755.000328377650      0.251878338756      2.294894810759      0.021276036137
   2755.023412704927      0.142006870516      1.366703586640      0.011716582477
   2755.046497032204      0.052701218645      0.539071333231      0.004226850320
   2755.069581359480      0.012893018306      0.140904022443      0.001004238749
   2755.092665686757      0.002102391027      0.024479974259      0.000239008511
   2755.115750014033      0.000466788328      0.003655845640      0.001004463788
```

In the strongest row the mean of xx, yy and zz is 0.956, so before any further broadening σ = 2755.0 eV × (0.956/300000) × 2362 Å³/(ħc = 1973.3 eV Å) = 1.05 Mb, as 1 Å² is 100 Mb. The table's scale differs from the bands' by a constant, and on theirs that row is at 3.76 eV.

With the PAW file's arbitrary constant, the hole changes the energy by (-1461.334) − (-1486.077) = 24.743 eV, and the lowest empty level is at 3.347 eV. So on the scale with that constant, which isn't the photon's energy, the transitions begin at 28.091 eV. This site stands for Cl1, Cl6, Cl10, Cl14, Cl21, Cl23, Cl24, Cl28.

A hole in Cl3's 1s shell, on a 2×2×1 mesh. The settings with the hole are below, and then the last cycles without it and with it.

```
ENCUT = 450
LREAL = Auto
NBANDS = 338
ISMEAR = 0
SIGMA = 0.03
METAGGA = R2SCAN
ICORELEVEL = 2
CLNT = 1
CLN = 1
CLL = 0
CLZ = 1
NELECT = 648.0

       N       E                     dE             d eps       ncg     rms          rms(c)
DAV:   7    -0.148607405659E+04   -0.21743E-03   -0.22822E-03  3705   0.203E-01    0.884E-02
DAV:   8    -0.148607399378E+04    0.62809E-04   -0.34151E-04  2085   0.131E-01
   1 F= -.14860740E+04 E0= -.14860740E+04  d E =-.204712E-18
the core state eigenenergies are
   1-  1s  -2775.4727  2s   -253.4850  2p   -192.3766

       N       E                     dE             d eps       ncg     rms          rms(c)
DAV:  14    -0.146148408467E+04   -0.24793E-03   -0.96219E-03  3555   0.240E-01    0.208E-01
DAV:  15    -0.146148417004E+04   -0.85366E-04   -0.74401E-04  3015   0.621E-02
   1 F= -.14614842E+04 E0= -.14614842E+04  d E =-.632975E-12
```

The transitions use 1680 bands on a 3×2×2 mesh, and are amplified 300000 times. These are VASP's rows round the strongest, with the energy in eV on its own scale and ε₂ along xx, yy and zz, cut of the off-diagonal columns, which aren't used:

```
   2754.237144145191      0.001106417897      0.000143303744      0.006374928268
   2754.260218780824      0.009965807002      0.001290840012      0.057412406761
   2754.283293416457      0.058649515320      0.007597059691      0.337827702660
   2754.306368052090      0.225513716973      0.029212909883      1.298798453456
   2754.329442687723      0.566547024026      0.073393594580      3.262444844282
   2754.352517323357      0.929932207923      0.120474029771      5.354234660422
   2754.375591958990      0.997279271564      0.129204761830      5.741195158105
   2754.398666594623      0.698763652656      0.090533905913      4.022126898816
   2754.421741230256      0.319881893494      0.041446655676      1.841007807292
   2754.444815865890      0.095673721583      0.012396841906      0.550553769565
   2754.467890501523      0.018695502921      0.002422555857      0.107568704973
   2754.490965137156      0.002386826927      0.000309296877      0.013731313036
   2754.514039772790      0.000199086502      0.000025799667      0.001145185825
```

In the strongest row the mean of xx, yy and zz is 2.29, so before any further broadening σ = 2754.4 eV × (2.29/300000) × 2362 Å³/(ħc = 1973.3 eV Å) = 2.52 Mb, as 1 Å² is 100 Mb. The table's scale differs from the bands' by a constant, and on theirs that row is at 3.16 eV.

With the PAW file's arbitrary constant, the hole changes the energy by (-1461.484) − (-1486.074) = 24.590 eV, and the lowest empty level is at 3.148 eV. So on the scale with that constant, which isn't the photon's energy, the transitions begin at 27.738 eV. This site stands for Cl3.

A hole in Cl12's 1s shell, on a 2×2×1 mesh. The settings with the hole are below, and then the last cycles without it and with it.

```
ENCUT = 450
LREAL = Auto
NBANDS = 338
ISMEAR = 0
SIGMA = 0.03
METAGGA = R2SCAN
ICORELEVEL = 2
CLNT = 1
CLN = 1
CLL = 0
CLZ = 1
NELECT = 648.0

       N       E                     dE             d eps       ncg     rms          rms(c)
DAV:   7    -0.148607193422E+04   -0.22294E-03   -0.23163E-03  3705   0.203E-01    0.889E-02
DAV:   8    -0.148607186853E+04    0.65691E-04   -0.34754E-04  2085   0.131E-01
   1 F= -.14860719E+04 E0= -.14860719E+04  d E =-.225285E-18
the core state eigenenergies are
   1-  1s  -2776.2214  2s   -254.2394  2p   -193.1302

       N       E                     dE             d eps       ncg     rms          rms(c)
DAV:  14    -0.146044669301E+04    0.12432E-03   -0.26037E-03  3990   0.108E-01    0.259E-01
DAV:  15    -0.146044661736E+04    0.75652E-04   -0.58625E-04  2940   0.651E-02
   1 F= -.14604466E+04 E0= -.14604466E+04  d E =-.210249E-17
```

The transitions use 1680 bands on a 3×2×2 mesh, and are amplified 300000 times. These are VASP's rows round the strongest, with the energy in eV on its own scale and ε₂ along xx, yy and zz, cut of the off-diagonal columns, which aren't used:

```
   2755.232245305117      0.000435896112      0.001694765695      0.001817571177
   2755.255316365459      0.003062644829      0.012019513066      0.012880617166
   2755.278387425802      0.014521707748      0.057862431223      0.061933607932
   2755.301458486144      0.047285073980      0.192872295407      0.206047588709
   2755.324529546487      0.108559317025      0.457610756521      0.487449870888
   2755.347600606829      0.181559557343      0.796404658625      0.845040722566
   2755.370671667171      0.227270476858      1.037204025839      1.095850446182
   2755.393742727514      0.214195161787      1.010277978708      1.063535325099
   2755.416813787856      0.149400382897      0.724171086519      0.760821232163
   2755.439884848199      0.075685541354      0.377406706508      0.396818283359
   2755.462955908542      0.029362487413      0.146705970067      0.155468688271
   2755.486026968884      0.012933484734      0.049775826158      0.054142320790
   2755.509098029226      0.010729119547      0.022072717906      0.024393632253
```

In the strongest row the mean of xx, yy and zz is 0.787, so before any further broadening σ = 2755.4 eV × (0.787/300000) × 2362 Å³/(ħc = 1973.3 eV Å) = 0.865 Mb, as 1 Å² is 100 Mb. The table's scale differs from the bands' by a constant, and on theirs that row is at 4.15 eV.

With the PAW file's arbitrary constant, the hole changes the energy by (-1460.447) − (-1486.072) = 25.625 eV, and the lowest empty level is at 4.125 eV. So on the scale with that constant, which isn't the photon's energy, the transitions begin at 29.750 eV. This site stands for Cl12, Cl20, Cl25, Cl31.

A hole in Cl17's 1s shell, on a 2×2×1 mesh. The settings with the hole are below, and then the last cycles without it and with it.

```
ENCUT = 450
LREAL = Auto
NBANDS = 338
ISMEAR = 0
SIGMA = 0.03
METAGGA = R2SCAN
ICORELEVEL = 2
CLNT = 1
CLN = 1
CLL = 0
CLZ = 1
NELECT = 648.0

       N       E                     dE             d eps       ncg     rms          rms(c)
DAV:   7    -0.148607648881E+04   -0.21877E-03   -0.22999E-03  3705   0.204E-01    0.891E-02
DAV:   8    -0.148607642445E+04    0.64364E-04   -0.34491E-04  2085   0.132E-01
   1 F= -.14860764E+04 E0= -.14860764E+04  d E =-.183683E-18
the core state eigenenergies are
   1-  1s  -2775.7257  2s   -253.7640  2p   -192.6532

       N       E                     dE             d eps       ncg     rms          rms(c)
DAV:  17    -0.146136506842E+04   -0.11196E-03   -0.31675E-03  3030   0.101E-01    0.135E-01
DAV:  18    -0.146136505698E+04    0.11433E-04   -0.40509E-04  2550   0.626E-02
   1 F= -.14613651E+04 E0= -.14613651E+04  d E =-.391213E-24
```

The transitions use 1680 bands on a 3×2×2 mesh, and are amplified 300000 times. These are VASP's rows round the strongest, with the energy in eV on its own scale and ε₂ along xx, yy and zz, cut of the off-diagonal columns, which aren't used:

```
   2754.584817321443      0.000207529194      0.002993255555      0.001324483877
   2754.607943822946      0.001605902983      0.023049518958      0.010178638972
   2754.631070324449      0.008386166269      0.119411336022      0.052543815667
   2754.654196825952      0.030222030844      0.425090263012      0.185964510380
   2754.677323327455      0.077206730192      1.067926982869      0.463318750183
   2754.700449828958      0.142783254341      1.937455450598      0.832265283231
   2754.723576330461      0.191661100958      2.554555590323      1.086879319641
   2754.746702831964      0.183481753858      2.412180402920      1.018579453333
   2754.769829333467      0.121970366651      1.589065647151      0.667629794391
   2754.792955834970      0.054963480754      0.712225630753      0.298337255752
   2754.816082336473      0.016510943932      0.213298599265      0.089198543840
   2754.839208837976      0.003272944607      0.042209892372      0.017636242618
   2754.862335339479      0.000425700782      0.005484756692      0.002290655309
```

In the strongest row the mean of xx, yy and zz is 1.28, so before any further broadening σ = 2754.7 eV × (1.28/300000) × 2362 Å³/(ħc = 1973.3 eV Å) = 1.4 Mb, as 1 Å² is 100 Mb. The table's scale differs from the bands' by a constant, and on theirs that row is at 3.51 eV.

With the PAW file's arbitrary constant, the hole changes the energy by (-1461.365) − (-1486.076) = 24.711 eV, and the lowest empty level is at 3.486 eV. So on the scale with that constant, which isn't the photon's energy, the transitions begin at 28.197 eV. This site stands for Cl4, Cl8, Cl13, Cl15, Cl17, Cl22, Cl27.

A hole in Cl18's 1s shell, on a 2×2×1 mesh. The settings with the hole are below, and then the last cycles without it and with it.

```
ENCUT = 450
LREAL = Auto
NBANDS = 338
ISMEAR = 0
SIGMA = 0.03
METAGGA = R2SCAN
ICORELEVEL = 2
CLNT = 1
CLN = 1
CLL = 0
CLZ = 1
NELECT = 648.0

       N       E                     dE             d eps       ncg     rms          rms(c)
DAV:   7    -0.148607840356E+04   -0.21497E-03   -0.22784E-03  3705   0.201E-01    0.886E-02
DAV:   8    -0.148607834116E+04    0.62399E-04   -0.33692E-04  2085   0.129E-01
   1 F= -.14860783E+04 E0= -.14860783E+04  d E =-.157884E-18
the core state eigenenergies are
   1-  1s  -2775.7295  2s   -253.7909  2p   -192.6779

       N       E                     dE             d eps       ncg     rms          rms(c)
DAV:  17    -0.146111483840E+04    0.12679E-03   -0.17682E-03  3090   0.957E-02    0.145E-01
DAV:  18    -0.146111482623E+04    0.12168E-04   -0.63915E-04  2865   0.722E-02
   1 F= -.14611148E+04 E0= -.14611148E+04  d E =-.389578E-16
```

The transitions use 1680 bands on a 3×2×2 mesh, and are amplified 300000 times. These are VASP's rows round the strongest, with the energy in eV on its own scale and ε₂ along xx, yy and zz, cut of the off-diagonal columns, which aren't used:

```
   2757.425875424197      0.176076138575      0.047313183566      0.080859378520
   2757.449035907378      0.239768963493      0.041347455040      0.094247912318
   2757.472196390559      0.245996944178      0.034560536955      0.121024255262
   2757.495356873741      0.198895820616      0.034845254882      0.247204885276
   2757.518517356922      0.169199871931      0.057785776967      0.626452673553
   2757.541677840103      0.203133628606      0.103045829732      1.259820895650
   2757.564838323285      0.251366077943      0.137074408466      1.759905164327
   2757.587998806466      0.234949056071      0.125549724453      1.676610065385
   2757.611159289647      0.152968816979      0.078954454869      1.091774882225
   2757.634319772828      0.068546805697      0.034532821960      0.487858995383
   2757.657480256009      0.021122913078      0.010683860264      0.149910716597
   2757.680640739190      0.004475490329      0.002377319024      0.031697105836
   2757.703801222372      0.000652342013      0.000384973886      0.004615972977
```

In the strongest row the mean of xx, yy and zz is 0.716, so before any further broadening σ = 2757.6 eV × (0.716/300000) × 2362 Å³/(ħc = 1973.3 eV Å) = 0.788 Mb, as 1 Å² is 100 Mb. The table's scale differs from the bands' by a constant, and on theirs that row is at 6.35 eV.

With the PAW file's arbitrary constant, the hole changes the energy by (-1461.115) − (-1486.078) = 24.964 eV, and the lowest empty level is at 3.948 eV. So on the scale with that constant, which isn't the photon's energy, the transitions begin at 28.912 eV. This site stands for Cl7, Cl18, Cl26.

A hole in Cl29's 1s shell, on a 2×2×1 mesh. The settings with the hole are below, and then the last cycles without it and with it.

```
ENCUT = 450
LREAL = Auto
NBANDS = 338
ISMEAR = 0
SIGMA = 0.03
METAGGA = R2SCAN
ICORELEVEL = 2
CLNT = 1
CLN = 1
CLL = 0
CLZ = 1
NELECT = 648.0

       N       E                     dE             d eps       ncg     rms          rms(c)
DAV:   7    -0.148607700568E+04   -0.21459E-03   -0.22936E-03  3705   0.201E-01    0.881E-02
DAV:   8    -0.148607694463E+04    0.61045E-04   -0.34110E-04  2085   0.130E-01
   1 F= -.14860769E+04 E0= -.14860769E+04  d E =-.132995E-18
the core state eigenenergies are
   1-  1s  -2776.3101  2s   -254.3561  2p   -193.2447

       N       E                     dE             d eps       ncg     rms          rms(c)
DAV:  17    -0.146079572234E+04   -0.96224E-04   -0.21631E-03  3675   0.107E-01    0.103E-01
DAV:  18    -0.146079573447E+04   -0.12130E-04   -0.12056E-04  1890   0.250E-02
   1 F= -.14607957E+04 E0= -.14607957E+04  d E =-.110287E-18
```

The transitions use 1680 bands on a 3×2×2 mesh, and are amplified 300000 times. These are VASP's rows round the strongest, with the energy in eV on its own scale and ε₂ along xx, yy and zz, cut of the off-diagonal columns, which aren't used:

```
   2754.297823477172      0.000771341160      0.000139506546      0.003950010052
   2754.320958806674      0.006020075289      0.001087012992      0.030768399865
   2754.344094136175      0.031684389900      0.005706599876      0.161449686652
   2754.367229465677      0.114304698814      0.020513294235      0.579951840241
   2754.390364795178      0.287484173330      0.051358744972      1.450718119843
   2754.413500124680      0.509897855308      0.090642289287      2.557826668186
   2754.436635454181      0.638043364766      0.112898855902      3.182923877975
   2754.459770783682      0.557168822136      0.098222341456      2.767066675821
   2754.482906113184      0.333889553515      0.058704843359      1.652906151227
   2754.506041442686      0.135062434422      0.023705681033      0.667224721193
   2754.529176772187      0.036407015742      0.006383192819      0.179622891961
   2754.552312101689      0.006482348943      0.001135816063      0.031957595854
   2754.575447431190      0.000758171500      0.000132794716      0.003736051288
```

In the strongest row the mean of xx, yy and zz is 1.31, so before any further broadening σ = 2754.4 eV × (1.31/300000) × 2362 Å³/(ħc = 1973.3 eV Å) = 1.44 Mb, as 1 Å² is 100 Mb. The table's scale differs from the bands' by a constant, and on theirs that row is at 3.22 eV.

With the PAW file's arbitrary constant, the hole changes the energy by (-1460.796) − (-1486.077) = 25.281 eV, and the lowest empty level is at 3.200 eV. So on the scale with that constant, which isn't the photon's energy, the transitions begin at 28.481 eV. This site stands for Cl2, Cl11, Cl16, Cl19, Cl29.

A hole in Cl30's 1s shell, on a 2×2×1 mesh. The settings with the hole are below, and then the last cycles without it and with it.

```
ENCUT = 450
LREAL = Auto
NBANDS = 338
ISMEAR = 0
SIGMA = 0.03
METAGGA = R2SCAN
ICORELEVEL = 2
CLNT = 1
CLN = 1
CLL = 0
CLZ = 1
NELECT = 648.0

       N       E                     dE             d eps       ncg     rms          rms(c)
DAV:   7    -0.148607626197E+04   -0.22269E-03   -0.23253E-03  3705   0.206E-01    0.895E-02
DAV:   8    -0.148607619432E+04    0.67659E-04   -0.34695E-04  2085   0.133E-01
   1 F= -.14860762E+04 E0= -.14860762E+04  d E =-.275322E-18
the core state eigenenergies are
   1-  1s  -2776.2310  2s   -254.2619  2p   -193.1518

       N       E                     dE             d eps       ncg     rms          rms(c)
DAV:  17    -0.146083099002E+04   -0.11887E-04   -0.17175E-03  3210   0.110E-01    0.101E-01
DAV:  18    -0.146083098415E+04    0.58667E-05   -0.40069E-04  2490   0.559E-02
   1 F= -.14608310E+04 E0= -.14608310E+04  d E =-.318494E-12
```

The transitions use 1680 bands on a 3×2×2 mesh, and are amplified 300000 times. These are VASP's rows round the strongest, with the energy in eV on its own scale and ε₂ along xx, yy and zz, cut of the off-diagonal columns, which aren't used:

```
   2755.038642162659      0.012874496243      0.041587787096      0.003510390519
   2755.061735395207      0.046957424739      0.110674576427      0.015589806577
   2755.084828627754      0.132010015315      0.230518845798      0.047422568842
   2755.107921860301      0.279688485222      0.376489676651      0.097871402381
   2755.131015092849      0.466040544918      0.473165841582      0.140061768238
   2755.154108325396      0.665452912175      0.472193317310      0.149189452925
   2755.177201557944      0.828172830770      0.418403564145      0.132789659761
   2755.200294790491      0.821522635180      0.349875731019      0.104932086642
   2755.223388023039      0.590058756932      0.247489009397      0.068351372737
   2755.246481255586      0.291452308408      0.128814148619      0.032866860504
   2755.269574488133      0.096980038356      0.045968859714      0.010948882190
   2755.292667720681      0.021683649915      0.011267766316      0.002546327829
   2755.315760953229      0.003847416271      0.003517244246      0.000861199929
```

In the strongest row the mean of xx, yy and zz is 0.46, so before any further broadening σ = 2755.2 eV × (0.46/300000) × 2362 Å³/(ħc = 1973.3 eV Å) = 0.506 Mb, as 1 Å² is 100 Mb. The table's scale differs from the bands' by a constant, and on theirs that row is at 3.96 eV.

With the PAW file's arbitrary constant, the hole changes the energy by (-1460.831) − (-1486.076) = 25.245 eV, and the lowest empty level is at 3.381 eV. So on the scale with that constant, which isn't the photon's energy, the transitions begin at 28.626 eV. This site stands for Cl9, Cl30, Cl32.

A hole in Cl33's 1s shell, on a 2×2×1 mesh. The settings with the hole are below, and then the last cycles without it and with it.

```
ENCUT = 450
LREAL = Auto
NBANDS = 338
ISMEAR = 0
SIGMA = 0.03
METAGGA = R2SCAN
ICORELEVEL = 2
CLNT = 1
CLN = 1
CLL = 0
CLZ = 1
NELECT = 648.0

       N       E                     dE             d eps       ncg     rms          rms(c)
DAV:   7    -0.148607750064E+04   -0.21701E-03   -0.22685E-03  3705   0.202E-01    0.879E-02
DAV:   8    -0.148607743791E+04    0.62730E-04   -0.33870E-04  2085   0.130E-01
   1 F= -.14860774E+04 E0= -.14860774E+04  d E =-.139737E-18
the core state eigenenergies are
   1-  1s  -2776.0988  2s   -254.1552  2p   -193.0427

       N       E                     dE             d eps       ncg     rms          rms(c)
DAV:  17    -0.146085177537E+04   -0.14277E-03   -0.29865E-03  3195   0.105E-01    0.794E-02
DAV:  18    -0.146085178856E+04   -0.13190E-04   -0.38845E-04  2430   0.415E-02
   1 F= -.14608518E+04 E0= -.14608518E+04  d E =-.107364E-10
```

The transitions use 1680 bands on a 3×2×2 mesh, and are amplified 300000 times. These are VASP's rows round the strongest, with the energy in eV on its own scale and ε₂ along xx, yy and zz, cut of the off-diagonal columns, which aren't used:

```
   2757.030658638503      0.346540853334      0.069736246002      0.378635860801
   2757.053811364101      0.217754797102      0.100720318483      0.235284021772
   2757.076964089700      0.119662769883      0.188013622785      0.135107928028
   2757.100116815299      0.069036325257      0.384415774952      0.086190009390
   2757.123269540898      0.050800118673      0.757825274618      0.065482965704
   2757.146422266497      0.051538390866      1.272357217840      0.065769558309
   2757.169574992096      0.057497990487      1.625866150088      0.091620790262
   2757.192727717695      0.058910326291      1.473882469409      0.155171594268
   2757.215880443294      0.061190302969      0.922876715833      0.275731891814
   2757.239033168893      0.076506991224      0.415856801798      0.448193481686
   2757.262185894491      0.102691187794      0.173670812818      0.604696527339
   2757.285338620090      0.118512097965      0.104717723922      0.638079349333
   2757.308491345689      0.106071863653      0.080058936226      0.508166785502
```

In the strongest row the mean of xx, yy and zz is 0.592, so before any further broadening σ = 2757.2 eV × (0.592/300000) × 2362 Å³/(ħc = 1973.3 eV Å) = 0.651 Mb, as 1 Å² is 100 Mb. The table's scale differs from the bands' by a constant, and on theirs that row is at 5.95 eV.

With the PAW file's arbitrary constant, the hole changes the energy by (-1460.852) − (-1486.077) = 25.226 eV, and the lowest empty level is at 3.732 eV. So on the scale with that constant, which isn't the photon's energy, the transitions begin at 28.958 eV. This site stands for Cl5, Cl33.

A hole in Zn3's 1s shell, on a 2×2×1 mesh. The settings with the hole are below, and then the last cycles without it and with it.

```
ENCUT = 450
LREAL = Auto
NBANDS = 338
ISMEAR = 0
SIGMA = 0.03
METAGGA = R2SCAN
ICORELEVEL = 2
CLNT = 2
CLN = 1
CLL = 0
CLZ = 1
NELECT = 648.0

       N       E                     dE             d eps       ncg     rms          rms(c)
DAV:   7    -0.148608792941E+04   -0.10639E-03   -0.17268E-03  4125   0.155E-01    0.661E-02
DAV:   8    -0.148608790782E+04    0.21588E-04   -0.21168E-04  2085   0.807E-02
   1 F= -.14860879E+04 E0= -.14860879E+04  d E =-.248492E-16
the core state eigenenergies are
  67-  1s  -9582.8906  2s  -1172.9934  2p  -1019.9099  3s   -131.8882  3p    -85.2881

       N       E                     dE             d eps       ncg     rms          rms(c)
DAV:  18    -0.158224095486E+04    0.90070E-04   -0.28331E-04  2085   0.615E-02    0.950E-02
DAV:  19    -0.158224093932E+04    0.15547E-04   -0.16550E-04  1815   0.450E-02
   1 F= -.15822409E+04 E0= -.15822409E+04  d E =-.313993E-20
```

The transitions use 1680 bands on a 3×2×2 mesh, and are amplified 4e+06 times. These are VASP's rows round the strongest, with the energy in eV on its own scale and ε₂ along xx, yy and zz, cut of the off-diagonal columns, which aren't used:

```
   9531.220506736689      0.019355887372      0.458618966427      0.077990793633
   9531.244744428028      0.016495627700      0.167448818092      0.217300660490
   9531.268982119369      0.040919289496      0.099072523980      0.663412693391
   9531.293219810708      0.110249649111      0.151426902791      1.722838911120
   9531.317457502049      0.230859614354      0.252978718595      3.489937348242
   9531.341695193390      0.345576317375      0.332035511594      5.126128297637
   9531.365932884730      0.356918625955      0.314968719242      5.227516840523
   9531.390170576071      0.255251089140      0.213884074815      3.643740031082
   9531.414408267410      0.142465492217      0.124214781260      1.792771187027
   9531.438645958751      0.097208790650      0.113046436111      0.788880393846
   9531.462883650091      0.106514848134      0.167097564411      0.551793801049
   9531.487121341432      0.119141591572      0.221333290367      0.545127741493
   9531.511359032773      0.103357453340      0.213812698028      0.446217192987
```

In the strongest row the mean of xx, yy and zz is 1.97, so before any further broadening σ = 9531.4 eV × (1.97/4e+06) × 2362 Å³/(ħc = 1973.3 eV Å) = 0.561 Mb, as 1 Å² is 100 Mb. The table's scale differs from the bands' by a constant, and on theirs that row is at 6.42 eV.

With the PAW file's arbitrary constant, the hole changes the energy by (-1582.241) − (-1486.088) = -96.153 eV, and the lowest empty level is at 3.490 eV. So on the scale with that constant, which isn't the photon's energy, the transitions begin at -92.663 eV. This site stands for Zn1, Zn2, Zn3.

### BiCl3, a competing phase

Within 0.02 Å its space group is Pnma, and its cell of 16 atoms has these vectors in Å, which fix x, y and z: a₁ = (0.0000, 0.0000, 6.2556); a₂ = (7.5126, 0.0000, 0.0000); a₃ = (0.0000, 8.8469, 0.0000). Each atom's number in VASP's tables for this cell (a supercell has its own), its site and its fractional coordinates are:

(This output is printed above, under “Field gradients at the nuclei of DyZnBi2Cl11, polymorph F3”.)

(This table is printed above, under “Field gradients at the nuclei of DyZnBi2Cl11, polymorph F3”.)

Its holes are made in a supercell of 32 atoms, in which a hole's images lie at least 9.8 Å away. The electron leaves the cell, whose charge a uniform background cancels.

With this electronic permittivity, from r²SCAN for independent particles, the images' energy is 0.436 eV.

(This output is printed above, under “Core-level photoemission of DyZnBi2Cl11, polymorph F3”.)

A hole in Cl1's 1s shell, on a 2×2×2 mesh. The settings with the hole are below, and then the last cycles without it and with it.

```
ENCUT = 450
LREAL = Auto
NBANDS = 112
ISMEAR = 0
SIGMA = 0.03
METAGGA = R2SCAN
ICORELEVEL = 2
CLNT = 1
CLN = 1
CLL = 0
CLZ = 1
NELECT = 208.0

       N       E                     dE             d eps       ncg     rms          rms(c)
DAV:   6    -0.648918528722E+03    0.32156E-04   -0.48088E-04  2192   0.530E-02    0.416E-02
DAV:   7    -0.648918542251E+03   -0.13529E-04   -0.39853E-05  1080   0.191E-02
   1 F= -.64891854E+03 E0= -.64891854E+03  d E =-.152663E-13
the core state eigenenergies are
   1-  1s  -2774.9974  2s   -253.0308  2p   -191.9206

       N       E                     dE             d eps       ncg     rms          rms(c)
DAV:  12    -0.625256628127E+03   -0.85140E-04   -0.14049E-03  2360   0.110E-01    0.191E-01
DAV:  13    -0.625256600971E+03    0.27156E-04   -0.25811E-04  1688   0.472E-02
   1 F= -.62525660E+03 E0= -.62525660E+03  d E =-.894284E-13
```

The transitions use 576 bands on a 3×3×3 mesh, and are amplified 300000 times. These are VASP's rows round the strongest, with the energy in eV on its own scale and ε₂ along xx, yy and zz, cut of the off-diagonal columns, which aren't used:

```
   2755.678045093461      0.353701007834      0.259329603493      0.051603510329
   2755.700843964771      0.837226156240      0.590484677920      0.125939659670
   2755.723642836080      1.510752027940      1.032227110290      0.232369349432
   2755.746441707390      2.252707226950      1.522998462308      0.347704875706
   2755.769240578700      3.000797020399      2.047653529538      0.456764761590
   2755.792039450010      3.664829042298      2.517115954403      0.551444848328
   2755.814838321319      3.902575124843      2.656751471094      0.590405362683
   2755.837637192629      3.328245358620      2.226751119286      0.512496850323
   2755.860436063939      2.119386244189      1.393546323930      0.333220495134
   2755.883234935249      0.964891892817      0.625305191158      0.154672444102
   2755.906033806558      0.306267542542      0.196127852825      0.049920615587
   2755.928832677868      0.066737911247      0.042302449310      0.011031746615
   2755.951631549178      0.009880691575      0.006205816514      0.001652777915
```

In the strongest row the mean of xx, yy and zz is 2.38, so before any further broadening σ = 2755.8 eV × (2.38/300000) × 832 Å³/(ħc = 1973.3 eV Å) = 0.923 Mb, as 1 Å² is 100 Mb. The table's scale differs from the bands' by a constant, and on theirs that row is at 4.60 eV.

With the PAW file's arbitrary constant, the hole changes the energy by (-625.257) − (-648.919) = 23.662 eV, and the lowest empty level is at 4.506 eV. So on the scale with that constant, which isn't the photon's energy, the transitions begin at 28.168 eV. This site stands for Cl1.

A hole in Cl2's 1s shell, on a 2×2×2 mesh. The settings with the hole are below, and then the last cycles without it and with it.

```
ENCUT = 450
LREAL = Auto
NBANDS = 112
ISMEAR = 0
SIGMA = 0.03
METAGGA = R2SCAN
ICORELEVEL = 2
CLNT = 1
CLN = 1
CLL = 0
CLZ = 1
NELECT = 208.0

       N       E                     dE             d eps       ncg     rms          rms(c)
DAV:   6    -0.648916983429E+03    0.32086E-04   -0.49038E-04  1680   0.525E-02    0.408E-02
DAV:   7    -0.648916996760E+03   -0.13331E-04   -0.41143E-05   816   0.192E-02
   1 F= -.64891700E+03 E0= -.64891700E+03  d E =-.146538E-13
the core state eigenenergies are
   1-  1s  -2774.9833  2s   -253.0211  2p   -191.9104

       N       E                     dE             d eps       ncg     rms          rms(c)
DAV:  14    -0.625172065501E+03   -0.40702E-04   -0.12095E-04  1144   0.332E-02    0.356E-02
DAV:  15    -0.625172094140E+03   -0.28640E-04   -0.67568E-05   896   0.275E-02
   1 F= -.62517209E+03 E0= -.62517209E+03  d E =-.517244E-13
```

The transitions use 576 bands on a 3×3×3 mesh, and are amplified 300000 times. These are VASP's rows round the strongest, with the energy in eV on its own scale and ε₂ along xx, yy and zz, cut of the off-diagonal columns, which aren't used:

```
   2755.395499065645      0.024999407010      0.000053078583      0.301365662342
   2755.418304651735      0.068197061358      0.000203175473      0.825709677579
   2755.441110237825      0.151061334755      0.000521480493      1.827483704193
   2755.463915823915      0.280303041277      0.000922933118      3.343168371111
   2755.486721410005      0.452671935083      0.001210162800      5.222117923626
   2755.509526996095      0.652170887677      0.001341497084      7.196870911060
   2755.532332582185      0.805534164953      0.001390274119      8.561132175756
   2755.555138168275      0.786157300549      0.001270589245      8.160791222405
   2755.577943754365      0.567955209716      0.000904499481      5.817871203622
   2755.600749340455      0.293086659518      0.000465557060      2.978474341073
   2755.623554926545      0.106006618169      0.000168098489      1.071563370349
   2755.646360512635      0.026532093014      0.000041997352      0.267167234735
   2755.669166098725      0.004546055303      0.000007190216      0.045646678118
```

In the strongest row the mean of xx, yy and zz is 3.12, so before any further broadening σ = 2755.5 eV × (3.12/300000) × 832 Å³/(ħc = 1973.3 eV Å) = 1.21 Mb, as 1 Å² is 100 Mb. The table's scale differs from the bands' by a constant, and on theirs that row is at 4.32 eV.

With the PAW file's arbitrary constant, the hole changes the energy by (-625.172) − (-648.917) = 23.745 eV, and the lowest empty level is at 4.223 eV. So on the scale with that constant, which isn't the photon's energy, the transitions begin at 27.968 eV. This site stands for Cl2.

### DyCl3, a competing phase

Within 0.02 Å its space group is Cmcm, and its cell of 8 atoms has these vectors in Å, which fix x, y and z: a₁ = (-3.7747, 0.0000, 0.0000); a₂ = (-1.8873, 5.8844, 0.0000); a₃ = (0.0000, 0.0000, -8.4671). Each atom's number in VASP's tables for this cell (a supercell has its own), its site and its fractional coordinates are:

```
  1 Cl1   0.91488 0.17024 0.75000
  2 Cl1   0.08512 0.82975 0.25000
  3 Cl2   0.35256 0.29488 0.43340
  4 Cl2   0.64744 0.70512 0.56660
  5 Cl2   0.64744 0.70512 0.93340
  6 Cl2   0.35256 0.29488 0.06660
  7 Dy1   0.25694 0.48613 0.75000
  8 Dy1   0.74306 0.51387 0.25000
```

(This table is printed above, under “Field gradients at the nuclei of DyZnBi2Cl11, polymorph F3”.)

Its holes are made in a supercell of 40 atoms, in which a hole's images lie at least 10.5 Å away. The electron leaves the cell, whose charge a uniform background cancels.

With this electronic permittivity, from r²SCAN for independent particles, the images' energy is 0.544 eV.

(This output is printed above, under “Core-level photoemission of DyZnBi2Cl11, polymorph F3”.)

A hole in Cl1's 1s shell, on a 2×2×2 mesh. The settings with the hole are below, and then the last cycles without it and with it.

```
ENCUT = 450
LREAL = Auto
NBANDS = 158
ISMEAR = 0
SIGMA = 0.03
METAGGA = R2SCAN
ICORELEVEL = 2
CLNT = 1
CLN = 1
CLL = 0
CLZ = 1
NELECT = 300.0

       N       E                     dE             d eps       ncg     rms          rms(c)
DAV:   6    -0.605259006881E+03   -0.46779E-04   -0.12106E-03  2064   0.891E-02    0.556E-02
DAV:   7    -0.605259010958E+03   -0.40766E-05   -0.41533E-05  1176   0.250E-02
   1 F= -.60525901E+03 E0= -.60525901E+03  d E =-.868714E-16
the core state eigenenergies are
   1-  1s  -2775.0401  2s   -253.1159  2p   -192.0016

       N       E                     dE             d eps       ncg     rms          rms(c)
DAV:  14    -0.580996226632E+03    0.45914E-03   -0.21656E-03  2096   0.128E-01    0.184E-01
DAV:  15    -0.580996244382E+03   -0.17751E-04   -0.39969E-04  1976   0.595E-02
   1 F= -.58099624E+03 E0= -.58099624E+03  d E =-.982053E-16
```

The transitions use 688 bands on a 3×3×3 mesh, and are amplified 300000 times. These are VASP's rows round the strongest, with the energy in eV on its own scale and ε₂ along xx, yy and zz, cut of the off-diagonal columns, which aren't used:

```
   2757.375284480566      0.259181696360      0.541332253912      0.094991919763
   2757.398355330160      0.194559862472      0.803306277713      0.210972590085
   2757.421426179755      0.204162245679      0.941412307335      0.390135999982
   2757.444497029350      0.271488543446      0.875778796097      0.653902815910
   2757.467567878945      0.346673205483      0.658670434507      1.056858152058
   2757.490638728540      0.372598393053      0.428055217013      1.574952672941
   2757.513709578134      0.329972232390      0.280680119479      1.959287728560
   2757.536780427729      0.273823702878      0.208484568805      1.893134337729
   2757.559851277324      0.289522429026      0.176086040056      1.397761048041
   2757.582922126918      0.421968957908      0.174784013649      0.815676220914
   2757.605992976513      0.652558150430      0.187389002823      0.396647454510
   2757.629063826108      0.864704367773      0.182050317842      0.171222397440
   2757.652134675703      0.879552509401      0.148047420516      0.084451543407
```

In the strongest row the mean of xx, yy and zz is 0.857, so before any further broadening σ = 2757.5 eV × (0.857/300000) × 940 Å³/(ħc = 1973.3 eV Å) = 0.375 Mb, as 1 Å² is 100 Mb. The table's scale differs from the bands' by a constant, and on theirs that row is at 6.30 eV.

With the PAW file's arbitrary constant, the hole changes the energy by (-580.996) − (-605.259) = 24.263 eV, and the lowest empty level is at 4.942 eV. So on the scale with that constant, which isn't the photon's energy, the transitions begin at 29.204 eV. This site stands for Cl1.

A hole in Cl2's 1s shell, on a 2×2×2 mesh. The settings with the hole are below, and then the last cycles without it and with it.

```
ENCUT = 450
LREAL = Auto
NBANDS = 158
ISMEAR = 0
SIGMA = 0.03
METAGGA = R2SCAN
ICORELEVEL = 2
CLNT = 1
CLN = 1
CLL = 0
CLZ = 1
NELECT = 300.0

       N       E                     dE             d eps       ncg     rms          rms(c)
DAV:   6    -0.605260016716E+03   -0.48928E-04   -0.11414E-03  2752   0.867E-02    0.551E-02
DAV:   7    -0.605260021442E+03   -0.47260E-05   -0.37937E-05  1576   0.242E-02
   1 F= -.60526002E+03 E0= -.60526002E+03  d E =-.469340E-16
the core state eigenenergies are
   1-  1s  -2775.3545  2s   -253.4250  2p   -192.3112

       N       E                     dE             d eps       ncg     rms          rms(c)
DAV:  15    -0.580749056822E+03    0.55176E-04   -0.41117E-04  3032   0.534E-02    0.130E-01
DAV:  16    -0.580749066966E+03   -0.10144E-04   -0.81294E-05  1648   0.247E-02
   1 F= -.58074907E+03 E0= -.58074907E+03  d E =-.545863E-18
```

The transitions use 688 bands on a 3×3×3 mesh, and are amplified 300000 times. These are VASP's rows round the strongest, with the energy in eV on its own scale and ε₂ along xx, yy and zz, cut of the off-diagonal columns, which aren't used:

```
   2757.618990151760      0.314913564650      0.061513827289      0.083648199383
   2757.642043173700      0.574176589207      0.057109953039      0.113686753314
   2757.665096195640      0.985122498987      0.066073008121      0.161805097796
   2757.688149217580      1.531528500829      0.083946798588      0.211421975864
   2757.711202239519      2.147738977473      0.103654534103      0.254513909500
   2757.734255261460      2.723198183275      0.125484179721      0.289284351350
   2757.757308283400      3.080038050673      0.153904352245      0.313266272430
   2757.780361305339      3.005743106196      0.186818462639      0.328872082150
   2757.803414327279      2.415703084642      0.218906525071      0.342816117499
   2757.826467349219      1.534664270084      0.259079309070      0.365060399295
   2757.849520371159      0.774472294121      0.328914225844      0.412745215409
   2757.872573393099      0.356681292995      0.429162477426      0.502245593315
   2757.895626415039      0.206893242220      0.522270468445      0.639071878940
```

In the strongest row the mean of xx, yy and zz is 1.18, so before any further broadening σ = 2757.8 eV × (1.18/300000) × 940 Å³/(ħc = 1973.3 eV Å) = 0.518 Mb, as 1 Å² is 100 Mb. The table's scale differs from the bands' by a constant, and on theirs that row is at 6.54 eV.

With the PAW file's arbitrary constant, the hole changes the energy by (-580.749) − (-605.260) = 24.511 eV, and the lowest empty level is at 5.032 eV. So on the scale with that constant, which isn't the photon's energy, the transitions begin at 29.543 eV. This site stands for Cl2.

### ZnCl2, a competing phase

Within 0.02 Å its space group is P42/nmc, and its cell of 6 atoms has these vectors in Å, which fix x, y and z: a₁ = (3.6577, 0.0000, 0.0000); a₂ = (0.0000, 3.6577, 0.0000); a₃ = (0.0000, 0.0000, 10.5682). Each atom's number in VASP's tables for this cell (a supercell has its own), its site and its fractional coordinates are:

```
  1 Cl1   0.00000 0.50000 0.12787
  2 Cl1   0.50000 0.00000 0.37213
  3 Cl1   0.50000 0.00000 0.87213
  4 Cl1   0.00000 0.50000 0.62787
  5 Zn1   0.50000 0.50000 0.00000
  6 Zn1   0.00000 0.00000 0.50000
```

| Site | Atoms in the cell | Neighbours (within 1.2 times either atom's nearest, as they are or scaled by covalent radii, with no atom but hydrogen between; a cation among anions lists only those) |
| --- | --- | --- |
| Cl1 | 4 | 2 Zn at 2.27 Å |
| Zn1 | 2 | 4 Cl at 2.27 Å |

Its holes are made in a supercell of 48 atoms, in which a hole's images lie at least 10.3 Å away. The electron leaves the cell, whose charge a uniform background cancels.

With this electronic permittivity, from r²SCAN for independent particles, the images' energy is 0.601 eV.

(This output is printed above, under “Core-level photoemission of DyZnBi2Cl11, polymorph F3”.)

A hole in Cl1's 1s shell, on a 2×2×2 mesh. The settings with the hole are below, and then the last cycles without it and with it.

```
ENCUT = 450
LREAL = Auto
NBANDS = 216
ISMEAR = 0
SIGMA = 0.03
METAGGA = R2SCAN
ICORELEVEL = 2
CLNT = 1
CLN = 1
CLL = 0
CLZ = 1
NELECT = 416.0

       N       E                     dE             d eps       ncg     rms          rms(c)
DAV:   7    -0.401025880876E+03   -0.24640E-03   -0.92953E-04  4088   0.195E-01    0.495E-02
DAV:   8    -0.401025847472E+03    0.33404E-04   -0.15508E-04  2536   0.171E-01
   1 F= -.40102585E+03 E0= -.40102585E+03  d E =-.301814E-21
the core state eigenenergies are
   1-  1s  -2777.1810  2s   -255.1988  2p   -194.0896

       N       E                     dE             d eps       ncg     rms          rms(c)
DAV:  13    -0.374582568795E+03   -0.44146E-04   -0.22631E-03  3744   0.174E-01    0.874E-02
DAV:  14    -0.374582575742E+03   -0.69474E-05   -0.14469E-04  2240   0.814E-02
   1 F= -.37458258E+03 E0= -.37458258E+03  d E =-.134448E-23
```

The transitions use 848 bands on a 3×3×3 mesh, and are amplified 300000 times. These are VASP's rows round the strongest, with the energy in eV on its own scale and ε₂ along xx, yy and zz, cut of the off-diagonal columns, which aren't used:

```
   2755.336080678316      0.022706278852      0.000008156160      0.000911542624
   2755.359135549060      0.143725070321      0.000053324076      0.005257184660
   2755.382190419805      0.626887876454      0.000244067121      0.020381760576
   2755.405245290549      1.917056502466      0.000798507596      0.053926195665
   2755.428300161293      4.197174056230      0.001907776647      0.099593407004
   2755.451355032038      6.723443831749      0.003381085131      0.132224015105
   2755.474409902783      8.014334194207      0.004458421133      0.129921138811
   2755.497464773527      7.175293341800      0.004328660409      0.095964890286
   2755.520519644271      4.929203507493      0.003045646170      0.052995169518
   2755.543574515016      2.922051392262      0.001546194406      0.021764812775
   2755.566629385760      1.984414975033      0.000594538110      0.009027174273
   2755.589684256505      1.604209375571      0.000208976978      0.015488335862
   2755.612739127249      1.111789261557      0.000084864693      0.047504050351
```

In the strongest row the mean of xx, yy and zz is 2.72, so before any further broadening σ = 2755.5 eV × (2.72/300000) × 1131 Å³/(ħc = 1973.3 eV Å) = 1.43 Mb, as 1 Å² is 100 Mb. The table's scale differs from the bands' by a constant, and on theirs that row is at 4.26 eV.

With the PAW file's arbitrary constant, the hole changes the energy by (-374.583) − (-401.026) = 26.443 eV, and the lowest empty level is at 3.319 eV. So on the scale with that constant, which isn't the photon's energy, the transitions begin at 29.762 eV. This site stands for Cl1.

A hole in Zn1's 1s shell, on a 2×2×2 mesh. The settings with the hole are below, and then the last cycles without it and with it.

```
ENCUT = 450
LREAL = Auto
NBANDS = 216
ISMEAR = 0
SIGMA = 0.03
METAGGA = R2SCAN
ICORELEVEL = 2
CLNT = 2
CLN = 1
CLL = 0
CLZ = 1
NELECT = 416.0

       N       E                     dE             d eps       ncg     rms          rms(c)
DAV:   7    -0.401039691800E+03   -0.71651E-04   -0.51295E-04  3312   0.204E-01    0.355E-02
DAV:   8    -0.401039728589E+03   -0.36790E-04   -0.66568E-05  1920   0.953E-02
   1 F= -.40103973E+03 E0= -.40103973E+03  d E =-.333948E-20
the core state eigenenergies are
  33-  1s  -9583.7854  2s  -1173.8837  2p  -1020.8006  3s   -132.7773  3p    -86.1771

       N       E                     dE             d eps       ncg     rms          rms(c)
DAV:  13    -0.496417164012E+03    0.95553E-05   -0.63332E-04  3928   0.121E-01    0.983E-02
DAV:  14    -0.496417145095E+03    0.18917E-04   -0.16567E-04  2080   0.127E-01
   1 F= -.49641715E+03 E0= -.49641715E+03  d E =-.953626E-13
```

The transitions use 848 bands on a 3×3×3 mesh, and are amplified 4e+06 times. These are VASP's rows round the strongest, with the energy in eV on its own scale and ε₂ along xx, yy and zz, cut of the off-diagonal columns, which aren't used:

```
   9530.504442404042      2.104416481331      1.946388648123      0.850031650444
   9530.528578401725      2.413510399303      2.064493027696      0.713637148645
   9530.552714399408      3.203114825703      2.815511648298      0.742618562997
   9530.576850397090      4.291688653698      3.976933540913      0.953325542973
   9530.600986394773      5.251744796216      5.051404021635      1.220368367259
   9530.625122392456      5.795513069142      5.737951811020      1.404019468500
   9530.649258390138      5.681734197419      5.801318847660      1.471063564835
   9530.673394387821      4.791886099208      5.004601228384      1.409481586456
   9530.697530385503      3.411091619376      3.599199792858      1.167318432085
   9530.721666383186      2.106939838003      2.257923823191      0.848409909106
   9530.745802380869      1.355011989541      1.461239619671      0.713376751820
   9530.769938378551      1.174760859438      1.213064379276      0.858446234392
   9530.794074376234      1.175940644464      1.163107709562      1.188383554353
```

In the strongest row the mean of xx, yy and zz is 4.32, so before any further broadening σ = 9530.6 eV × (4.32/4e+06) × 1131 Å³/(ħc = 1973.3 eV Å) = 0.59 Mb, as 1 Å² is 100 Mb. The table's scale differs from the bands' by a constant, and on theirs that row is at 5.70 eV.

With the PAW file's arbitrary constant, the hole changes the energy by (-496.417) − (-401.040) = -95.377 eV, and the lowest empty level is at 2.750 eV. So on the scale with that constant, which isn't the photon's energy, the transitions begin at -92.627 eV. This site stands for Zn1.

### The spectra

Each is the mean over directions and sites, broadened by a Gaussian of 0.7 eV and a Lorentzian of 0.4 eV. Energies are counted from where the reference's curve first reaches half its greatest height. Two crystals' maxima need not be the same features. So the reference's whole curve is moved, in steps of 0.01 eV up to 4 either way, and scaled, until it fits the other best by least squares, leaving out the last 4 eV. The misfit is the root mean square of what is left, as a share of the curve's own, and the shift is given only where that is under 15%. Transitions are kept up to 20 eV above the lowest empty level, or until bands run out, so an edge with weak low states ends soon after its main peak. A charged cell's images would raise a tightly bound final state by their energy and lower a free one by as much, so they aren't corrected for. The error bar is the largest of the difference between two crystals' image energies, the fit's own uncertainty, taken as half the range of shifts whose misfit is within a tenth of the best, and the spectra's step of 0.05 eV. Dy's edge in DyZnBi2Cl11 wasn't calculated. Bi's edge in DyZnBi2Cl11 wasn't calculated. In F3-18 these sites' edges stand in for their element's other sites: Cl1, Cl7, Cl9, Cl11, Cl19, Cl25, Cl26 and Cl33 (of 33 sites); Zn1 and Zn2 (of 3 sites). In F3-1 these sites' edges stand in for their element's other sites: Cl1, Cl3, Cl12, Cl17, Cl18, Cl29, Cl30 and Cl33 (of 33 sites); Zn3 (of 3 sites).

#### Cl

The curves' zero, the half height of BiCl3's, lies at 27.81 eV on the scale with the file's constant. The cross-sections are in Mb per atom.

| Energy (eV) | DyZnBi2Cl11 (F3) | BiCl3 | DyCl3 | ZnCl2 |
| --- | --- | --- | --- | --- |
| -3.10 | 0.00085 | 0.0012 | 0 | 0.000268 |
| -2.85 | 0.00101 | 0.00138 | 0.000234 | 0.000514 |
| -2.60 | 0.0012 | 0.00161 | 0.000363 | 0.000641 |
| -2.35 | 0.00142 | 0.0019 | 0.00053 | 0.000743 |
| -2.10 | 0.00171 | 0.00227 | 0.000677 | 0.000848 |
| -1.85 | 0.00206 | 0.00277 | 0.000808 | 0.000968 |
| -1.60 | 0.00253 | 0.00348 | 0.000944 | 0.00112 |
| -1.35 | 0.0032 | 0.00452 | 0.00109 | 0.0013 |
| -1.10 | 0.00423 | 0.00621 | 0.00126 | 0.0015 |
| -0.85 | 0.00603 | 0.00934 | 0.00146 | 0.00174 |
| -0.60 | 0.00962 | 0.0162 | 0.0017 | 0.00204 |
| -0.35 | 0.0174 | 0.0324 | 0.00199 | 0.0025 |
| -0.10 | 0.0331 | 0.064 | 0.00238 | 0.00305 |
| +0.15 | 0.0577 | 0.103 | 0.00294 | 0.00376 |
| +0.40 | 0.0827 | 0.124 | 0.00379 | 0.00469 |
| +0.65 | 0.0944 | 0.116 | 0.0052 | 0.00604 |
| +0.90 | 0.0888 | 0.101 | 0.00792 | 0.00821 |
| +1.15 | 0.0753 | 0.0955 | 0.013 | 0.0122 |
| +1.40 | 0.0652 | 0.0937 | 0.0209 | 0.0209 |
| +1.65 | 0.0627 | 0.0869 | 0.0306 | 0.0397 |
| +1.90 | 0.0649 | 0.0751 | 0.0407 | 0.0718 |
| +2.15 | 0.0679 | 0.0618 | 0.0527 | 0.109 |
| +2.40 | 0.071 | 0.0495 | 0.0705 | 0.141 |
| +2.65 | 0.0742 | 0.0389 | 0.0956 | 0.174 |
| +2.90 | 0.075 | 0.0292 | 0.125 | 0.19 |
| +3.15 | 0.0715 | 0.0205 | 0.153 | 0.165 |
| +3.40 | 0.0647 | 0.0138 | 0.167 | 0.118 |
| +3.65 | 0.0558 | 0.00952 | 0.156 | 0.0839 |
| +3.90 | 0.046 | 0.00731 | 0.128 | 0.0704 |
| +4.15 | 0.0375 | 0.00647 | 0.0984 | 0.0675 |
| +4.40 | 0.0326 | 0.00644 | 0.0767 | 0.0666 |
| +4.65 | 0.0315 | 0.007 | 0.0616 | 0.0666 |
| +4.90 | 0.0332 | 0.00826 | 0.0504 | 0.0741 |
| +5.15 | 0.0377 | 0.0107 | 0.0427 | 0.0945 |
| +5.40 | 0.046 | 0.0159 | 0.04 | 0.119 |
| +5.65 | 0.0587 | 0.0275 | 0.0446 | 0.129 |
| +5.90 | 0.0746 | 0.0508 | 0.0558 | 0.118 |
| +6.15 | 0.0909 | 0.0862 | 0.0675 | 0.0972 |
| +6.40 | 0.104 | 0.121 | 0.0742 | 0.0807 |
| +6.65 | 0.114 | 0.141 | 0.0775 | 0.0735 |
| +6.90 | 0.122 | 0.144 | 0.0831 | 0.072 |
| +7.15 | 0.128 | 0.139 | 0.0953 | 0.0731 |
| +7.40 | 0.13 | 0.132 | 0.114 | 0.0787 |
| +7.65 | 0.129 | 0.126 | 0.131 | 0.092 |
| +7.90 | 0.125 | 0.12 | 0.141 | 0.11 |
| +8.15 | 0.118 | 0.114 | 0.142 | 0.124 |
| +8.40 | 0.112 | 0.109 | 0.137 | 0.129 |
| +8.65 | 0.107 | 0.104 | 0.133 | 0.13 |
| +8.90 | 0.102 | 0.0984 | 0.132 | 0.135 |
| +9.15 | 0.0974 | 0.0926 | 0.135 | 0.141 |
| +9.40 | 0.093 | 0.0861 | 0.137 | 0.137 |
| +9.65 | 0.0886 | 0.0792 | 0.134 | 0.121 |
| +9.90 | 0.0848 | 0.0727 | 0.13 | 0.102 |
| +10.15 | 0.0819 | 0.0686 | 0.125 | 0.0875 |
| +10.40 | 0.0798 | 0.0692 | 0.12 | 0.0804 |
| +10.65 | 0.0776 | 0.073 | 0.114 | 0.0758 |
| +10.90 | 0.0757 | 0.0763 | 0.108 | 0.0709 |
| +11.15 | 0.0744 | 0.078 | 0.101 | 0.0661 |
| +11.40 | 0.0736 | 0.0793 | 0.0938 | 0.0618 |
| +11.65 | 0.0727 | 0.0808 | 0.0862 | 0.0581 |
| +11.90 | 0.0714 | 0.0813 | 0.0792 | 0.0554 |
| +12.15 | 0.0702 | 0.0809 | 0.073 | 0.0534 |
| +12.40 | 0.0695 | 0.0805 | 0.0682 | 0.053 |
| +12.65 | 0.0696 | 0.0802 | 0.0647 | 0.0546 |
| +12.90 | 0.0703 | 0.0794 | 0.0618 | 0.0573 |
| +13.15 | 0.0713 | 0.0787 | 0.0592 | 0.0597 |
| +13.40 | 0.0723 | 0.0789 | 0.057 | 0.0619 |
| +13.65 | 0.0732 | 0.0802 | 0.0555 | 0.064 |
| +13.90 | 0.0742 | 0.0818 | 0.055 | 0.0656 |
| +14.15 | 0.0754 | 0.0833 | 0.055 | 0.0658 |
| +14.40 | 0.0767 | 0.0846 | 0.055 | 0.0652 |
| +14.65 | 0.0781 | 0.0857 | 0.0552 | 0.0651 |
| +14.90 | 0.0797 | 0.0867 | 0.056 | 0.0662 |
| +15.15 | 0.0816 | 0.0883 | 0.0576 | 0.0694 |
| +15.40 | 0.0839 | 0.0906 | 0.0596 | 0.0746 |
| +15.65 | 0.087 | 0.0932 | 0.0611 | 0.0798 |
| +15.90 | 0.0903 | 0.0953 | 0.0626 | 0.0832 |
| +16.15 | 0.0933 | 0.0969 | 0.0647 | 0.0858 |
| +16.40 | 0.0958 | 0.0985 | 0.0674 | 0.0889 |
| +16.65 | 0.0982 | 0.1 | 0.0697 | 0.0924 |
| +16.90 | 0.101 | 0.102 | 0.0719 | 0.0953 |
| +17.15 | 0.104 | 0.104 | 0.075 | 0.0979 |
| +17.40 | 0.106 | 0.105 | 0.0803 | 0.102 |
| +17.65 | 0.108 | 0.106 | 0.0874 | 0.109 |
| +17.90 | 0.109 | 0.105 | 0.0945 | 0.118 |
| +18.15 | 0.11 | 0.106 | 0.0995 | 0.131 |
| +18.40 | 0.111 | 0.105 | 0.102 | 0.141 |
| +18.65 | 0.112 | 0.104 | 0.103 | 0.145 |
| +18.90 |  | 0.103 | 0.103 | 0.143 |
| +19.15 |  |  | 0.103 | 0.139 |
| +19.40 |  |  | 0.103 | 0.135 |
| +19.65 |  |  | 0.105 | 0.131 |
| +19.90 |  |  | 0.108 | 0.125 |
| +20.15 |  |  | 0.11 | 0.118 |
| +20.40 |  |  |  | 0.113 |
| +20.65 |  |  |  | 0.11 |

#### Zn

The curves' zero, the half height of ZnCl2's, lies at -90.41 eV on the scale with the file's constant. The cross-sections are in Mb per atom.

| Energy (eV) | DyZnBi2Cl11 (F3) | ZnCl2 |
| --- | --- | --- |
| -5.40 | 0.000224 | 0.000147 |
| -5.15 | 0.000319 | 0.000316 |
| -4.90 | 0.000424 | 0.000427 |
| -4.65 | 0.000535 | 0.000498 |
| -4.40 | 0.00067 | 0.000567 |
| -4.15 | 0.000793 | 0.000666 |
| -3.90 | 0.000926 | 0.000775 |
| -3.65 | 0.0011 | 0.00089 |
| -3.40 | 0.00135 | 0.00103 |
| -3.15 | 0.00176 | 0.00119 |
| -2.90 | 0.00254 | 0.00138 |
| -2.65 | 0.00372 | 0.00164 |
| -2.40 | 0.00489 | 0.00196 |
| -2.15 | 0.00561 | 0.00239 |
| -1.90 | 0.00618 | 0.00297 |
| -1.65 | 0.00714 | 0.00381 |
| -1.40 | 0.00887 | 0.00511 |
| -1.15 | 0.0119 | 0.00745 |
| -0.90 | 0.0171 | 0.0122 |
| -0.65 | 0.0258 | 0.0216 |
| -0.40 | 0.0392 | 0.0373 |
| -0.15 | 0.0579 | 0.0585 |
| +0.10 | 0.0816 | 0.0856 |
| +0.35 | 0.105 | 0.119 |
| +0.60 | 0.12 | 0.143 |
| +0.85 | 0.122 | 0.134 |
| +1.10 | 0.117 | 0.1 |
| +1.35 | 0.104 | 0.0721 |
| +1.60 | 0.0843 | 0.0612 |
| +1.85 | 0.0644 | 0.0564 |
| +2.10 | 0.0512 | 0.0498 |
| +2.35 | 0.0445 | 0.0432 |
| +2.60 | 0.0419 | 0.0396 |
| +2.85 | 0.0417 | 0.0405 |
| +3.10 | 0.0413 | 0.0449 |
| +3.35 | 0.039 | 0.0505 |
| +3.60 | 0.0362 | 0.0557 |
| +3.85 | 0.0345 | 0.0581 |
| +4.10 | 0.034 | 0.0544 |
| +4.35 | 0.0337 | 0.0454 |
| +4.60 | 0.0328 | 0.0367 |
| +4.85 | 0.0313 | 0.032 |
| +5.10 | 0.0298 | 0.031 |
| +5.35 | 0.0289 | 0.0311 |
| +5.60 | 0.0288 | 0.0305 |
| +5.85 | 0.0293 | 0.0287 |
| +6.10 | 0.0301 | 0.0262 |
| +6.35 | 0.031 | 0.0239 |
| +6.60 | 0.0318 | 0.0226 |
| +6.85 | 0.0323 | 0.0225 |
| +7.10 | 0.0323 | 0.0233 |
| +7.35 | 0.0321 | 0.0244 |
| +7.60 | 0.0317 | 0.0257 |
| +7.85 | 0.0313 | 0.0267 |
| +8.10 | 0.0309 | 0.0272 |
| +8.35 | 0.0306 | 0.0279 |
| +8.60 | 0.0303 | 0.0297 |
| +8.85 | 0.0302 | 0.0329 |
| +9.10 | 0.0303 | 0.0362 |
| +9.35 | 0.0307 | 0.0372 |
| +9.60 | 0.0313 | 0.0355 |
| +9.85 | 0.0318 | 0.0332 |
| +10.10 | 0.0319 | 0.0324 |
| +10.35 | 0.0315 | 0.0325 |
| +10.60 | 0.0312 | 0.0319 |
| +10.85 | 0.0309 | 0.0302 |
| +11.10 | 0.0302 | 0.0283 |
| +11.35 | 0.0295 | 0.0274 |
| +11.60 | 0.0289 | 0.0275 |
| +11.85 | 0.0284 | 0.028 |
| +12.10 | 0.0282 | 0.028 |
| +12.35 | 0.0283 | 0.0277 |
| +12.60 | 0.0283 | 0.028 |
| +12.85 | 0.0285 | 0.0286 |
| +13.10 | 0.0289 | 0.0286 |
| +13.35 | 0.0291 | 0.0277 |
| +13.60 | 0.0289 | 0.0262 |
| +13.85 | 0.0285 | 0.0253 |
| +14.10 | 0.028 | 0.0252 |
| +14.35 | 0.0276 | 0.0257 |
| +14.60 | 0.0274 | 0.0267 |
| +14.85 | 0.0277 | 0.0277 |
| +15.10 | 0.0279 | 0.0285 |
| +15.35 | 0.0279 | 0.0292 |
| +15.60 | 0.0275 | 0.0299 |
| +15.85 | 0.0271 | 0.0298 |
| +16.10 | 0.0267 | 0.0284 |
| +16.35 | 0.0263 | 0.0266 |
| +16.60 |  | 0.0258 |

| Element | Phase | Reference | Up to five most prominent maxima, in eV (height in Mb) | Misfit to the reference (%) | Shift that aligns them (eV) |
| --- | --- | --- | --- | --- | --- |
| Cl | DyZnBi2Cl11 (F3) | BiCl3 | +0.7 (0.0945), +2.8 (0.0752), +7.4 (0.13) | 25.1 | shapes differ |
| Cl | BiCl3 | BiCl3 | +0.4 (0.124), +6.8 (0.144) | the reference |  |
| Cl | DyCl3 | BiCl3 | +3.4 (0.167), +8.0 (0.143) | 42.4 | shapes differ |
| Cl | ZnCl2 | BiCl3 | +2.9 (0.19), +5.6 (0.129), +9.2 (0.141), +18.6 (0.145) | 45.2 | shapes differ |
| Zn | DyZnBi2Cl11 (F3) | ZnCl2 | +0.8 (0.122), +6.9 (0.0324) | 17.8 | shapes differ |
| Zn | ZnCl2 | ZnCl2 | +0.7 (0.144), +3.8 (0.0581), +9.3 (0.0373) | the reference |  |

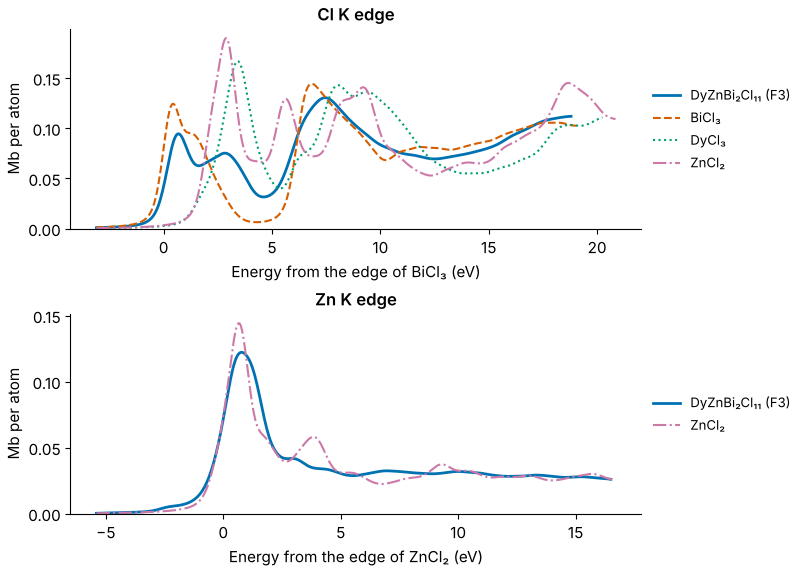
The K edges of a powder of DyZnBi2Cl11 (F3) and of its competing phases, with a whole core hole, in r²SCAN. Lines are broadened by a Gaussian of 0.7 eV and a Lorentzian of 0.4 eV. The hole's lifetime isn't included, and would blur a heavy element's edge much more.

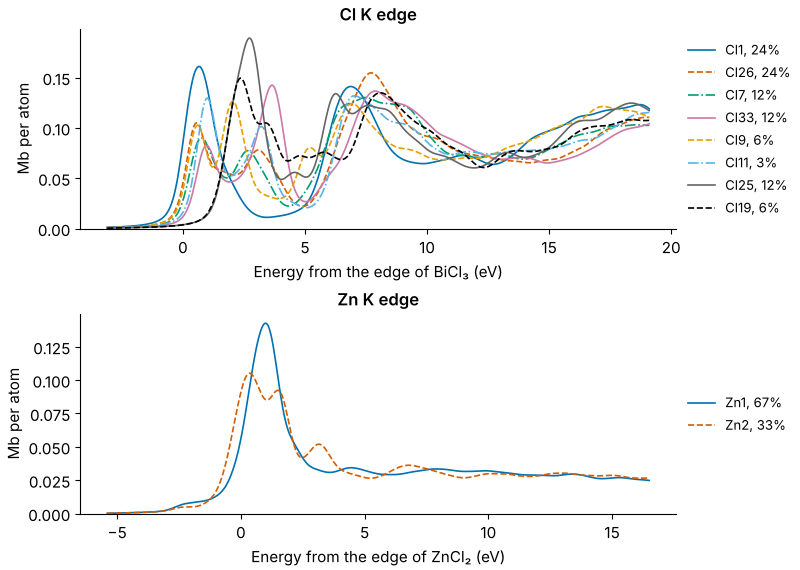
The K edges of single sites of DyZnBi2Cl11 (F3-18), each with the share of the element's atoms that it stands for.

### Wall times

Each is the whole time from the start to the converged result. Like runs can differ several times over from one machine to another.

```
VASP, r²SCAN, ground state, a hole in Cl1's 1s and its K edge, DyZnBi2Cl11 (F3-18), 90 atoms, 450 eV, 2×2×1 k-points, then 1680 bands on 3×2×2: 36.2 min on 60 virtual CPU cores (Intel(R) Xeon(R) Processor)
VASP, r²SCAN, ground state, a hole in Cl7's 1s and its K edge, DyZnBi2Cl11 (F3-18), 90 atoms, 450 eV, 2×2×1 k-points, then 1680 bands on 3×2×2: 56.9 min on 60 virtual CPU cores (Intel(R) Xeon(R) Processor)
VASP, r²SCAN, ground state, a hole in Cl9's 1s and its K edge, DyZnBi2Cl11 (F3-18), 90 atoms, 450 eV, 2×2×1 k-points, then 1680 bands on 3×2×2: 34.9 min on 60 virtual CPU cores (AMD EPYC)
VASP, r²SCAN, ground state, a hole in Cl11's 1s and its K edge, DyZnBi2Cl11 (F3-18), 90 atoms, 450 eV, 2×2×1 k-points, then 1680 bands on 3×2×2: 46.5 min on 60 virtual CPU cores (Intel(R) Xeon(R) Processor)
VASP, r²SCAN, ground state, a hole in Cl19's 1s and its K edge, DyZnBi2Cl11 (F3-18), 90 atoms, 450 eV, 2×2×1 k-points, then 1680 bands on 3×2×2: 17.9 min on 60 virtual CPU cores (AMD EPYC)
VASP, r²SCAN, ground state, a hole in Cl25's 1s and its K edge, DyZnBi2Cl11 (F3-18), 90 atoms, 450 eV, 2×2×1 k-points, then 1680 bands on 3×2×2: 47.9 min on 60 virtual CPU cores (AMD EPYC)
VASP, r²SCAN, ground state, a hole in Cl26's 1s and its K edge, DyZnBi2Cl11 (F3-18), 90 atoms, 450 eV, 2×2×1 k-points, then 1680 bands on 3×2×2: 25.6 min on 60 virtual CPU cores (Intel(R) Xeon(R) Processor)
VASP, r²SCAN, ground state, a hole in Cl33's 1s and its K edge, DyZnBi2Cl11 (F3-18), 90 atoms, 450 eV, 2×2×1 k-points, then 1680 bands on 3×2×2: 58.3 min on 60 virtual CPU cores (AMD EPYC)
VASP, r²SCAN, ground state, a hole in Zn1's 1s and its K edge, DyZnBi2Cl11 (F3-18), 90 atoms, 450 eV, 2×2×1 k-points, then 1680 bands on 3×2×2: 44.1 min on 60 virtual CPU cores (Intel(R) Xeon(R) Processor)
VASP, r²SCAN, ground state, a hole in Zn2's 1s and its K edge, DyZnBi2Cl11 (F3-18), 90 atoms, 450 eV, 2×2×1 k-points, then 1680 bands on 3×2×2: 53.4 min on 60 virtual CPU cores (AMD EPYC)
VASP, r²SCAN, ground state, a hole in Cl1's 1s and its K edge, DyZnBi2Cl11 (F3-1), 90 atoms, 450 eV, 2×2×1 k-points, then 1680 bands on 3×2×2: 22.4 min on 60 virtual CPU cores (AMD EPYC)
VASP, r²SCAN, ground state, a hole in Cl3's 1s and its K edge, DyZnBi2Cl11 (F3-1), 90 atoms, 450 eV, 2×2×1 k-points, then 1680 bands on 3×2×2: 41.2 min on 60 virtual CPU cores (AMD EPYC)
VASP, r²SCAN, ground state, a hole in Cl12's 1s and its K edge, DyZnBi2Cl11 (F3-1), 90 atoms, 450 eV, 2×2×1 k-points, then 1680 bands on 3×2×2: 54.7 min on 60 virtual CPU cores (AMD EPYC)
VASP, r²SCAN, ground state, a hole in Cl17's 1s and its K edge, DyZnBi2Cl11 (F3-1), 90 atoms, 450 eV, 2×2×1 k-points, then 1680 bands on 3×2×2: 37.5 min on 60 virtual CPU cores (Intel(R) Xeon(R) Processor)
VASP, r²SCAN, ground state, a hole in Cl18's 1s and its K edge, DyZnBi2Cl11 (F3-1), 90 atoms, 450 eV, 2×2×1 k-points, then 1680 bands on 3×2×2: 40.7 min on 60 virtual CPU cores (AMD EPYC)
VASP, r²SCAN, ground state, a hole in Cl29's 1s and its K edge, DyZnBi2Cl11 (F3-1), 90 atoms, 450 eV, 2×2×1 k-points, then 1680 bands on 3×2×2: 48.7 min on 60 virtual CPU cores (Intel(R) Xeon(R) Processor)
VASP, r²SCAN, ground state, a hole in Cl30's 1s and its K edge, DyZnBi2Cl11 (F3-1), 90 atoms, 450 eV, 2×2×1 k-points, then 1680 bands on 3×2×2: 20.4 min on 60 virtual CPU cores (AMD EPYC)
VASP, r²SCAN, ground state, a hole in Cl33's 1s and its K edge, DyZnBi2Cl11 (F3-1), 90 atoms, 450 eV, 2×2×1 k-points, then 1680 bands on 3×2×2: 29.7 min on 60 virtual CPU cores (AMD EPYC)
VASP, r²SCAN, ground state, a hole in Zn3's 1s and its K edge, DyZnBi2Cl11 (F3-1), 90 atoms, 450 eV, 2×2×1 k-points, then 1680 bands on 3×2×2: 61.2 min on 60 virtual CPU cores (AMD EPYC)
VASP, r²SCAN, ground state, a hole in Cl1's 1s and its K edge, BiCl3, 32 atoms, 450 eV, 2×2×2 k-points, then 576 bands on 3×3×3: 12.5 min on 16 virtual CPU cores (AMD EPYC)
VASP, r²SCAN, ground state, a hole in Cl2's 1s and its K edge, BiCl3, 32 atoms, 450 eV, 2×2×2 k-points, then 576 bands on 3×3×3: 10.4 min on 16 virtual CPU cores (AMD EPYC)
VASP, r²SCAN, ground state, a hole in Cl1's 1s and its K edge, DyCl3, 40 atoms, 450 eV, 2×2×2 k-points, then 688 bands on 3×3×3: 9.1 min on 16 virtual CPU cores (Intel(R) Xeon(R) Processor)
VASP, r²SCAN, ground state, a hole in Cl2's 1s and its K edge, DyCl3, 40 atoms, 450 eV, 2×2×2 k-points, then 688 bands on 3×3×3: 18.5 min on 16 virtual CPU cores (AMD EPYC)
VASP, r²SCAN, ground state, a hole in Cl1's 1s and its K edge, ZnCl2, 48 atoms, 450 eV, 2×2×2 k-points, then 848 bands on 3×3×3: 32.0 min on 16 virtual CPU cores (AMD EPYC)
VASP, r²SCAN, ground state, a hole in Zn1's 1s and its K edge, ZnCl2, 48 atoms, 450 eV, 2×2×2 k-points, then 848 bands on 3×3×3: 27.8 min on 16 virtual CPU cores (Intel(R) Xeon(R) Processor)
```

## Band edges against the vacuum of DyZnBi₂Cl₁₁, polymorph F3

### Set-up

The slabs are cut from F3-18, the ordering of polymorph F3 that stands for the most weight at 300 K, 66%. The slabs are those of the surface energies, with the same indices.

A crystal's levels have no zero of their own, so a slab ties them to the vacuum. A thin slab's own levels are moved by its faces and by confinement, so the crystal's edges are carried into it instead, by the potential at the cores of the atoms in its middle. The ionisation energy runs from the valence top to the vacuum, and the electron affinity from the conduction bottom. Both depend on the face, through its dipole.

### The crystal

In r²SCAN+rVV10 on a 4×2×2 mesh, VASP printed the potential at each atom's core, and the levels at the k-points of the two edges:

```
 average (electrostatic) potential at core
       1-151.3713       2-151.5515       3-150.8519       4-151.1340       5-151.1755
       6-151.5807       7-150.8453       8-151.1758       9-151.4830      10-151.0016
      11-151.6513      12-151.5766      13-151.0387      14-151.1089      15-151.4998
      16-151.4056      17-151.1061      18-151.1915      19-151.5614      20-151.6252
      21-151.0840      22-151.0885      23-151.0466      24-151.3991      25-151.6937
      26-151.2762      27-151.2284      28-151.2468      29-151.6073      30-151.5154
      31-151.6219      32-151.6763      33-151.5242      34 -71.5493      35 -71.6798
      36 -71.5842      37 -40.6667      38 -40.5974      39 -40.5319      40 -65.7690
      41 -65.2614      42 -65.6311      43 -65.6169      44 -65.5695      45 -65.6357

 k-point     4 :       0.0000    0.5000    0.0000
  band No.  band energies     occupation 
    196       0.3253      2.00000
    197       0.4451      2.00000
    198       0.4633      2.00000
    199       4.5995      0.00000
    200       4.6413      0.00000
    201       4.7394      0.00000

 k-point     6 :       0.5000    0.5000    0.0000
  band No.  band energies     occupation 
    196       0.2641      2.00000
    197       0.2810      2.00000
    198       0.3187      2.00000
    199       4.1917      0.00000
    200       4.3802      0.00000
    201       4.4238      0.00000
```

The highest filled level is 0.463 eV and the lowest empty one 4.192, on the crystal's own zero. The band structure of this state, which has more k-points and is given with its DFT results, found its top 0.000 eV above the mesh's, so at 0.463 eV, and a gap of 3.728.

### The (111) face

The slab has 90 atoms in 2 repeats of the crystal, and as cut is 11.2 Å thick. No thicker one was run in DFT.

This is VASP's electrostatic energy of an electron, averaged over planes, on the slab's own zero. Each pair is a height above the slab's middle in Å and the energy in eV.

```
−12.77 4.146; −12.27 4.146; −11.77 4.146; −11.27 4.146; −10.77 4.146; −10.27 4.146; −9.77 4.146; −9.27 4.146; −8.77 4.145; −8.27 4.145; −7.77 4.143; −7.27 4.138; −6.77 4.112; −6.27 3.965; −5.77 3.153; −5.27 −0.309; −4.77 −1.601; −4.27 −2.161; −3.77 −7.041; −3.27 −7.303; −2.77 −5.948; −2.27 −7.213; −1.77 −6.480; −1.27 −4.094; −0.77 −4.592; −0.27 −4.584; 0.23 −0.619; 0.73 −1.511; 1.23 −1.779; 1.73 −4.167; 2.23 −8.596; 2.73 −7.659; 3.23 −7.980; 3.73 −7.768; 4.23 −6.159; 4.73 −3.588; 5.23 −5.559; 5.73 −2.911; 6.23 1.934; 6.73 3.056; 7.23 3.258; 7.73 3.293; 8.23 3.299; 8.73 3.301; 9.23 3.301; 9.73 3.301; 10.23 3.301; 10.73 3.301; 11.23 3.301; 11.73 3.301; 12.23 3.301; 12.73 3.301
```

The vacuum level, read 1.5 Å from the cell's edge, is 4.146 eV below the slab and 3.301 above it. It changes by 0.000 eV over the next 0.7 Å inward.

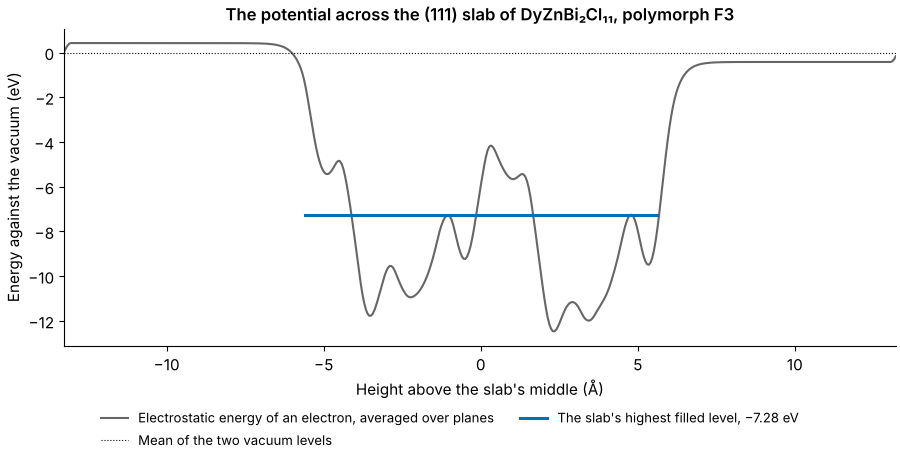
The potential across the (111) slab in r²SCAN+rVV10, with the slab's own highest filled level. The step at the cell's edge is the dipole correction.

VASP printed the potential at each atom's core, and the levels at the k-points of the slab's highest filled one and its lowest empty one:

```
 average (electrostatic) potential at core
       1-154.5645       2-155.5969       3-155.7741       4-155.3478       5-155.7980
       6-155.7230       7-155.9390       8-155.5351       9-155.3030      10-155.8752
      11-155.5203      12-155.5136      13-155.5221      14-156.1117      15-155.9303
      16-155.8121      17-155.3552      18-156.0800      19-155.6485      20-155.3809
      21-155.8519      22-155.5116      23-155.3895      24-155.6146      25-155.6303
      26-156.1202      27-155.7478      28-155.6543      29-155.7859      30-156.0174
      31-156.3306      32-155.6653      33-155.6519      34-156.3880      35-156.4509
      36-156.5686      37-156.0335      38-156.6695      39-156.5186      40-156.7296
      41-156.2583      42-155.8682      43-156.4500      44-156.2984      45-156.8006
      46-156.0279      47-156.6494      48-156.5320      49-156.8140      50-155.9487
      51-156.8638      52-156.5398      53-156.1815      54-156.4930      55-156.2214
      56-156.1717      57-156.4660      58-156.1262      59-156.8116      60-156.2811
      61-156.0550      62-156.2524      63-156.4766      64-156.5314      65-156.1755
      66-156.1706      67 -75.4765      68 -75.8704      69 -76.2058      70 -76.5770
      71 -76.5634      72 -76.8547      73 -45.0525      74 -45.1371      75 -45.0419
      76 -45.6048      77 -45.6685      78 -45.6944      79 -69.9958      80 -69.8105
      81 -70.0810      82 -70.1235      83 -69.7841      84 -70.1453      85 -70.7527
      86 -70.6149      87 -70.6573      88 -70.7046      89 -70.3668      90 -70.7559

 k-point     1 :       0.0000    0.0000    0.0000
  band No.  band energies     occupation 
    394      -4.0347      2.00000
    395      -3.7957      2.00000
    396      -3.5530      2.00000
    397      -0.7618      0.00000
    398      -0.5743      0.00000
    399      -0.5125      0.00000
```

The potential at each atom's core, in eV, is compared with that at the same site of the crystal. The atoms marked as inner give the shift between the two zeros, and the others show how far the face's influence reaches.

| Atom | Height (Å) | In the slab | In the crystal | Shift | Inner |
| --- | --- | --- | --- | --- | --- |
| Cl 1 | −5.13 | −154.565 | −151.625 | −2.939 |  |
| Cl 4 | −5.03 | −155.348 | −151.039 | −4.309 |  |
| Cl 3 | −5.02 | −155.774 | −151.552 | −4.223 |  |
| Cl 5 | −5.00 | −155.798 | −151.622 | −4.176 |  |
| Cl 2 | −4.99 | −155.597 | −151.399 | −4.198 |  |
| Cl 6 | −4.48 | −155.723 | −151.483 | −4.240 |  |
| Zn 67 | −4.02 | −75.477 | −71.584 | −3.892 |  |
| Cl 7 | −3.93 | −155.939 | −151.607 | −4.332 |  |
| Cl 8 | −3.86 | −155.535 | −151.191 | −4.344 |  |
| Cl 9 | −3.86 | −155.303 | −150.845 | −4.458 |  |
| Cl 10 | −3.67 | −155.875 | −151.371 | −4.504 |  |
| Zn 68 | −3.60 | −75.870 | −71.549 | −4.321 |  |
| Cl 11 | −3.59 | −155.520 | −151.109 | −4.411 |  |
| Cl 12 | −3.51 | −155.514 | −151.047 | −4.467 |  |
| Cl 13 | −3.43 | −155.522 | −151.089 | −4.434 |  |
| Cl 14 | −3.39 | −156.112 | −151.651 | −4.460 |  |
| Cl 15 | −3.34 | −155.930 | −151.524 | −4.406 |  |
| Dy 73 | −3.23 | −45.053 | −40.597 | −4.455 |  |
| Bi 79 | −3.18 | −69.996 | −65.769 | −4.227 |  |
| Bi 80 | −3.14 | −69.811 | −65.570 | −4.241 |  |
| Cl 16 | −2.97 | −155.812 | −151.577 | −4.235 |  |
| Cl 17 | −2.47 | −155.355 | −150.852 | −4.503 |  |
| Cl 18 | −2.43 | −156.080 | −151.694 | −4.386 |  |
| Dy 74 | −2.35 | −45.137 | −40.667 | −4.470 |  |
| Cl 19 | −2.27 | −155.649 | −151.561 | −4.087 | yes |
| Cl 20 | −2.23 | −155.381 | −151.176 | −4.205 | yes |
| Bi 81 | −2.22 | −70.081 | −65.617 | −4.464 | yes |
| Bi 82 | −2.18 | −70.124 | −65.631 | −4.492 | yes |
| Cl 21 | −1.90 | −155.852 | −151.515 | −4.337 | yes |
| Bi 83 | −1.83 | −69.784 | −65.261 | −4.523 | yes |
| Bi 84 | −1.81 | −70.145 | −65.636 | −4.510 | yes |
| Dy 75 | −1.70 | −45.042 | −40.532 | −4.510 | yes |
| Cl 22 | −1.57 | −155.512 | −151.228 | −4.283 | yes |
| Cl 23 | −1.56 | −155.389 | −151.175 | −4.214 | yes |
| Cl 24 | −1.49 | −155.615 | −151.406 | −4.209 | yes |
| Zn 69 | −1.38 | −76.206 | −71.680 | −4.526 | yes |
| Cl 25 | −0.71 | −155.630 | −151.106 | −4.524 | yes |
| Cl 26 | −0.71 | −156.120 | −151.581 | −4.540 | yes |
| Cl 27 | −0.66 | −155.748 | −151.247 | −4.501 | yes |
| Cl 28 | −0.45 | −155.654 | −151.134 | −4.520 | yes |
| Cl 29 | −0.42 | −155.786 | −151.276 | −4.510 | yes |
| Cl 30 | −0.38 | −156.017 | −151.500 | −4.518 | yes |
| Cl 31 | −0.34 | −156.331 | −151.676 | −4.654 | yes |
| Cl 32 | −0.31 | −155.665 | −151.084 | −4.581 | yes |
| Cl 33 | −0.26 | −155.652 | −151.002 | −4.650 | yes |
| Cl 34 | 0.26 | −156.388 | −151.625 | −4.763 | yes |
| Cl 35 | 0.83 | −156.451 | −151.399 | −5.052 | yes |
| Cl 36 | 0.87 | −156.569 | −151.552 | −5.017 | yes |
| Cl 37 | 0.89 | −156.034 | −151.039 | −4.995 | yes |
| Cl 38 | 0.90 | −156.669 | −151.622 | −5.048 | yes |
| Cl 39 | 1.35 | −156.519 | −151.483 | −5.036 | yes |
| Cl 40 | 1.90 | −156.730 | −151.607 | −5.122 | yes |
| Zn 70 | 1.95 | −76.577 | −71.584 | −4.993 | yes |
| Cl 41 | 2.02 | −156.258 | −151.191 | −5.067 | yes |
| Cl 42 | 2.02 | −155.868 | −150.845 | −5.023 | yes |
| Cl 43 | 2.16 | −156.450 | −151.371 | −5.079 | yes |
| Cl 45 | 2.21 | −156.801 | −151.047 | −5.754 |  |
| Cl 44 | 2.25 | −156.298 | −151.109 | −5.189 | yes |
| Zn 71 | 2.31 | −76.563 | −71.549 | −5.014 |  |
| Cl 46 | 2.48 | −156.028 | −151.089 | −4.939 |  |
| Cl 47 | 2.50 | −156.649 | −151.651 | −4.998 |  |
| Cl 48 | 2.54 | −156.532 | −151.524 | −5.008 |  |
| Bi 85 | 2.63 | −70.753 | −65.769 | −4.984 |  |
| Bi 86 | 2.67 | −70.615 | −65.570 | −5.045 |  |
| Dy 76 | 2.83 | −45.605 | −40.597 | −5.007 |  |
| Cl 49 | 3.05 | −156.814 | −151.577 | −5.237 |  |
| Cl 51 | 3.23 | −156.864 | −151.694 | −5.170 |  |
| Zn 72 | 3.27 | −76.855 | −71.680 | −5.175 |  |
| Cl 50 | 3.37 | −155.949 | −150.852 | −5.097 |  |
| Dy 77 | 3.54 | −45.669 | −40.667 | −5.002 |  |
| Cl 52 | 3.61 | −156.540 | −151.561 | −4.978 |  |
| Bi 87 | 3.62 | −70.657 | −65.617 | −5.040 |  |
| Cl 53 | 3.63 | −156.181 | −151.176 | −5.006 |  |
| Bi 88 | 3.64 | −70.705 | −65.631 | −5.073 |  |
| Bi 89 | 3.98 | −70.367 | −65.261 | −5.105 |  |
| Cl 54 | 3.99 | −156.493 | −151.515 | −4.978 |  |
| Bi 90 | 4.12 | −70.756 | −65.636 | −5.120 |  |
| Dy 78 | 4.19 | −45.694 | −40.532 | −5.163 |  |
| Cl 55 | 4.29 | −156.221 | −151.228 | −4.993 |  |
| Cl 56 | 4.30 | −156.172 | −151.175 | −4.996 |  |
| Cl 57 | 4.38 | −156.466 | −151.406 | −5.060 |  |
| Cl 58 | 5.17 | −156.126 | −151.106 | −5.020 |  |
| Cl 59 | 5.21 | −156.812 | −151.581 | −5.231 |  |
| Cl 60 | 5.28 | −156.281 | −151.247 | −5.034 |  |
| Cl 64 | 5.34 | −156.531 | −151.676 | −4.855 |  |
| Cl 61 | 5.42 | −156.055 | −151.134 | −4.921 |  |
| Cl 62 | 5.44 | −156.252 | −151.276 | −4.976 |  |
| Cl 63 | 5.47 | −156.477 | −151.500 | −4.977 |  |
| Cl 65 | 5.57 | −156.175 | −151.084 | −5.091 |  |
| Cl 66 | 5.63 | −156.171 | −151.002 | −5.169 |  |

The 33 inner atoms' mean shift is −4.659 eV, with a scatter of 0.118 about a slope that, if it went on, would drop 1.10 eV from the middle to a side.

No band edges are taken from this face, since its two sides differ, and its middle holds a field of about 0.2 V/Å, in a slab 11 Å thick. Its own highest filled level lies 7.70 and 6.85 eV under the vacuum below and above.

### The (011) face

The slab has 45 atoms in 1 repeat of the crystal, and as cut is 10.1 Å thick. No thicker one was run in DFT.

This is VASP's electrostatic energy of an electron, averaged over planes, on the slab's own zero. Each pair is a height above the slab's middle in Å and the energy in eV.

```
−12.20 3.409; −11.70 3.409; −11.20 3.409; −10.70 3.409; −10.20 3.409; −9.70 3.408; −9.20 3.408; −8.70 3.408; −8.20 3.407; −7.70 3.406; −7.20 3.401; −6.70 3.371; −6.20 3.205; −5.70 2.308; −5.20 −0.758; −4.70 −1.875; −4.20 −1.633; −3.70 −2.058; −3.20 −3.015; −2.70 −6.286; −2.20 −6.535; −1.70 −3.479; −1.20 −5.250; −0.70 −5.632; −0.20 −3.545; 0.30 −4.171; 0.80 −6.585; 1.30 −6.092; 1.80 −5.700; 2.30 −3.991; 2.80 −5.387; 3.30 −4.848; 3.80 −4.905; 4.30 −7.909; 4.80 −5.700; 5.30 0.425; 5.80 2.770; 6.30 3.230; 6.80 3.312; 7.30 3.327; 7.80 3.330; 8.30 3.331; 8.80 3.331; 9.30 3.331; 9.80 3.331; 10.30 3.331; 10.80 3.332; 11.30 3.332; 11.80 3.332; 12.30 3.332
```

The vacuum level, read 1.5 Å from the cell's edge, is 3.409 eV below the slab and 3.332 above it. It changes by 0.001 eV over the next 0.7 Å inward.

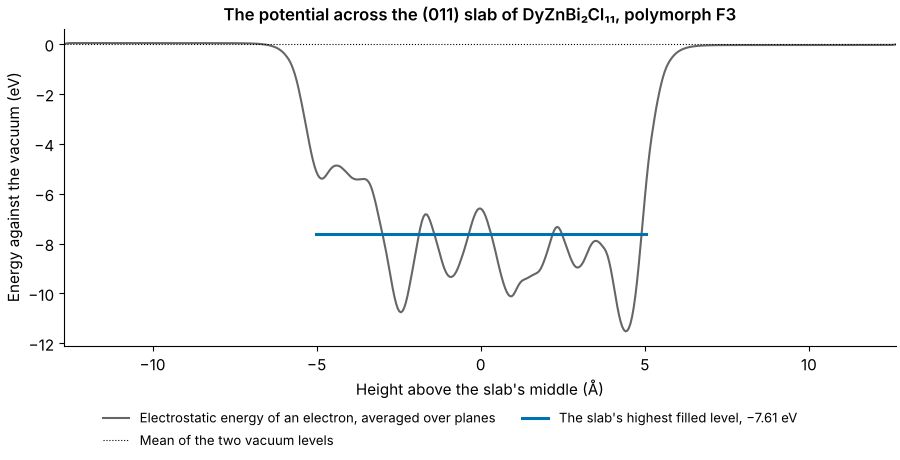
The potential across the (011) slab in r²SCAN+rVV10, with the slab's own highest filled level.

VASP printed the potential at each atom's core, and the levels at the k-points of the slab's highest filled one and its lowest empty one:

```
 average (electrostatic) potential at core
       1-155.4352       2-155.6916       3-155.5429       4-155.5367       5-155.8992
       6-156.3371       7-156.1110       8-156.8863       9-156.5046      10-156.6818
      11-156.1033      12-156.6592      13-155.4032      14-156.6093      15-156.7781
      16-156.8334      17-156.5865      18-155.8321      19-156.8526      20-155.9143
      21-156.6388      22-156.4156      23-156.3756      24-156.7696      25-156.3673
      26-156.3536      27-156.2905      28-156.4825      29-154.8314      30-156.2901
      31-155.7413      32-156.0411      33-156.2029      34 -76.4905      35 -76.4561
      36 -76.3131      37 -45.7050      38 -45.8624      39 -45.2157      40 -70.2599
      41 -70.0483      42 -70.5065      43 -71.1690      44 -71.0312      45 -70.7407

 k-point     2 :       0.5000    0.0000    0.0000
  band No.  band energies     occupation 
    196      -4.4643      2.00000
    197      -4.4078      2.00000
    198      -4.2436      2.00000
    199      -1.1641      0.00000
    200      -1.1400      0.00000
    201      -0.8186      0.00000

 k-point     1 :       0.0000    0.0000    0.0000
  band No.  band energies     occupation 
    196      -4.4531      2.00000
    197      -4.3202      2.00000
    198      -4.2535      2.00000
    199      -1.2045      0.00000
    200      -1.0063      0.00000
    201      -0.7443      0.00000
```

The potential at each atom's core, in eV, is compared with that at the same site of the crystal. The atoms marked as inner give the shift between the two zeros, and the others show how far the face's influence reaches.

| Atom | Height (Å) | In the slab | In the crystal | Shift | Inner |
| --- | --- | --- | --- | --- | --- |
| Cl 1 | −5.14 | −155.435 | −151.089 | −4.347 |  |
| Cl 4 | −4.94 | −155.537 | −151.406 | −4.131 |  |
| Cl 3 | −4.71 | −155.543 | −151.500 | −4.043 |  |
| Cl 2 | −4.02 | −155.692 | −151.084 | −4.608 |  |
| Bi 41 | −3.64 | −70.048 | −65.631 | −4.417 |  |
| Bi 40 | −3.28 | −70.260 | −65.261 | −4.999 |  |
| Dy 37 | −3.10 | −45.705 | −40.597 | −5.108 |  |
| Cl 5 | −2.81 | −155.899 | −150.852 | −5.047 |  |
| Cl 6 | −2.68 | −156.337 | −151.191 | −5.146 |  |
| Cl 9 | −2.31 | −156.505 | −151.176 | −5.329 |  |
| Cl 8 | −2.30 | −156.886 | −151.552 | −5.335 |  |
| Cl 7 | −2.26 | −156.111 | −151.371 | −4.740 |  |
| Cl 10 | −2.15 | −156.682 | −151.581 | −5.101 |  |
| Cl 11 | −1.50 | −156.103 | −151.651 | −4.452 | yes |
| Cl 12 | −1.26 | −156.659 | −151.483 | −5.176 | yes |
| Cl 13 | −1.14 | −155.403 | −151.134 | −4.269 | yes |
| Cl 14 | −0.75 | −156.609 | −151.002 | −5.608 | yes |
| Cl 15 | −0.67 | −156.778 | −151.175 | −5.603 | yes |
| Bi 42 | −0.39 | −70.507 | −65.636 | −4.871 | yes |
| Bi 43 | −0.25 | −71.169 | −65.769 | −5.400 | yes |
| Dy 38 | −0.10 | −45.862 | −40.667 | −5.196 | yes |
| Cl 16 | 0.62 | −156.833 | −150.845 | −5.988 | yes |
| Zn 34 | 0.62 | −76.490 | −71.549 | −4.941 | yes |
| Cl 17 | 0.73 | −156.587 | −151.694 | −4.893 | yes |
| Cl 18 | 1.02 | −155.832 | −151.047 | −4.785 | yes |
| Cl 19 | 1.04 | −156.853 | −151.399 | −5.453 | yes |
| Cl 20 | 1.31 | −155.914 | −151.247 | −4.667 | yes |
| Cl 21 | 1.71 | −156.639 | −151.524 | −5.115 | yes |
| Cl 22 | 1.76 | −156.416 | −151.622 | −4.794 | yes |
| Cl 23 | 1.78 | −156.376 | −151.515 | −4.860 | yes |
| Cl 24 | 2.11 | −156.770 | −151.276 | −5.493 |  |
| Cl 26 | 2.80 | −156.354 | −151.228 | −5.125 |  |
| Cl 25 | 2.94 | −156.367 | −151.676 | −4.691 |  |
| Zn 35 | 2.95 | −76.456 | −71.680 | −4.776 |  |
| Dy 39 | 3.12 | −45.216 | −40.532 | −4.684 |  |
| Bi 44 | 3.14 | −71.031 | −65.617 | −5.414 |  |
| Bi 45 | 3.61 | −70.741 | −65.570 | −5.171 |  |
| Cl 27 | 3.91 | −156.291 | −151.577 | −4.714 |  |
| Zn 36 | 3.94 | −76.313 | −71.584 | −4.729 |  |
| Cl 28 | 4.45 | −156.482 | −151.607 | −4.875 |  |
| Cl 29 | 4.46 | −154.831 | −151.109 | −3.722 |  |
| Cl 32 | 4.51 | −156.041 | −151.039 | −5.002 |  |
| Cl 30 | 4.51 | −156.290 | −151.625 | −4.665 |  |
| Cl 31 | 4.65 | −155.741 | −151.106 | −4.635 |  |
| Cl 33 | 5.00 | −156.203 | −151.561 | −4.642 |  |

The 17 inner atoms' mean shift is −5.063 eV, with a scatter of 0.432 about a slope that, if it went on, would drop 0.03 eV from the middle to a side.

No band edges are taken from this face, since the inner cores' shifts scatter by 0.43 eV, so its middle isn't like the crystal. Its own highest filled level lies 7.65 and 7.58 eV under the vacuum below and above.

### The (010) face

The slab has 45 atoms in 1 repeat of the crystal, and as cut is 9.8 Å thick. No thicker one was run in DFT.

This is VASP's electrostatic energy of an electron, averaged over planes, on the slab's own zero. Each pair is a height above the slab's middle in Å and the energy in eV.

```
−12.09 3.014; −11.59 3.014; −11.09 3.015; −10.59 3.015; −10.09 3.015; −9.59 3.016; −9.09 3.015; −8.59 3.015; −8.09 3.012; −7.59 3.005; −7.09 2.975; −6.59 2.815; −6.09 1.966; −5.59 −0.847; −5.09 −1.761; −4.59 −3.497; −4.09 −6.893; −3.59 −7.817; −3.09 −3.951; −2.59 −4.281; −2.09 −4.441; −1.59 −5.313; −1.09 −7.752; −0.59 −7.411; −0.09 −4.851; 0.41 −2.864; 0.91 −2.948; 1.41 −3.358; 1.91 −3.468; 2.41 −4.088; 2.91 −2.186; 3.41 −2.551; 3.91 −4.135; 4.41 −2.182; 4.91 −0.863; 5.41 −1.362; 5.91 0.684; 6.41 2.874; 6.91 3.697; 7.41 3.848; 7.91 3.877; 8.41 3.884; 8.91 3.886; 9.41 3.887; 9.91 3.887; 10.41 3.887; 10.91 3.887; 11.41 3.887; 11.91 3.887
```

The vacuum level, read 1.5 Å from the cell's edge, is 3.015 eV below the slab and 3.887 above it. It changes by 0.000 eV over the next 0.7 Å inward.

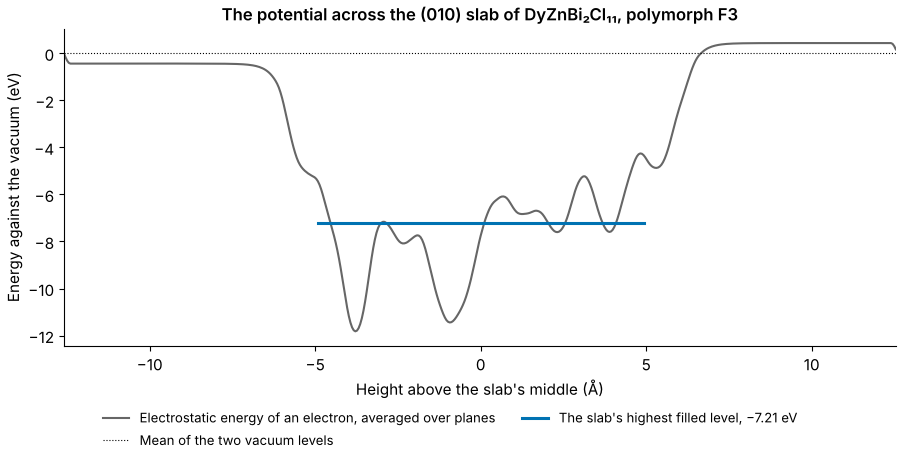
The potential across the (010) slab in r²SCAN+rVV10, with the slab's own highest filled level. The step at the cell's edge is the dipole correction.

VASP printed the potential at each atom's core, and the levels at the k-points of the slab's highest filled one and its lowest empty one:

```
 average (electrostatic) potential at core
       1-156.8932       2-155.1025       3-157.1950       4-155.5659       5-154.8495
       6-157.6908       7-157.4751       8-156.5082       9-157.3735      10-155.7530
      11-157.5360      12-155.9111      13-155.2619      14-157.1199      15-156.6728
      16-156.2444      17-156.9063      18-156.8129      19-155.2007      20-156.1466
      21-155.6204      22-155.2630      23-154.8742      24-155.6481      25-156.2716
      26-155.0896      27-155.9405      28-155.3174      29-155.8316      30-155.1579
      31-154.8490      32-155.6710      33-155.2064      34 -77.7545      35 -77.1169
      36 -76.8527      37 -45.7430      38 -45.3628      39 -45.0261      40 -71.4644
      41 -70.4852      42 -69.6040      43 -69.6050      44 -69.9428      45 -69.9883

 k-point     2 :       0.5000    0.0000    0.0000
  band No.  band energies     occupation 
    196      -3.9381      2.00000
    197      -3.8898      2.00000
    198      -3.7638      2.00000
    199      -1.4421      0.00000
    200      -0.9030      0.00000
    201      -0.6298      0.00000

 k-point     1 :       0.0000    0.0000    0.0000
  band No.  band energies     occupation 
    196      -3.8845      2.00000
    197      -3.8527      2.00000
    198      -3.8126      2.00000
    199      -1.4811      0.00000
    200      -0.8756      0.00000
    201      -0.6660      0.00000
```

The potential at each atom's core, in eV, is compared with that at the same site of the crystal. The atoms marked as inner give the shift between the two zeros, and the others show how far the face's influence reaches.

| Atom | Height (Å) | In the slab | In the crystal | Shift | Inner |
| --- | --- | --- | --- | --- | --- |
| Cl 1 | −5.50 | −156.893 | −151.607 | −5.286 |  |
| Cl 3 | −5.42 | −157.195 | −151.515 | −5.680 |  |
| Cl 2 | −4.75 | −155.102 | −151.371 | −3.731 |  |
| Zn 34 | −4.33 | −77.754 | −71.549 | −6.205 |  |
| Cl 4 | −4.32 | −155.566 | −151.500 | −4.066 |  |
| Bi 40 | −3.95 | −71.464 | −65.570 | −5.895 |  |
| Cl 5 | −3.86 | −154.850 | −151.002 | −3.848 |  |
| Cl 8 | −3.75 | −156.508 | −151.581 | −4.927 |  |
| Cl 6 | −3.73 | −157.691 | −151.622 | −6.069 |  |
| Cl 7 | −3.61 | −157.475 | −151.694 | −5.781 |  |
| Bi 41 | −3.17 | −70.485 | −65.631 | −4.854 |  |
| Bi 42 | −2.73 | −69.604 | −65.636 | −3.968 |  |
| Cl 9 | −2.65 | −157.374 | −151.039 | −6.335 |  |
| Cl 11 | −2.27 | −157.536 | −151.406 | −6.130 |  |
| Cl 10 | −2.03 | −155.753 | −151.651 | −4.102 |  |
| Zn 35 | −1.37 | −77.117 | −71.584 | −5.533 | yes |
| Zn 36 | −1.33 | −76.853 | −71.680 | −5.173 | yes |
| Cl 12 | −1.30 | −155.911 | −151.191 | −4.720 | yes |
| Cl 13 | −1.22 | −155.262 | −151.047 | −4.215 | yes |
| Cl 14 | −1.21 | −157.120 | −151.561 | −5.559 | yes |
| Cl 15 | −0.72 | −156.673 | −151.134 | −5.539 | yes |
| Cl 16 | −0.60 | −156.244 | −151.676 | −4.568 | yes |
| Cl 17 | −0.55 | −156.906 | −151.625 | −5.281 | yes |
| Dy 37 | −0.39 | −45.743 | −40.597 | −5.146 | yes |
| Cl 18 | −0.27 | −156.813 | −151.577 | −5.236 | yes |
| Cl 19 | 0.16 | −155.201 | −151.247 | −3.954 | yes |
| Dy 38 | 0.42 | −45.363 | −40.667 | −4.696 | yes |
| Cl 20 | 0.82 | −156.147 | −151.552 | −4.595 | yes |
| Dy 39 | 1.17 | −45.026 | −40.532 | −4.494 | yes |
| Cl 21 | 1.25 | −155.620 | −151.524 | −4.096 | yes |
| Cl 22 | 1.45 | −155.263 | −151.175 | −4.088 | yes |
| Cl 23 | 1.86 | −154.874 | −151.176 | −3.698 | yes |
| Cl 24 | 2.22 | −155.648 | −150.845 | −4.803 |  |
| Cl 25 | 2.27 | −156.272 | −151.109 | −5.163 |  |
| Cl 26 | 2.51 | −155.090 | −151.084 | −4.006 |  |
| Cl 27 | 2.80 | −155.940 | −151.276 | −4.664 |  |
| Bi 43 | 3.34 | −69.605 | −65.769 | −3.836 |  |
| Cl 29 | 3.65 | −155.832 | −151.106 | −4.726 |  |
| Cl 30 | 3.84 | −155.158 | −151.483 | −3.675 |  |
| Bi 44 | 3.90 | −69.943 | −65.617 | −4.326 |  |
| Cl 31 | 4.29 | −154.849 | −151.399 | −3.450 |  |
| Bi 45 | 4.56 | −69.988 | −65.261 | −4.727 |  |
| Cl 28 | 5.27 | −155.317 | −150.852 | −4.465 |  |
| Cl 32 | 5.39 | −155.671 | −151.089 | −4.582 |  |
| Cl 33 | 5.90 | −155.206 | −151.228 | −3.978 |  |

The 17 inner atoms' mean shift is −4.741 eV, with a scatter of 0.416 about a slope that, if it went on, would drop 1.90 eV from the middle to a side.

No band edges are taken from this face, since its two sides differ, and its middle holds a field of about 0.4 V/Å, in a slab 10 Å thick. Its own highest filled level lies 6.78 and 7.65 eV under the vacuum below and above.

### Limits

The faces are clean and in vacuum. Water, adsorbates or another termination add dipoles, which would move these levels. Spin–orbit coupling is left out, and would move an edge that lies on a heavy element. The 4f shell of Dy is frozen in the core, so its levels are missing, though they could lie in the gap and set an edge. (111) gives no band edges, since its two sides differ, and its middle holds a field of about 0.2 V/Å, in a slab 11 Å thick. (011) gives no band edges, since the inner cores' shifts scatter by 0.43 eV, so its middle isn't like the crystal. (010) gives no band edges, since its two sides differ, and its middle holds a field of about 0.4 V/Å, in a slab 10 Å thick.
